# Simulated properties of Li4Fe2SnBr14, polymorph S90 (part 2 of 2)

The nominal charges in Li4Fe2SnBr14 are Li +1, Fe +3, Sn +4 and Br -1. A structure search gave the polymorphs and their orderings their names. “The learned potential” is the interatomic potential of that search. PET-MAD and PET-OMat are open learned potentials, and are named wherever they're used. These logs supplement a report on the compound, whose other calculations supply the inputs that aren't derived here.

S90, an ordered state, as relaxed in r²SCAN+rVV10 with no U, in fractional coordinates:
P-1; a 6.665, b 6.719, c 13.300, α 99.4, β 99.5, γ 99.6
Li 2i 0.723 0.869 0.207
Li 2i 0.870 0.432 0.359
Fe 2i 0.740 0.747 0.875
Sn 1b 0.000 0.000 0.500
Br 2i 0.068 0.772 0.824
Br 2i 0.645 0.066 0.888
Br 2i 0.782 0.642 0.034
Br 2i 0.068 0.793 0.328
Br 2i 0.212 0.343 0.468
Br 2i 0.337 0.924 0.607
Br 2i 0.501 0.506 0.252
Li has 6 Br at 2.67–2.84 Å; Fe has 4 Br at 2.32–2.38 Å; Sn has 6 Br at 2.62–2.63 Å.
By those neighbours, the Li polyhedra share edges with one another and form chains; no two Fe share an anion; no two Sn share an anion. All the bonds between cations and anions together form a three-dimensional network.

A calculation below may use another cell or other axes, or relax the structure again.

## Surface energies, cleavage and equilibrium shape of Li₄Fe₂SnBr₁₄, polymorph S90

### Set-up

The slabs are cut from polymorph S90, as DFT relaxed it. Some spins start up and the others down, as in the lowest order that fits the crystal's cell. No other order or filling of the orbitals was tried in the slabs. U is 2.2 eV on Fe, as calculated for this crystal. The crystal's cell and atoms were relaxed without U, and are kept. Miller indices refer to the conventional P-1 cell with a = 6.665, b = 6.719 and c = 13.300 Å, α = 99.4°, β = 99.5° and γ = 99.6°.

A face's energy γ is what it costs to make a unit of its area, found from a slab with two faces: γ = (E_slab − N e_crystal)/2A, where the slab has N atoms and A is the area of one side. It sets which faces a crystal shows, where it cleaves, and how much small particles or thin films pay for their surface.

The many faces and cuts are ranked first in PET-OMat, an open machine-learned potential trained on PBE and PBE+U, with the D3 dispersion correction added. The faces tried are the lattice's densest planes and those whose planes of atoms lie furthest apart. Each is cut between every two planes of atoms, through a plane whose atoms can be shared between the two sides, and along the path that breaks the weakest bonds, which needn't be flat. Every slab has the crystal's own composition. The lowest cuts are relaxed with their middle held, first in their own symmetry and then after a random shake of 0.1 Å.

### The ranking in PET-OMat

| Face | Spacing of lattice planes (Å) | Widest empty space between planes of atoms (Å) | Faces of its kind, with their opposites |
| --- | --- | --- | --- |
| (001) | 12.86 | 1.00 | 2 |
| (010) | 6.50 | 0.58 | 2 |
| (100) | 6.44 | 0.93 | 2 |
| (0 1 −1) | 6.32 | 0.66 | 2 |
| (1 0 −1) | 6.28 | 1.70 | 2 |
| (011) | 5.39 | 0.49 | 2 |
| (101) | 5.35 | 0.60 | 2 |
| (1 −1 0) | 5.11 | 0.66 | 2 |
| (0 1 −2) | 5.10 | 0.75 | 2 |
| (1 0 −2) | 5.08 | 0.82 | 2 |
| (032) | 1.94 | 1.80 | 2 |
| (106) | 1.92 | 1.78 | 2 |
| (−3 2 2) | 1.93 | 1.72 | 2 |
| (1 −3 4) | 1.93 | 1.70 | 2 |

For the cuts that were relaxed the program returned the following, with energies in J/m². Each relaxation has at most 90 steps, and a shake is kept only if it gains over 0.02 J/m² and 4%. A result is rejected if an atom moves over 3 Å, atoms come too close, the slab swells by 2.4 Å or its surface energy falls below −0.03 J/m², which may also drop a real reconstruction. Broken bonds are counted for one surface cell, whose area is given. A bond's cutoff is put in the widest gap among that pair's distances in the crystal, between 1.15 and 1.4 times the shortest, which gives 2.96 Å for Fe–Br, 3.40 Å for Li–Br and 3.34 Å for Sn–Br.

| Face | Atoms | Area (Å²) | Like sides | Broken bonds | Largest move (Å) | As cut | Relaxed | Shaken |
| --- | --- | --- | --- | --- | --- | --- | --- | --- |
| (101) | 63 | 106.1 | yes | 8 Li–Br | 2.32 | 0.277 | 0.169 | 0.169 |
| (1 0 −2) | 63 | 111.8 | yes | 6 Li–Br | 0.89 | 0.255 | 0.184 | 0.184 |
| (010) | 63 | 87.4 | yes | 6 Li–Br | 0.52 | 0.229 | 0.190 | 0.190 |
| (1 0 −1) | 63 | 90.4 | yes | 4 Li–Br | 0.27 | 0.226 | 0.190 | 0.190 |
| (001) | 21 | 44.2 | yes | 2 Li–Br | 0.20 | 0.208 | 0.191 | 0.191 |
| (001) | 21 | 44.2 | no | 4 Li–Br | 2.06 | 0.261 | 0.192 | 0.191 |
| (100) | 63 | 88.2 | yes | 6 Li–Br | 0.80 | 0.259 | 0.195 | 0.195 |
| (011) | 63 | 105.4 | yes | 8 Li–Br | 0.52 | 0.252 | 0.203 | 0.203 |
| (1 −1 0) | 63 | 111.1 | yes | 8 Li–Br | 0.74 | 0.267 | 0.211 | 0.211 |
| (0 1 −2) | 63 | 111.4 | yes | 10 Li–Br | 2.21 | 0.400 | 0.212 | 0.211 |
| (032) | 105 | 292.8 | yes | 22 Li–Br | 0.49 | 0.249 | 0.220 | 0.220 |
| (1 −1 0) | 63 | 111.1 | yes | 8 Li–Br | 0.86 | 0.295 | 0.224 | 0.224 |
| (101) | 63 | 106.1 | yes | 8 Li–Br | 2.13 | 0.338 | 0.227 | 0.227 |
| (0 1 −2) | 63 | 111.4 | yes | 10 Li–Br | 0.89 | 0.320 | 0.236 | 0.236 |
| (1 −1 0) | 63 | 111.1 | no | 8 Li–Br, 1 Sn–Br | 2.73 | 0.394 | 0.237 | 0.237 |
| (1 −1 0) | 63 | 111.1 | no | 6 Li–Br, 1 Sn–Br | 0.76 | 0.306 | 0.238 | 0.238 |
| (1 0 −2) | 63 | 111.8 | no | 4 Li–Br, 1 Fe–Br | 1.86 | 0.337 | 0.247 | 0.247 |
| (1 0 −1) | 63 | 90.4 | yes | 2 Fe–Br | 1.82 | 0.419 | 0.255 | 0.255 |
| (0 1 −2) | 63 | 111.4 | no | 10 Li–Br | 2.17 | 0.396 | 0.263 | 0.263 |
| (1 −1 0) | 63 | 111.1 | no | 8 Li–Br | 0.95 | 0.374 | 0.281 | 0.281 |
| (0 1 −2) | 63 | 111.4 | yes | 6 Li–Br, 2 Sn–Br | 0.57 | 0.386 | 0.281 | 0.281 |
| (100) | 63 | 88.2 | no | 4 Li–Br, 1 Fe–Br | 1.51 | 0.396 | 0.284 | 0.284 |
| (−3 2 2) | 105 | 294.5 | no | 18 Li–Br, 2 Sn–Br | 2.28 | 0.327 | 0.285 | 0.285 |
| (0 1 −1) | 63 | 89.9 | no | 8 Li–Br | 2.16 | 0.442 | 0.297 | 0.297 |
| (010) | 63 | 87.4 | no | 6 Li–Br, 1 Fe–Br | 1.52 | 0.449 | 0.299 | 0.299 |
| (−3 2 2) | 105 | 294.5 | no | 16 Li–Br, 3 Sn–Br | 0.82 | 0.333 | 0.300 | 0.300 |
| (100) | 63 | 88.2 | yes | 2 Fe–Br, 2 Li–Br | 1.42 | 0.475 | 0.301 | 0.301 |
| (−3 2 2) | 105 | 294.5 | no | 14 Li–Br, 2 Sn–Br, 2 Fe–Br | 1.77 | 0.388 | 0.302 | 0.302 |
| (1 0 −1) | 63 | 90.4 | no | 3 Fe–Br, 2 Li–Br | 2.62 | 0.765 | 0.302 | 0.302 |
| (011) | 63 | 105.4 | no | 9 Li–Br, 1 Fe–Br | 2.12 | 0.456 | 0.311 | 0.311 |
| (101) | 63 | 106.1 | no | 8 Li–Br, 1 Sn–Br | 1.11 | 0.438 | 0.311 | 0.311 |
| (100) | 63 | 88.2 | no | 4 Li–Br, 1 Sn–Br, 1 Fe–Br | 1.95 | 0.525 | 0.320 | 0.320 |
| (1 0 −2) | 63 | 111.8 | no | 8 Li–Br, 1 Sn–Br | 2.34 | 0.496 | 0.320 | 0.320 |
| (1 0 −1) | 63 | 90.4 | no | 1 Li–Br, 3 Fe–Br | 2.46 | 0.670 | 0.323 | 0.323 |
| (1 −3 4) | 105 | 294.1 | yes | 28 Li–Br | 2.12 | 0.427 | 0.325 | 0.325 |
| (001) | 21 | 44.2 | no | 4 Li–Br, 1 Sn–Br | 0.93 | 0.514 | 0.331 | 0.331 |
| (1 0 −2) | 63 | 111.8 | no | 6 Li–Br, 1 Fe–Br, 1 Sn–Br | 2.08 | 0.479 | 0.333 | 0.333 |
| (0 1 −1) | 126 | 179.7 | no | 5 Sn–Br, 8 Li–Br | 2.22 | 0.447 | 0.334 | 0.334 |
| (0 1 −1) | 63 | 89.9 | no | 2 Sn–Br, 4 Li–Br | 0.54 | 0.407 | 0.336 | 0.336 |
| (011) | 63 | 105.4 | no | 9 Li–Br, 1 Fe–Br | 2.17 | 0.485 | 0.337 | 0.337 |
| (0 1 −1) | 126 | 179.7 | yes | 6 Sn–Br, 8 Li–Br | 1.19 | 0.482 | 0.346 | 0.346 |
| (1 −3 4) | 105 | 294.1 | yes | 16 Li–Br, 6 Sn–Br | 1.01 | 0.411 | 0.346 | 0.346 |
| (011) | 63 | 105.4 | no | 7 Li–Br, 1 Sn–Br, 1 Fe–Br | 1.81 | 0.484 | 0.350 | 0.350 |
| (010) | 63 | 87.4 | no | 6 Li–Br, 1 Fe–Br | 2.00 | 0.480 | 0.352 | 0.352 |
| (010) | 63 | 87.4 | no | 1 Sn–Br, 5 Li–Br, 1 Fe–Br | 1.66 | 0.514 | 0.354 | 0.354 |
| (032) | 105 | 292.8 | yes | 16 Li–Br, 4 Sn–Br, 4 Fe–Br | 2.20 | 0.544 | 0.359 | 0.359 |
| (101) | 63 | 106.1 | no | 8 Li–Br, 1 Fe–Br, 1 Sn–Br | 2.34 | 0.603 | 0.366 | 0.365 |
| (0 1 −1) | 126 | 179.7 | yes | 6 Sn–Br, 8 Li–Br | 0.65 | 0.485 | 0.388 | 0.388 |
| (106) | 105 | 295.3 | yes | 16 Li–Br, 4 Sn–Br, 4 Fe–Br | 1.80 | 0.543 | 0.395 | 0.395 |
| (001) | 21 | 44.2 | no | 1 Li–Br, 1 Fe–Br | 1.80 | 0.580 | 0.446 | 0.446 |
| (010) | 63 | 87.4 | yes | 2 Fe–Br, 6 Li–Br | 1.70 | 0.706 | 0.485 | 0.485 |
| (001) | 21 | 44.2 | yes | 2 Fe–Br | 1.71 | 0.801 | 0.645 | 0.644 |
| (−3 2 2) | 105 | 294.5 | yes | 16 Li–Br, 4 Sn–Br, 4 Fe–Br |  | 0.578 | rejected | rejected |

A face's best cut is its lowest, though a tie within 5% goes to one with like sides, and then to the one with fewest atoms. The whole ranking took 3.3 core-hours.

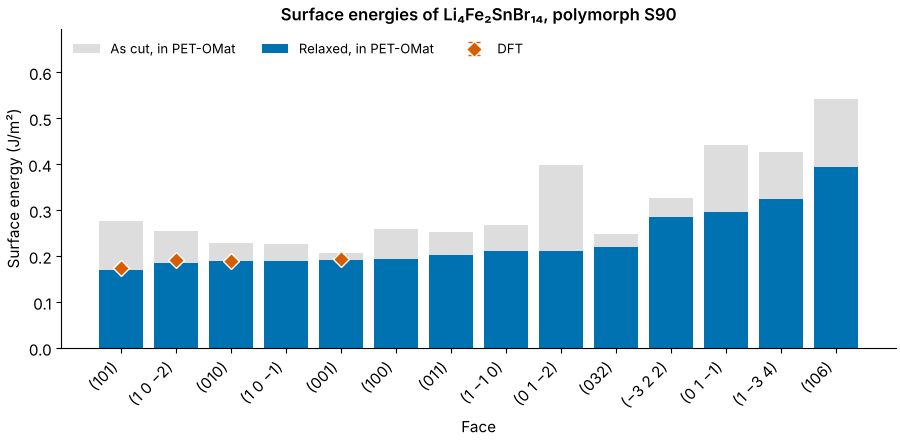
The energy of each face's best cut, before and after relaxing in PET-OMat, and in DFT for the faces that were run there, with their numerical errors where those are larger than the markers.

### The equilibrium shape

By Wulff's construction, the shape of least surface energy for its volume has each face at a distance from the centre in proportion to its γ. A face whose plane lies outside the others' doesn't appear. Where a slab's sides differ, both get their mean energy.

| Face | γ (J/m²) | Share of the area |
| --- | --- | --- |
| (101) | 0.169 | 21% |
| (1 0 −2) | 0.184 | 14% |
| (010) | 0.190 | 17% |
| (1 0 −1) | 0.190 | 8% |
| (001) | 0.191 | 12% |
| (100) | 0.195 | 2% |
| (011) | 0.203 | 7% |
| (1 −1 0) | 0.211 | 9% |
| (0 1 −2) | 0.212 | 11% |
| (032) | 0.220 | none |
| (−3 2 2) | 0.285 | none |
| (0 1 −1) | 0.297 | none |
| (1 −3 4) | 0.325 | none |
| (106) | 0.395 | none |

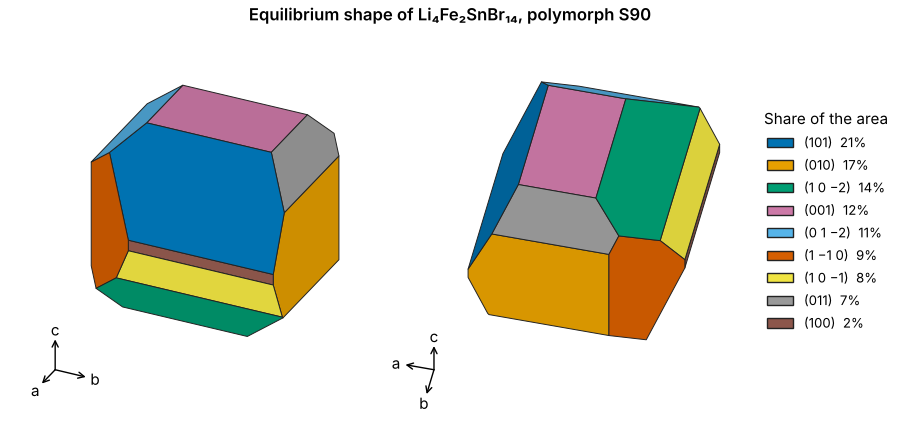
The equilibrium shape by Wulff's construction from PET-OMat's surface energies, seen from two directions. Faces that symmetry makes equal share a colour with their opposites, and the arrows are the cell's edges.

The mean over the area is Σ share × γ = 0.190 J/m², and the faces' spread about it is 7% of that. With the distances in units of γ, the shape has an area of 0.6023 and a volume of 0.03819, so its shape factor A/V^(2/3) is 5.31, against (36π)^(1/3) = 4.84 for a sphere. The crystal has 27.04 Å³ an atom, so a particle whose volume is that of a cube of side L has a surface energy per atom of 11.87 meV/Å² × 5.31 × 27.04 Å³/L, which is 34 meV for 5 nm, 9 meV for 20 nm and 2 meV for 100 nm.

### Slabs in DFT

The faces (101), (010), (1 0 −2) and (001) are calculated in r²SCAN+rVV10+U, in VASP with a 600 eV cutoff. Each run starts from PET-OMat's slab. After each DFT point, the next geometry is the least of PET-OMat's energy with its slope corrected to DFT's forces, within 0.2 Å.

#### The (101) face

The slab has 63 atoms in 3 repeats of the crystal, and as cut is 15.5 Å thick between its outermost atoms, with 14.3 Å of vacuum. Its surface cell is 6.719 by 15.830 Å at 93.9°, with an area of 106.12 Å², and its k-mesh is 3×1×1. The cut breaks 8 Li–Br bonds in each surface cell. For speed the projectors are applied in real space, here and in the crystal's run. A symmetry turns one side into the other, so the slab has no dipole. The 21 atoms nearest the middle are held.

The crystal itself is calculated first, in a cell with the same surface vectors and a 3×1×4 mesh, so that errors of the mesh cancel. VASP printed:

```
  FREE ENERGIE OF THE ION-ELECTRON SYSTEM (eV)
  ---------------------------------------------------
  free  energy   TOTEN  =      -275.1299741560 eV

  energy  without entropy=     -275.1299741560  energy(sigma->0) =     -275.12997416

 POSITION                                       TOTAL-FORCE (eV/Angst)
 -----------------------------------------------------------------------------------
      2.40697     11.69496      4.97319         0.036883      0.008413     -0.000965
      5.55926      8.44736      0.37795        -0.036883     -0.008413      0.000965
      1.15578      0.97594      1.22240        -0.010616     -0.006737      0.001341
      1.15926      3.37253      4.12874         0.010616      0.006737     -0.001341
      2.29282      7.65436      3.28632        -0.005240     -0.009652      0.005361
     -1.04578     12.48795      2.06482         0.005240      0.009652     -0.005361
      2.20142      5.80060      4.77369        -0.013228     -0.077704      0.055601
      4.50933      8.17885      2.85161         0.134653      0.025102     -0.038058
     -0.95438     14.34172      0.57745         0.013228      0.077704     -0.055601
      3.45690     11.96346      2.49953        -0.134653     -0.025102      0.038058
      1.19299      9.40026      4.36416        -0.048654      0.099397      0.055754
      0.05404     10.74205      0.98698         0.048654     -0.099397     -0.055754
      3.42395     -0.14998      2.11556        -0.006700     -0.011498     -0.011380
     -0.06637      0.98419      3.63851         0.009710     -0.000966     -0.001835
      2.38142      3.36427      1.71263        -0.009710      0.000966      0.001835
      3.40085      2.17341      5.04952        -0.007682     -0.010103      0.004813
      5.63339      2.17506      0.30162         0.007682      0.010103     -0.004813
      1.18223     -2.70426      4.03146         0.060419      0.034415      0.093991
     -1.10890      4.49845      3.23558         0.006700      0.011498      0.011380
      1.13282      7.05273      1.31968        -0.060419     -0.034415     -0.093991
      4.51712      2.17423      2.67557         0.000000     -0.000000      0.000000
 -----------------------------------------------------------------------------------
    total drift:                               -0.000159      0.000135      0.000711
```

Its 21 atoms have −275.1300 eV, or −13.10143 eV each, and its largest force is 0.142 eV/Å. Those leftover forces are taken off the slab's, and the work that they do is added back to its energy, so that only the face moves the atoms.

The slab's point 1:

```
       N       E                     dE             d eps       ncg     rms          rms(c)
DAV:   1    -0.823581521492E+03   -0.82358E+03   -0.10464E+01  4440   0.279E+01    0.939E+00
DAV:   2    -0.822959047330E+03    0.62247E+00   -0.24023E+00  4800   0.278E+01    0.429E+00
DAV:   3    -0.823022494156E+03   -0.63447E-01   -0.79934E-01  5040   0.614E+00    0.432E+00
DAV:   4    -0.823034757983E+03   -0.12264E-01   -0.66880E-02  5040   0.146E+00    0.465E+00
DAV:   5    -0.823023769996E+03    0.10988E-01   -0.13372E-01  4170   0.605E+00    0.373E+00
DAV:   6    -0.823020743238E+03    0.30268E-02   -0.13872E-01  4725   0.212E+00    0.268E+00
DAV:   7    -0.823027843065E+03   -0.70998E-02   -0.30771E-02  4770   0.122E+00    0.232E+00
DAV:   8    -0.823025848737E+03    0.19943E-02   -0.46205E-03  4995   0.590E-01    0.206E+00
DAV:   9    -0.823025973572E+03   -0.12483E-03   -0.34705E-03  4590   0.772E-01    0.185E+00
DAV:  10    -0.823026904686E+03   -0.93111E-03   -0.27703E-03  4815   0.240E-01    0.164E+00
DAV:  11    -0.823027379953E+03   -0.47527E-03   -0.53711E-04  4860   0.150E-01    0.154E+00
DAV:  12    -0.823028437971E+03   -0.10580E-02   -0.16161E-04  3675   0.711E-02    0.138E+00
DAV:  13    -0.823030221690E+03   -0.17837E-02   -0.83782E-04  4500   0.158E-01    0.102E+00
DAV:  14    -0.823030503457E+03   -0.28177E-03   -0.20830E-04  3750   0.627E-02    0.943E-01
DAV:  15    -0.823031433395E+03   -0.92994E-03   -0.40623E-04  4350   0.998E-02    0.713E-01
DAV:  16    -0.823032068397E+03   -0.63500E-03   -0.45104E-04  4155   0.888E-02    0.475E-01
DAV:  17    -0.823032270755E+03   -0.20236E-03   -0.14503E-04  3480   0.629E-02    0.350E-01
DAV:  18    -0.823032354197E+03   -0.83442E-04   -0.17500E-04  3135   0.572E-02    0.269E-01
DAV:  19    -0.823032376254E+03   -0.22057E-04   -0.18127E-05  2235   0.444E-02    0.224E-01
DAV:  20    -0.823032418354E+03   -0.42100E-04   -0.62481E-05  2580   0.532E-02    0.143E-01
DAV:  21    -0.823032431347E+03   -0.12993E-04   -0.75919E-05  2730   0.492E-02 
   1 F= -.82303243E+03 E0= -.82303243E+03  d E =-.942926E-85  mag=     0.0000

  FREE ENERGIE OF THE ION-ELECTRON SYSTEM (eV)
  ---------------------------------------------------
  free  energy   TOTEN  =      -823.0324313471 eV

  energy  without entropy=     -823.0324313471  energy(sigma->0) =     -823.03243135

 POSITION                                       TOTAL-FORCE (eV/Angst)
 -----------------------------------------------------------------------------------
     -0.12557      9.20094      9.15467        -0.042087     -0.005929     -0.078697
      1.09154      1.00399      8.35831        -0.017557      0.007910     -0.041510
      1.13531      3.30535     10.98697         0.024224      0.013571     -0.038694
      2.45945     11.80410     11.73712         0.011406      0.018002     -0.007979
      4.44722      4.63223     12.56747         0.012633     -0.061443     -0.005033
      5.69492     12.95466     13.41192         0.010943      0.027056      0.015489
     -1.02079     15.35125     16.31826        -0.010943     -0.027056     -0.015489
      1.29492      7.87983     17.16271        -0.012633      0.061443      0.005033
      3.28269      0.70797     17.99306        -0.011406     -0.018002      0.007979
      4.60682      9.20672     18.74321        -0.024224     -0.013571      0.038694
      4.65059     11.50807     21.37187         0.017557     -0.007910      0.041510
      5.86771      3.31112     20.57551         0.042087      0.005929      0.078697
      5.74254     12.64858      8.80293         0.016983      0.014107     -0.077968
      2.28036      7.54700     10.20492         0.002054     -0.027805     -0.033042
      4.56136      8.67283     14.25434         0.041091      0.020752      0.082119
      1.18077      3.83924     15.47584        -0.041091     -0.020752     -0.082119
      3.46178      4.96506     19.52526        -0.002054      0.027805      0.033042
      5.65078     15.65733     20.92725        -0.016983     -0.014107      0.077968
      5.71392      2.29300      7.25245        -0.017178     -0.037486      0.036871
      5.69520     14.50845      7.41735         0.002920      0.089525     -0.075369
      0.18806     11.01246      7.55773         0.014534     -0.053416     -0.012225
      1.09317      7.14308      8.23900        -0.035678      0.014469     -0.030256
      2.36684      3.37693      8.58144        -0.016696      0.006642      0.018122
      2.29111     15.68168      9.00919         0.042209      0.019238     -0.001264
      3.58616     11.86994      9.26717        -0.125115     -0.037378      0.033413
      4.48670      7.97525      9.69849         0.121828      0.038658     -0.054439
      5.59251      4.48292     10.17560         0.014631     -0.000976      0.011890
      6.59956      0.96038     10.61768         0.018221      0.007255     -0.009741
      0.14419     13.05966     10.84804         0.069299      0.033658      0.107226
      1.23194      9.40552     11.26199        -0.051185      0.072006      0.003474
      2.14142      5.76910     11.72199        -0.003190     -0.089861      0.054605
      3.37270      2.20114     11.92943        -0.003213     -0.003081      0.009050
      3.45334     14.15378     12.49114         0.037188      0.031527     -0.044361
      4.65276     10.52659     12.76697        -0.000382      0.090821     -0.110796
      5.66119      6.92693     13.17650         0.029763     -0.077845     -0.013311
      0.02077      3.23760     13.50920        -0.041574     -0.024141      0.098088
      0.20136     15.34300     13.90215         0.000747     -0.019083      0.008248
      1.24389     11.82874     14.30508         0.007946      0.027991     -0.030923
      2.34485      8.14834     14.68905        -0.138795     -0.023733     -0.005522
      3.39728      4.36373     15.04113         0.138795      0.023733      0.005522
      4.49824      0.68332     15.42510        -0.007946     -0.027991      0.030923
      4.47277     12.96292     15.82803        -0.000747      0.019083     -0.008248
      5.72136      9.27446     16.22098         0.041574      0.024141     -0.098088
      0.08095      5.58514     16.55368        -0.029763      0.077845      0.013311
      1.08937      1.98547     16.96321         0.000382     -0.090821      0.110796
      1.22079     14.15213     17.23904        -0.037188     -0.031527      0.044361
      2.36943     10.31092     17.80075         0.003213      0.003081     -0.009050
      3.60072      6.74296     18.00819         0.003190      0.089861     -0.054605
      4.51019      3.10654     18.46819         0.051185     -0.072006     -0.003474
      4.52994     15.24625     18.88214        -0.069299     -0.033658     -0.107226
      5.86177     11.55168     19.11250        -0.018221     -0.007255      0.009741
      0.14963      8.02914     19.55458        -0.014631      0.000976     -0.011890
      1.25544      4.53682     20.03169        -0.121828     -0.038658      0.054439
      2.15597      0.64212     20.46301         0.125115      0.037378     -0.033413
      2.38302     12.62423     20.72098        -0.042209     -0.019238      0.001264
      3.37530      9.13513     21.14874         0.016696     -0.006642     -0.018122
      4.64897      5.36898     21.49118         0.035678     -0.014469      0.030256
      5.55407      1.49961     22.17245        -0.014534      0.053416      0.012225
      5.69812     13.79746     22.31283        -0.002920     -0.089525      0.075369
      0.02821     10.21907     22.47772         0.017178      0.037486     -0.036871
      4.49660      2.14698      9.53145        -0.010892      0.004345     -0.098902
      2.33706     14.15296     14.86509         0.000000      0.000000     -0.000000
      1.24553     10.36509     20.19873         0.010892     -0.004345      0.098902
 -----------------------------------------------------------------------------------
    total drift:                               -0.000666     -0.001247     -0.000467
```

The slab's point 2, which is its lowest:

```
       N       E                     dE             d eps       ncg     rms          rms(c)
DAV:   1    -0.965342711789E+03   -0.96534E+03   -0.14146E+03  4380   0.541E+02    0.919E+01
DAV:   2    -0.933496050713E+03    0.31847E+02   -0.95431E+02  5040   0.404E+02    0.112E+02
DAV:   3    -0.863457492174E+03    0.70039E+02   -0.58648E+02  4935   0.144E+02    0.527E+01
DAV:   4    -0.841550053568E+03    0.21907E+02   -0.15232E+02  5025   0.138E+02    0.505E+01
DAV:   5    -0.835120158648E+03    0.64299E+01   -0.17026E+02  5025   0.891E+01    0.366E+01
DAV:   6    -0.834888209321E+03    0.23195E+00   -0.98022E+00  5040   0.393E+01    0.338E+01
DAV:   7    -0.835706674563E+03   -0.81847E+00   -0.28945E+00  4950   0.362E+01    0.268E+01
DAV:   8    -0.819816851049E+03    0.15890E+02   -0.33935E+01  4695   0.179E+02    0.270E+01
DAV:   9    -0.818751714211E+03    0.10651E+01   -0.27483E+01  4980   0.278E+01    0.262E+01
DAV:  10    -0.821838301585E+03   -0.30866E+01   -0.53452E+00  4980   0.173E+01    0.175E+01
DAV:  11    -0.823328455233E+03   -0.14902E+01   -0.17448E+00  4950   0.192E+01    0.753E+00
DAV:  12    -0.823335706237E+03   -0.72510E-02   -0.17840E+00  5010   0.182E+01    0.351E+00
DAV:  13    -0.823203253569E+03    0.13245E+00   -0.43359E-01  5010   0.583E+00    0.261E+00
DAV:  14    -0.823134057519E+03    0.69196E-01   -0.13285E-01  5025   0.290E+00    0.196E+00
DAV:  15    -0.823054970495E+03    0.79087E-01   -0.14649E-01  4995   0.556E+00    0.116E+00
DAV:  16    -0.823031067115E+03    0.23903E-01   -0.13122E-01  4950   0.238E+00    0.773E-01
DAV:  17    -0.823023236207E+03    0.78309E-02   -0.39358E-02  5040   0.100E+00    0.632E-01
DAV:  18    -0.823012634184E+03    0.10602E-01   -0.18403E-02  4830   0.141E+00    0.372E-01
DAV:  19    -0.823012806591E+03   -0.17241E-03   -0.30496E-02  4845   0.106E+00    0.297E-01
DAV:  20    -0.823019920306E+03   -0.71137E-02   -0.23999E-02  4770   0.760E-01    0.308E-01
DAV:  21    -0.823029251716E+03   -0.93314E-02   -0.10796E-02  4980   0.774E-01    0.138E-01
DAV:  22    -0.823041671524E+03   -0.12420E-01   -0.91452E-03  4830   0.603E-01    0.937E-02
DAV:  23    -0.823044899319E+03   -0.32278E-02   -0.65845E-03  4755   0.291E-01    0.898E-02
DAV:  24    -0.823046833081E+03   -0.19338E-02   -0.83817E-04  4860   0.161E-01    0.726E-02
DAV:  25    -0.823049885963E+03   -0.30529E-02   -0.56351E-04  4365   0.118E-01    0.490E-02
DAV:  26    -0.823053128246E+03   -0.32423E-02   -0.46280E-04  4125   0.886E-02    0.378E-02
DAV:  27    -0.823055877340E+03   -0.27491E-02   -0.13365E-04  3090   0.113E-01    0.332E-02
DAV:  28    -0.823057429974E+03   -0.15526E-02   -0.13942E-04  3120   0.841E-02    0.281E-02
DAV:  29    -0.823059068501E+03   -0.16385E-02   -0.21072E-04  3315   0.925E-02    0.186E-02
DAV:  30    -0.823059743250E+03   -0.67475E-03   -0.93925E-05  2850   0.694E-02    0.185E-02
DAV:  31    -0.823059990321E+03   -0.24707E-03   -0.17220E-05  2160   0.510E-02    0.144E-02
DAV:  32    -0.823060281606E+03   -0.29129E-03   -0.18225E-05  2160   0.531E-02    0.949E-03
DAV:  33    -0.823060389971E+03   -0.10836E-03   -0.41784E-05  2430   0.470E-02    0.836E-03
DAV:  34    -0.823060632064E+03   -0.24209E-03   -0.17085E-05  2160   0.503E-02    0.709E-03
DAV:  35    -0.823060931765E+03   -0.29970E-03   -0.20653E-05  2160   0.426E-02    0.705E-03
DAV:  36    -0.823061206435E+03   -0.27467E-03   -0.40695E-05  2445   0.517E-02    0.636E-03
DAV:  37    -0.823061304848E+03   -0.98413E-04   -0.19378E-05  2190   0.436E-02    0.575E-03
DAV:  38    -0.823061349621E+03   -0.44773E-04   -0.22497E-05  2190   0.442E-02    0.437E-03
DAV:  39    -0.823061378061E+03   -0.28439E-04   -0.15603E-05  2160   0.389E-02    0.277E-03
DAV:  40    -0.823061391138E+03   -0.13078E-04   -0.13822E-05  2160   0.388E-02 
   1 F= -.82306139E+03 E0= -.82306139E+03  d E =-.379830E-12  mag=    -0.0000

  FREE ENERGIE OF THE ION-ELECTRON SYSTEM (eV)
  ---------------------------------------------------
  free  energy   TOTEN  =      -823.0613911381 eV

  energy  without entropy=     -823.0613911381  energy(sigma->0) =     -823.06139114

 POSITION                                       TOTAL-FORCE (eV/Angst)
 -----------------------------------------------------------------------------------
     -0.14916      9.18084      8.99649         0.006310      0.009545     -0.011536
      1.09313      1.02877      8.29111        -0.031953     -0.021005     -0.010534
      1.14878      3.32414     10.93433        -0.002099     -0.006574      0.017541
      2.43031     11.81481     11.71201         0.029961     -0.003599      0.020804
      4.44722      4.63223     12.56747         0.020857     -0.068993     -0.027899
      5.69492     12.95466     13.41192         0.010630      0.032544      0.016650
     -1.02079     15.35125     16.31826        -0.008054     -0.014337     -0.009874
      1.29492      7.87983     17.16271        -0.027836      0.052650      0.007630
      3.31198      0.69675     18.01857        -0.030436      0.012326     -0.034648
      4.59354      9.18873     18.79579         0.033270     -0.001111      0.008985
      4.64881     11.48387     21.43902        -0.034541      0.016267     -0.000003
      5.89171      3.32984     20.73196         0.022863     -0.010356      0.031169
      5.74274     12.68841      8.75229         0.003664      0.000415      0.018003
      2.27926      7.54323     10.15568         0.007533      0.003117     -0.009408
      4.56136      8.67283     14.25434         0.065347      0.034644      0.081355
      1.18077      3.83924     15.47584        -0.048945     -0.040295     -0.081732
      3.46321      4.96827     19.57241         0.008054      0.008876      0.011320
      5.65106     15.61677     20.97819         0.003629      0.003830     -0.012781
      5.70446      2.29986      7.20750        -0.005156      0.010113      0.006037
      5.68248     14.54494      7.35986         0.010319      0.059644     -0.053486
      0.18744     11.06048      7.49874         0.044812     -0.058027     -0.052631
      1.11804      7.13821      8.17645        -0.045937     -0.039791     -0.100567
      2.36893      3.40255      8.54605        -0.005780      0.001667      0.006106
      2.30395     15.70489      8.97724        -0.019759     -0.031280     -0.023608
      3.59555     11.89306      9.23790        -0.115526     -0.025031      0.024869
      4.48752      8.00539      9.68426         0.130580      0.021116     -0.029960
      5.59946      4.49777     10.14889        -0.003166      0.019910      0.010960
      6.61266      0.98579     10.56739         0.014771      0.005992     -0.001673
      0.14169     13.07791     10.81010         0.051810      0.043901      0.084543
      1.19720      9.41050     11.15292        -0.045241      0.095917      0.052545
      2.14615      5.78041     11.69358        -0.016728     -0.082119      0.056028
      3.38084      2.21601     11.89355        -0.010171     -0.007879      0.007138
      3.45334     14.15378     12.49114         0.039265      0.039703     -0.068368
      4.65276     10.52659     12.76697        -0.030971      0.101953     -0.133309
      5.66119      6.92693     13.17650         0.039850     -0.087028     -0.027262
      0.02077      3.23760     13.50920        -0.026858     -0.025141      0.050937
      0.20136     15.34300     13.90215         0.003186     -0.026755     -0.009540
      1.24389     11.82874     14.30508         0.001265      0.028686     -0.054832
      2.34485      8.14834     14.68905        -0.169639     -0.018429     -0.016462
      3.39728      4.36373     15.04113         0.148959      0.024334      0.011634
      4.49824      0.68332     15.42510        -0.000961     -0.019020      0.054838
      4.47277     12.96292     15.82803         0.002425      0.008537      0.002747
      5.72136      9.27446     16.22098         0.027585      0.014463     -0.057311
      0.08095      5.58514     16.55368        -0.038393      0.084215      0.040972
      1.08937      1.98547     16.96321         0.020049     -0.103468      0.137498
      1.22079     14.15213     17.23904        -0.040344     -0.029631      0.067291
      2.36111     10.29632     17.83674         0.004730      0.013759     -0.008847
      3.59599      6.73216     18.03587         0.007694      0.081595     -0.059982
      4.54491      3.10044     18.57595         0.041858     -0.096312     -0.061168
      4.53305     15.22724     18.92039        -0.047616     -0.047896     -0.075327
      5.84872     11.52700     19.16277        -0.012729      0.004974      0.000412
      0.14236      8.01469     19.58123        -0.003244     -0.032239      0.008674
      1.25528      4.50689     20.04640        -0.142065     -0.018583      0.029717
      2.14690      0.61854     20.49220         0.122336      0.023614     -0.029257
      2.36971     12.60152     20.75309         0.013580      0.009769      0.012115
      3.37321      9.11003     21.18405        -0.001625      0.003274     -0.006087
      4.62442      5.37277     21.55186         0.064320      0.042288      0.103466
      5.55528      1.45133     22.23127        -0.020441      0.078240      0.054828
      5.71119     13.76085     22.37122        -0.001528     -0.065230      0.045229
      0.03760     10.21264     22.52269        -0.013884     -0.012409     -0.011502
      4.50173      2.17011      9.48805         0.001098      0.000972      0.010747
      2.33706     14.15296     14.86509         0.000618      0.000443     -0.000868
      1.24027     10.34230     20.24222        -0.001603     -0.000751     -0.012325
 -----------------------------------------------------------------------------------
    total drift:                               -0.007207     -0.005224      0.033328

 magnetization (x)

# of ion       s       p       d       f       tot
--------------------------------------------------
    1        0.001   0.001   0.000   0.000   0.001
    2       -0.000  -0.000  -0.000   0.000  -0.000
    3        0.000   0.000   0.000   0.000   0.001
    4       -0.000  -0.001  -0.000   0.000  -0.001
    5        0.000   0.000   0.000   0.000   0.000
    6       -0.000  -0.000  -0.000   0.000  -0.001
    7        0.000   0.000   0.000   0.000   0.001
    8       -0.000  -0.000  -0.000   0.000  -0.000
    9        0.000   0.001   0.000   0.000   0.001
   10       -0.000  -0.000  -0.000   0.000  -0.001
   11        0.000   0.000   0.000   0.000   0.000
   12       -0.001  -0.001  -0.000   0.000  -0.001
   13       -0.020  -0.045  -3.904   0.000  -3.968
   14        0.019   0.045   3.889  -0.000   3.953
   15       -0.020  -0.045  -3.895   0.000  -3.959
   16        0.020   0.045   3.895  -0.000   3.959
   17       -0.019  -0.045  -3.889   0.000  -3.953
   18        0.020   0.045   3.904  -0.000   3.968
   19       -0.000  -0.005  -0.000   0.000  -0.006
   20       -0.005  -0.169  -0.001   0.000  -0.174
   21       -0.005  -0.142  -0.000   0.000  -0.147
   22        0.004   0.167   0.000   0.000   0.172
   23       -0.000   0.000  -0.000   0.000   0.000
   24       -0.000  -0.001   0.000   0.000  -0.001
   25       -0.005  -0.156  -0.001   0.000  -0.161
   26        0.006   0.164   0.002   0.000   0.172
   27        0.000   0.004  -0.000   0.000   0.004
   28        0.000   0.003   0.000   0.000   0.003
   29       -0.005  -0.126  -0.001   0.000  -0.132
   30        0.004   0.129   0.001   0.000   0.134
   31        0.004   0.137   0.001   0.000   0.142
   32        0.000   0.007   0.000   0.000   0.007
   33       -0.000  -0.005  -0.000   0.000  -0.006
   34       -0.005  -0.119  -0.001   0.000  -0.125
   35       -0.004  -0.158  -0.001   0.000  -0.163
   36        0.005   0.141   0.001   0.000   0.147
   37       -0.000  -0.002  -0.000   0.000  -0.002
   38       -0.000  -0.003  -0.000   0.000  -0.003
   39       -0.005  -0.167  -0.001   0.000  -0.173
   40        0.005   0.167   0.001   0.000   0.173
   41        0.000   0.003   0.000   0.000   0.003
   42        0.000   0.002   0.000   0.000   0.002
   43       -0.005  -0.141  -0.001   0.000  -0.147
   44        0.004   0.158   0.001   0.000   0.163
   45        0.005   0.119   0.001   0.000   0.125
   46        0.000   0.005   0.000   0.000   0.006
   47       -0.000  -0.007  -0.000   0.000  -0.007
   48       -0.004  -0.137  -0.001   0.000  -0.142
   49       -0.004  -0.129  -0.001   0.000  -0.134
   50        0.005   0.126   0.001   0.000   0.132
   51       -0.000  -0.003  -0.000   0.000  -0.003
   52       -0.000  -0.004   0.000   0.000  -0.004
   53       -0.006  -0.164  -0.002   0.000  -0.172
   54        0.005   0.156   0.001   0.000   0.161
   55        0.000   0.001  -0.000   0.000   0.001
   56        0.000  -0.000   0.000   0.000  -0.000
   57       -0.004  -0.167  -0.000   0.000  -0.172
   58        0.005   0.143   0.000   0.000   0.148
   59        0.005   0.169   0.001   0.000   0.174
   60        0.000   0.005   0.000   0.000   0.006
   61       -0.000  -0.000   0.000   0.000  -0.000
   62       -0.000  -0.000  -0.000  -0.000  -0.000
   63        0.000   0.000  -0.000  -0.000   0.000
--------------------------------------------------
tot         -0.000   0.000  -0.000   0.000   0.000
```

The whole job in r²SCAN+rVV10+U, with the crystal's run, took 42 minutes on a machine with 60 CPU cores. For each point the relaxation's driver returned the following. Its force is the largest on a free atom, after the crystal's are taken off.

| Point | Energy (eV) | Work added back (eV) | Largest force (eV/Å) | Surface energy (J/m²) | Expected further fall (J/m²) | Electronic cycles |
| --- | --- | --- | --- | --- | --- | --- |
| 1 | −823.0324 | −0.0160 | 0.100 | 0.1768 | 0.0024 | 21 |
| 2 | −823.0614 | −0.0214 | 0.045 | 0.1742 | 0.0008 | 40 |

At the lowest point, γ = (E_slab + W − N e_crystal)/2A = (−823.0614 + (−0.0214) − 63 × (−13.10143))/(2 × 106.12) = 0.01087 eV/Å², or 0.174 J/m². PET-OMat gave 0.169. The largest force on a held atom is 0.17 eV/Å. The relaxation ends here, since a further step is expected to gain under 0.004 J/m².

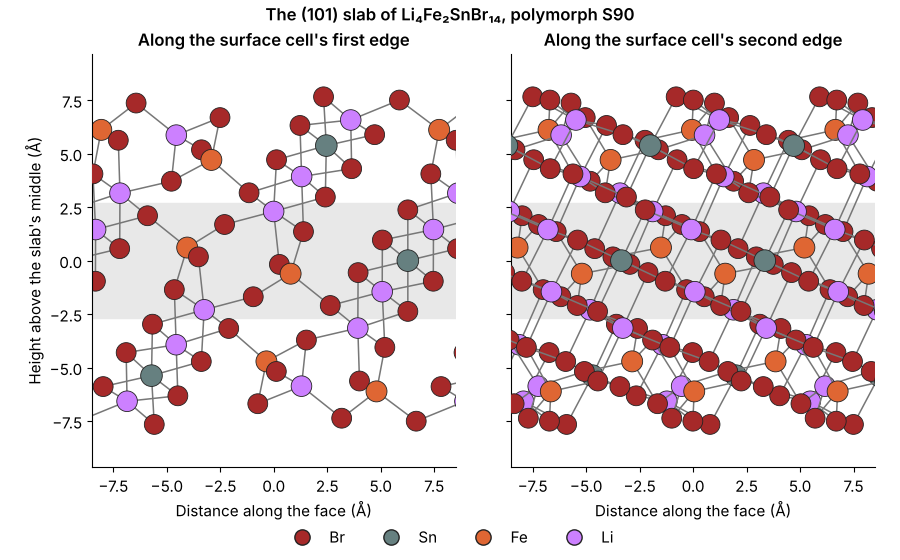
The (101) slab at its lowest point in DFT, seen edge on from two directions, with vacuum above and below. The grey band spans the atoms that were held where the crystal has them.

To test the thickness, the same cut is relaxed in PET-OMat with more repeats and a deeper skin of free atoms, in the cut's own symmetry. It returned:

| Atoms | Thickness (Å) | Energy (eV) | Crystal's energy per atom (eV) | γ (J/m²) |
| --- | --- | --- | --- | --- |
| 63 | 15.45 | −223.8350 | −3.588506 | 0.1692 |
| 84 | 20.80 | −299.2065 | −3.588506 | 0.1682 |
| 105 | 26.15 | −374.5714 | −3.588506 | 0.1677 |

Once relaxed it has Br outermost. The atom that moved most is Li 12, by 2.18 Å. The atoms are numbered in the order of VASP's output. In the table x and y lie in the face and z is the height above the slab's middle, all in Å. The move is from the atom's place in the crystal, and a positive outward move is away from the middle. Neighbours are counted out to the bonds' cutoffs.

| Atom | x | y | z | Move | Outward | Neighbours in the crystal, as cut and relaxed |
| --- | --- | --- | --- | --- | --- | --- |
| Li 1 | 6.570 | 9.181 | −5.869 | 2.175 | −1.780 | 6, 3, 4 |
| Li 2 | 1.093 | 1.029 | −6.574 | 0.244 | −0.230 | 6, 5, 5 |
| Li 3 | 1.149 | 3.324 | −3.931 | 0.059 | +0.033 | 6, 6, 6 |
| Li 4 | 2.430 | 11.815 | −3.153 | 0.158 | +0.100 | 6, 6, 6 |
| Li 5 | 4.447 | 4.632 | −2.298 | held |  | 6, 6, 6 |
| Li 6 | 5.695 | 12.955 | −1.453 | held |  | 6, 6, 6 |
| Li 7 | −1.021 | 15.351 | 1.453 | held |  | 6, 6, 6 |
| Li 8 | 1.295 | 7.880 | 2.298 | held |  | 6, 6, 6 |
| Li 9 | 3.312 | 0.697 | 3.153 | 0.158 | +0.100 | 6, 6, 6 |
| Li 10 | 4.594 | 9.189 | 3.931 | 0.060 | +0.033 | 6, 6, 6 |
| Li 11 | 4.649 | 11.484 | 6.574 | 0.244 | −0.230 | 6, 5, 5 |
| Li 12 | −0.827 | 3.330 | 5.867 | 2.176 | −1.782 | 6, 3, 4 |
| Fe 13 | 5.743 | 12.688 | −6.113 | 0.260 | +0.151 | 4, 4, 4 |
| Fe 14 | 2.279 | 7.543 | −4.709 | 0.116 | −0.031 | 4, 4, 4 |
| Fe 15 | 4.561 | 8.673 | −0.611 | held |  | 4, 4, 4 |
| Fe 16 | 1.181 | 3.839 | 0.611 | held |  | 4, 4, 4 |
| Fe 17 | 3.463 | 4.968 | 4.707 | 0.116 | −0.033 | 4, 4, 4 |
| Fe 18 | 0.000 | −0.177 | 6.113 | 0.261 | +0.151 | 4, 4, 4 |
| Br 19 | 5.704 | 2.300 | −7.658 | 0.159 | −0.067 | 3, 2, 2 |
| Br 20 | −1.037 | 14.545 | −7.505 | 0.226 | +0.056 | 3, 2, 2 |
| Br 21 | 0.187 | 11.060 | −7.366 | 0.475 | +0.327 | 2, 2, 2 |
| Br 22 | 1.118 | 7.138 | −6.689 | 0.089 | −0.018 | 3, 2, 2 |
| Br 23 | 2.369 | 3.403 | −6.319 | 0.041 | +0.005 | 3, 3, 3 |
| Br 24 | 2.304 | 15.705 | −5.888 | 0.083 | −0.023 | 3, 2, 2 |
| Br 25 | 3.596 | 11.893 | −5.627 | 0.185 | +0.100 | 2, 2, 2 |
| Br 26 | 4.488 | 8.005 | −5.181 | 0.175 | +0.006 | 2, 2, 2 |
| Br 27 | 5.599 | 4.498 | −4.716 | 0.076 | −0.075 | 3, 3, 3 |
| Br 28 | −0.107 | 0.986 | −4.298 | 0.099 | −0.091 | 3, 3, 3 |
| Br 29 | 0.142 | 13.078 | −4.055 | 0.067 | +0.060 | 3, 3, 3 |
| Br 30 | 1.197 | 9.411 | −3.712 | 0.051 | +0.050 | 2, 2, 3 |
| Br 31 | 2.146 | 5.780 | −3.172 | 0.101 | −0.082 | 3, 3, 3 |
| Br 32 | 3.381 | 2.216 | −2.972 | 0.047 | −0.006 | 3, 3, 3 |
| Br 33 | 3.453 | 14.154 | −2.374 | held |  | 3, 3, 3 |
| Br 34 | 4.653 | 10.527 | −2.098 | held |  | 3, 3, 3 |
| Br 35 | 5.661 | 6.927 | −1.689 | held |  | 2, 2, 2 |
| Br 36 | 0.021 | 3.238 | −1.356 | held |  | 3, 3, 3 |
| Br 37 | 0.201 | 15.343 | −0.963 | held |  | 3, 3, 3 |
| Br 38 | 1.244 | 11.829 | −0.560 | held |  | 3, 3, 3 |
| Br 39 | 2.345 | 8.148 | −0.176 | held |  | 2, 2, 2 |
| Br 40 | 3.397 | 4.364 | 0.176 | held |  | 2, 2, 2 |
| Br 41 | 4.498 | 0.683 | 0.560 | held |  | 3, 3, 3 |
| Br 42 | 4.473 | 12.963 | 0.963 | held |  | 3, 3, 3 |
| Br 43 | 5.721 | 9.274 | 1.356 | held |  | 3, 3, 3 |
| Br 44 | 0.081 | 5.585 | 1.689 | held |  | 2, 2, 2 |
| Br 45 | 1.089 | 1.985 | 2.098 | held |  | 3, 3, 3 |
| Br 46 | 1.221 | 14.152 | 2.374 | held |  | 3, 3, 3 |
| Br 47 | 2.361 | 10.296 | 2.972 | 0.047 | −0.006 | 3, 3, 3 |
| Br 48 | 3.596 | 6.732 | 3.171 | 0.101 | −0.082 | 3, 3, 3 |
| Br 49 | 4.545 | 3.100 | 3.711 | 0.050 | +0.048 | 2, 2, 3 |
| Br 50 | 4.533 | 15.227 | 4.055 | 0.067 | +0.060 | 3, 3, 3 |
| Br 51 | 5.849 | 11.527 | 4.298 | 0.099 | −0.091 | 3, 3, 3 |
| Br 52 | 0.142 | 8.015 | 4.716 | 0.076 | −0.075 | 3, 3, 3 |
| Br 53 | 1.255 | 4.507 | 5.181 | 0.175 | +0.006 | 2, 2, 2 |
| Br 54 | 2.147 | 0.619 | 5.627 | 0.184 | +0.100 | 2, 2, 2 |
| Br 55 | 2.370 | 12.602 | 5.888 | 0.083 | −0.023 | 3, 2, 2 |
| Br 56 | 3.373 | 9.110 | 6.319 | 0.040 | +0.005 | 3, 3, 3 |
| Br 57 | 4.624 | 5.373 | 6.687 | 0.090 | −0.020 | 3, 2, 2 |
| Br 58 | 5.555 | 1.451 | 7.366 | 0.475 | +0.326 | 2, 2, 2 |
| Br 59 | 5.711 | 13.761 | 7.506 | 0.227 | +0.057 | 3, 2, 2 |
| Br 60 | 0.038 | 10.213 | 7.658 | 0.158 | −0.067 | 3, 2, 2 |
| Sn 61 | 4.502 | 2.170 | −5.377 | 0.030 | +0.026 | 6, 6, 6 |
| Sn 62 | 2.337 | 14.153 | 0.000 | held |  | 6, 6, 6 |
| Sn 63 | 1.240 | 10.342 | 5.377 | 0.030 | +0.026 | 6, 6, 6 |

These are the cut slab's bonds that have an atom within 2 Å of the outermost ones, with the same pairs of atoms after relaxing.

| Bond | Count | Mean and range as cut (Å) | Relaxed (Å) |
| --- | --- | --- | --- |
| Fe–Br | 10 | 2.350 (2.32 to 2.38) | 2.346 (2.32 to 2.37) |
| Li–Br | 18 | 2.718 (2.67 to 2.84) | 2.602 (2.43 to 2.71) |
| Sn–Br | 6 | 2.627 (2.62 to 2.63) | 2.599 (2.58 to 2.64) |

The surface stress f is the face's pull on the crystal along it. VASP printed these stresses for the slab's lowest point and then for the crystal, where a negative one is tension. x and y are those of the coordinates above, in which the surface cell's edges are (6.719, 0.000) and (−1.068, 15.794) Å.

```
  Direction    XX          YY          ZZ          XY          YZ          ZX
  in kB        0.8579682      1.4417424     -0.0518894     -0.1651520      0.0047645     -0.1450129

  Direction    XX          YY          ZZ          XY          YZ          ZX
  in kB        0.3603859     -0.1592829     -0.2335448      0.1023130      0.2079357      0.0054697
```

With the slab's cell of 3155.0 Å³, and the 1703.6 Å³ that its atoms fill in the crystal, f = −0.01 (σ_slab V_slab − σ_crystal V_crystal)/2A in N/m. So f_xx = −0.01 × (0.858 × 3155.0 − (0.360) × 1703.6)/(2 × 106.12) = −0.10 N/m, and likewise f_yy = −0.23 and f_xy = 0.03. Its principal values are −0.23 and −0.09 N/m. A positive value means that the face would shrink, and each is the mean of the slab's two sides.

At point 1, one step from the lowest, the slab's stress was:

```
  Direction    XX          YY          ZZ          XY          YZ          ZX
  in kB        1.2011580      1.5404296      0.6023254     -0.1956743     -0.2132491      0.1380804
```

That step changes a principal value by at most 0.05 N/m.

The error bar of this face's principal stresses, in N/m, is 0.046 for the last step and 0.001 for the mesh, as tested on (001), which combine as √(0.046² + 0.001²) = 0.046. It leaves out the thickness and the held atoms.

By Tersoff and Hamann's rule, an STM's current follows the density of the states between the Fermi level and the bias, at the tip. The tip is set to follow the density that those states have on average 2.5 Å above the outermost atom. From VASP's partial densities the program returned:

| States | Window on the slab's zero (eV) | Levels in it | Density followed (e/Å³) | Lowest and highest tip (Å) | Corrugation (Å) |
| --- | --- | --- | --- | --- | --- |
| filled | −4.03 to −3.52 | 74 | 3.42e−05 | 0.65 and 3.19 | at least 2.54 |
| empty | −1.51 to −1.00 | 64 | 2.03e−05 | 0.65 and 3.24 | at least 2.59 |

The tip is kept between 0.5 and 5 Å. An image that rests on few levels depends on the k-mesh. Narrow numerical spikes, at 14 grid points, were replaced by the median around them. A crystal with a gap would have to be doped, or be a thin film on a conductor, to be imaged.

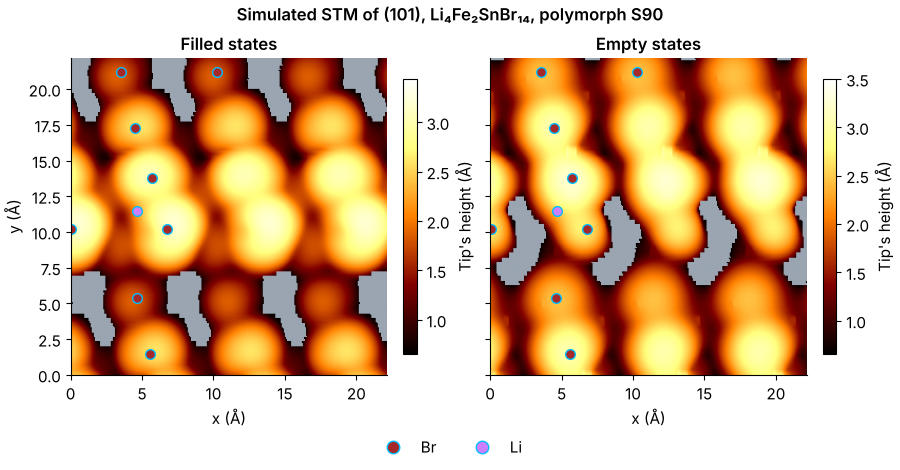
The (101) slab's upper side in a simulated constant-current STM, from its filled and empty states within 0.5 eV of the gap. Heights are from the outermost atom, and the atoms within 1.2 Å of that are marked in the left half. In the grey areas the tip came within 1.5 Å of an atom, or within 0.15 Å of its lowest allowed height, before it reached that current, and gaps of under about 1 Å between such areas are grey too.

#### The (010) face

The slab has 63 atoms in 3 repeats of the crystal, and as cut is 19.6 Å thick between its outermost atoms, with 14.3 Å of vacuum. Its surface cell is 6.665 by 13.300 Å at 80.5°, with an area of 87.43 Å², and its k-mesh is 3×2×1. The cut breaks 6 Li–Br bonds in each surface cell. For speed the projectors are applied in real space, here and in the crystal's run. A symmetry turns one side into the other, so the slab has no dipole. The 27 atoms nearest the middle are held.

The crystal itself is calculated first, in a cell with the same surface vectors and a 3×2×3 mesh, so that errors of the mesh cancel. VASP printed:

```
  FREE ENERGIE OF THE ION-ELECTRON SYSTEM (eV)
  ---------------------------------------------------
  free  energy   TOTEN  =      -275.1294960220 eV

  energy  without entropy=     -275.1294960220  energy(sigma->0) =     -275.12949602

 POSITION                                       TOTAL-FORCE (eV/Angst)
 -----------------------------------------------------------------------------------
      5.58641     11.54184      1.08410         0.009405     -0.003671      0.013390
      1.03349      4.18398      2.78177        -0.009405      0.003671     -0.013390
      5.60161     10.28248      4.74093        -0.019909     -0.001029     -0.014407
      6.56257      6.74783      5.62027         0.019909      0.001029      0.014407
      4.36730      2.62048      0.29214         0.013790      0.010637     -0.011752
      2.25259     13.10535      3.57374        -0.013790     -0.010637      0.011752
      6.63772      3.31120      0.45072         0.106910      0.029529      0.006071
      3.34829      2.85788      2.36149        -0.068775      0.027004      0.125683
      6.64749     12.41462      3.41516        -0.106910     -0.029529     -0.006071
      3.27161     12.86794      1.50438         0.068775     -0.027004     -0.125683
      3.29576      1.69976      6.10516        -0.008517     -0.120563     -0.035701
      0.00646      2.21370      4.25603         0.008517      0.120563      0.035701
      7.70575      9.85419      0.58566        -0.001714      0.008933     -0.010478
      1.07520      8.72795      4.15801         0.004699      0.004839      0.014411
      4.42366      8.30236      6.20318        -0.004699     -0.004839     -0.014411
      2.06989      6.35922      1.44135         0.010893      0.000569      0.001500
      4.55001      9.36660      2.42453        -0.010893     -0.000569     -0.001500
      3.29357     11.77207      5.22115         0.055557     -0.069079      0.084435
      5.57947      5.87163      3.28022         0.001714     -0.008933      0.010478
      2.20529      5.25824      5.14004        -0.055557      0.069079     -0.084435
      6.64261      7.86291      1.93294        -0.000000     -0.000000      0.000000
 -----------------------------------------------------------------------------------
    total drift:                                0.001076      0.000897     -0.000053
```

Its 21 atoms have −275.1295 eV, or −13.10140 eV each, and its largest force is 0.146 eV/Å. Those leftover forces are taken off the slab's, and the work that they do is added back to its energy, so that only the face moves the atoms.

The slab's point 1:

```
       N       E                     dE             d eps       ncg     rms          rms(c)
DAV:   1    -0.823553704994E+03   -0.82355E+03   -0.11724E+01  9165   0.309E+01    0.791E+00
DAV:   2    -0.823304157591E+03    0.24955E+00   -0.21555E+00  9735   0.203E+01    0.493E+00
DAV:   3    -0.823346287545E+03   -0.42130E-01   -0.43409E-01 10080   0.448E+00    0.439E+00
DAV:   4    -0.823341806847E+03    0.44807E-02   -0.89927E-02  9375   0.394E+00    0.334E+00
DAV:   5    -0.823331959514E+03    0.98473E-02   -0.94712E-02  9720   0.232E+00    0.115E+00
DAV:   6    -0.823336214379E+03   -0.42549E-02   -0.53303E-02  9930   0.199E+00    0.764E-01
DAV:   7    -0.823335155645E+03    0.10587E-02   -0.66044E-03  9990   0.618E-01    0.412E-01
DAV:   8    -0.823334258281E+03    0.89736E-03   -0.18042E-03  9915   0.366E-01    0.232E-01
DAV:   9    -0.823333843779E+03    0.41450E-03   -0.20829E-03  9135   0.377E-01    0.763E-02
DAV:  10    -0.823334341531E+03   -0.49775E-03   -0.10133E-03  9570   0.162E-01    0.541E-02
DAV:  11    -0.823334626719E+03   -0.28519E-03   -0.13450E-04  6780   0.824E-02    0.421E-02
DAV:  12    -0.823335763795E+03   -0.11371E-02   -0.40118E-04  6960   0.120E-01    0.204E-02
DAV:  13    -0.823336253496E+03   -0.48970E-03   -0.45392E-04  8130   0.961E-02    0.165E-02
DAV:  14    -0.823336659223E+03   -0.40573E-03   -0.28541E-05  4890   0.694E-02    0.135E-02
DAV:  15    -0.823337217958E+03   -0.55873E-03   -0.28093E-04  7260   0.674E-02    0.110E-02
DAV:  16    -0.823337418374E+03   -0.20042E-03   -0.70101E-05  5505   0.478E-02    0.646E-03
DAV:  17    -0.823337520658E+03   -0.10228E-03   -0.48320E-05  5070   0.580E-02    0.506E-03
DAV:  18    -0.823337602491E+03   -0.81833E-04   -0.67498E-05  5100   0.427E-02    0.422E-03
DAV:  19    -0.823337660019E+03   -0.57528E-04   -0.29140E-05  4815   0.424E-02    0.329E-03
DAV:  20    -0.823337676145E+03   -0.16125E-04   -0.15960E-05  4485   0.399E-02 
   1 F= -.82333768E+03 E0= -.82333768E+03  d E =-.255326E-85  mag=    -0.0000

  FREE ENERGIE OF THE ION-ELECTRON SYSTEM (eV)
  ---------------------------------------------------
  free  energy   TOTEN  =      -823.3376761447 eV

  energy  without entropy=     -823.3376761447  energy(sigma->0) =     -823.33767614

 POSITION                                       TOTAL-FORCE (eV/Angst)
 -----------------------------------------------------------------------------------
      1.04257      5.27137      8.11474        -0.004276      0.000037     -0.056146
      5.79013     11.55990      9.77834        -0.018278     -0.011910     -0.028613
      1.01841      4.22084     11.36505         0.002555     -0.008408     -0.006874
      5.60161     10.28248     13.23621        -0.008443     -0.045774     -0.011869
      6.56257      6.74783     14.11554         0.006320      0.036216     -0.008743
      4.46537     12.84632     16.07470        -0.007172     -0.010860     -0.005219
      6.57778      5.48847     17.77237         0.007172      0.010860      0.005219
      4.48058     11.58697     19.73153        -0.006320     -0.036216      0.008743
      5.44154      8.05231     20.61086         0.008443      0.045774      0.011869
      1.16277      0.99710     22.48202        -0.002555      0.008408      0.006874
      5.25302      6.77489     24.06872         0.018278      0.011910      0.028613
      3.33525     13.06342     25.73233         0.004276     -0.000037      0.056146
      4.24156      2.63766      8.74462         0.019382      0.008676     -0.075839
      2.26997     13.10792     12.06597        -0.016967     -0.012200      0.033201
      3.24627      3.92496     15.28273         0.023495      0.010222     -0.008880
      5.60024      1.29298     18.56434        -0.023495     -0.010222      0.008880
      2.10786      5.22687     21.78110         0.016967      0.012200     -0.033201
      4.60494      2.58028     25.10245        -0.019382     -0.008676      0.075839
      3.21119      4.04894      7.15931        -0.028845      0.030545     -0.057696
      4.18004      0.40287      8.02150        -0.003725     -0.080152     -0.039192
      5.71759      6.91359      8.19575         0.024310      0.028715      0.020636
      6.57282      3.14392      8.94692         0.075577      0.034725     -0.007086
      7.73938      9.91359      9.13441        -0.012529     -0.035732     -0.027706
      2.16078      6.38110     10.07397         0.002081      0.006970     -0.026075
      3.27496     12.82290     10.00064         0.053903     -0.032268     -0.115545
      3.31013      2.85544     10.85714        -0.060524      0.024418      0.120450
      4.56635      9.38422     10.86366        -0.000097      0.007388      0.022636
      5.61325      5.90145     11.76881        -0.019716     -0.010707      0.013058
      6.63650     12.47528     12.00851        -0.080868     -0.021094     -0.018977
      7.72339      8.75122     12.69106         0.007147      0.002747     -0.006159
      6.67178      2.21370     12.75131         0.007674      0.127327      0.052370
      2.20529      5.25824     13.63532        -0.033064      0.064049     -0.023199
      3.29357     11.77207     13.71643         0.062958     -0.082831      0.108753
      3.29576      1.69976     14.60044        -0.016790     -0.088382     -0.020335
      4.42366      8.30236     14.69846        -0.019462      0.001745     -0.003393
      5.51669      4.61568     15.44132         0.085772      0.025911      0.001929
      6.58471     11.15867     15.57626        -0.005122      0.011715      0.013470
      7.61417      7.66371     16.43194         0.015198     -0.018486      0.013929
      6.61925      1.05557     16.49498         0.064452     -0.022773     -0.120057
      2.22726      4.16237     17.35209        -0.064452      0.022773      0.120057
      3.42897     10.67108     17.41513        -0.015198      0.018486     -0.013929
      4.45844      7.17612     18.27081         0.005122     -0.011715     -0.013470
      3.32982      0.60225     18.40575        -0.085772     -0.025911     -0.001929
      6.61949     10.03243     19.14861         0.019462     -0.001745      0.003393
      5.55074      3.51818     19.24663         0.016790      0.088382      0.020335
      7.74958      6.56272     20.13064        -0.062958      0.082831     -0.108753
      8.83786     13.07655     20.21175         0.033064     -0.064049      0.023199
      2.17473      3.00424     21.09576        -0.007674     -0.127327     -0.052370
      3.31976      9.58357     21.15601        -0.007147     -0.002747      0.006159
      4.40665      5.85951     21.83856         0.080868      0.021094      0.018977
      5.42990     12.43334     22.07825         0.019716      0.010707     -0.013058
      6.47680      8.95057     22.98341         0.000097     -0.007388     -0.022636
      5.53638      2.36250     22.98992         0.060524     -0.024418     -0.120450
      1.10287      5.51189     23.84643        -0.053903      0.032268      0.115545
      2.21705     11.95370     23.77310        -0.002081     -0.006970      0.026075
      3.30377      8.42120     24.71266         0.012529      0.035732      0.027706
      2.27368      2.07402     24.90015        -0.075577     -0.034725      0.007086
      5.32555     11.42120     25.65132        -0.024310     -0.028715     -0.020636
      4.66646      4.81507     25.82557         0.003725      0.080152      0.039192
      5.63531      1.16900     26.68776         0.028845     -0.030545      0.057696
      6.69233      7.91347     10.40467         0.005524      0.003382     -0.067657
      5.52157      9.16740     16.92353         0.000000      0.000000     -0.000000
      4.35082     10.42132     23.44240        -0.005524     -0.003382      0.067657
 -----------------------------------------------------------------------------------
    total drift:                                0.000536      0.001805     -0.000617
```

The slab's point 2, which is its lowest:

```
       N       E                     dE             d eps       ncg     rms          rms(c)
DAV:   1    -0.902285690469E+03   -0.90229E+03   -0.92791E+02  8880   0.344E+02    0.684E+01
DAV:   2    -0.886920708076E+03    0.15365E+02   -0.56987E+02  9990   0.246E+02    0.921E+01
DAV:   3    -0.847318286992E+03    0.39602E+02   -0.23041E+02  9840   0.105E+02    0.350E+01
DAV:   4    -0.831561470196E+03    0.15757E+02   -0.78866E+01 10035   0.763E+01    0.364E+01
DAV:   5    -0.833261719442E+03   -0.17002E+01   -0.77677E+00 10035   0.387E+01    0.269E+01
DAV:   6    -0.827597478424E+03    0.56642E+01   -0.19259E+01  9585   0.112E+02    0.127E+01
DAV:   7    -0.823826566388E+03    0.37709E+01   -0.17970E+01  9795   0.354E+01    0.170E+01
DAV:   8    -0.823658077542E+03    0.16849E+00   -0.71003E+00  9930   0.211E+01    0.767E+00
DAV:   9    -0.823518504494E+03    0.13957E+00   -0.11481E+00  9705   0.593E+00    0.661E+00
DAV:  10    -0.823513113232E+03    0.53913E-02   -0.87881E-01  9555   0.118E+01    0.187E+00
DAV:  11    -0.823420166938E+03    0.92946E-01   -0.42765E-01  9975   0.687E+00    0.213E+00
DAV:  12    -0.823384578341E+03    0.35589E-01   -0.96170E-02  9885   0.250E+00    0.115E+00
DAV:  13    -0.823361777310E+03    0.22801E-01   -0.45762E-02  9765   0.146E+00    0.766E-01
DAV:  14    -0.823342644001E+03    0.19133E-01   -0.32768E-02  9795   0.180E+00    0.383E-01
DAV:  15    -0.823330499570E+03    0.12144E-01   -0.34704E-02  9000   0.879E-01    0.438E-01
DAV:  16    -0.823331276357E+03   -0.77679E-03   -0.20403E-02  9885   0.740E-01    0.229E-01
DAV:  17    -0.823332946353E+03   -0.16700E-02   -0.40705E-03  9570   0.397E-01    0.169E-01
DAV:  18    -0.823336045310E+03   -0.30990E-02   -0.53121E-03  8445   0.396E-01    0.129E-01
DAV:  19    -0.823339522514E+03   -0.34772E-02   -0.53568E-03  8745   0.378E-01    0.795E-02
DAV:  20    -0.823342583950E+03   -0.30614E-02   -0.33015E-03  9105   0.328E-01    0.743E-02
DAV:  21    -0.823344196927E+03   -0.16130E-02   -0.14042E-03  9330   0.146E-01    0.481E-02
DAV:  22    -0.823345290268E+03   -0.10933E-02   -0.46423E-04  8895   0.117E-01    0.341E-02
DAV:  23    -0.823346174729E+03   -0.88446E-03   -0.26173E-04  7185   0.686E-02    0.236E-02
DAV:  24    -0.823346390692E+03   -0.21596E-03   -0.23414E-04  7560   0.629E-02    0.143E-02
DAV:  25    -0.823346470597E+03   -0.79905E-04   -0.20375E-05  4860   0.495E-02    0.117E-02
DAV:  26    -0.823346500489E+03   -0.29892E-04   -0.25910E-05  4890   0.492E-02    0.107E-02
DAV:  27    -0.823346560040E+03   -0.59552E-04   -0.13516E-04  6000   0.473E-02    0.830E-03
DAV:  28    -0.823346614226E+03   -0.54186E-04   -0.25763E-05  4800   0.403E-02    0.817E-03
DAV:  29    -0.823346663094E+03   -0.48868E-04   -0.16501E-05  4515   0.447E-02    0.606E-03
DAV:  30    -0.823346744046E+03   -0.80952E-04   -0.25403E-05  4560   0.418E-02    0.473E-03
DAV:  31    -0.823346871877E+03   -0.12783E-03   -0.18602E-05  4575   0.462E-02    0.451E-03
DAV:  32    -0.823347016088E+03   -0.14421E-03   -0.15999E-05  4365   0.451E-02    0.314E-03
DAV:  33    -0.823347083919E+03   -0.67831E-04   -0.12952E-05  4320   0.368E-02    0.170E-03
DAV:  34    -0.823347123781E+03   -0.39862E-04   -0.11644E-05  4350   0.335E-02    0.161E-03
DAV:  35    -0.823347129044E+03   -0.52628E-05   -0.90459E-06  4320   0.314E-02 
   1 F= -.82334713E+03 E0= -.82334713E+03  d E =-.358224E-84  mag=    -0.0000

  FREE ENERGIE OF THE ION-ELECTRON SYSTEM (eV)
  ---------------------------------------------------
  free  energy   TOTEN  =      -823.3471290435 eV

  energy  without entropy=     -823.3471290435  energy(sigma->0) =     -823.34712904

 POSITION                                       TOTAL-FORCE (eV/Angst)
 -----------------------------------------------------------------------------------
      1.00601      5.27572      8.02720         0.020387      0.007567      0.017293
      5.76681     11.54780      9.72643         0.019069      0.015808      0.011370
      1.03211      4.20967     11.34686        -0.004609      0.005965     -0.001128
      5.60161     10.28248     13.23621         0.015487     -0.063595     -0.035954
      6.56257      6.74783     14.11554         0.000266      0.037465     -0.043772
      4.46537     12.84632     16.07470        -0.017267     -0.002561     -0.006470
      6.57778      5.48847     17.77237        -0.002379      0.017843      0.006825
      4.48058     11.58697     19.73153        -0.012586     -0.035005      0.020991
      5.44154      8.05231     20.61086        -0.003812      0.025373      0.024880
      1.14943      1.00852     22.50060        -0.008722      0.014294      0.031019
      5.27603      6.78788     24.12117        -0.010358     -0.033924     -0.009033
      3.37229     13.05865     25.82004         0.009383      0.000896      0.004156
      4.23303      2.62847      8.68460         0.006708      0.007760      0.001033
      2.26917     13.10728     12.06668        -0.014136     -0.011235      0.014803
      3.24627      3.92496     15.28273         0.017270      0.005577     -0.010624
      5.60024      1.29298     18.56434        -0.032661     -0.010885      0.010661
      2.10862      5.22744     21.78044         0.015206      0.010429     -0.013232
      4.61346      2.58918     25.16228        -0.002258     -0.007295      0.000255
      3.19777      4.03413      7.10435        -0.040726      0.061867     -0.089538
      4.16914      0.39471      7.96722        -0.010847     -0.099690     -0.034097
      5.68217      6.92513      8.17164        -0.006772     -0.014051     -0.027796
      6.55651      3.15146      8.89251         0.092759      0.009433      0.014064
      7.71921      9.89240      9.07953         0.001121      0.007949      0.015040
      2.13718      6.36370     10.00937         0.012504      0.019545     -0.002906
      3.26488     12.81798      9.99647         0.063939     -0.016304     -0.140572
      3.31316      2.84759     10.80599        -0.066424      0.013083      0.108496
      4.56851      9.38792     10.86700        -0.007600     -0.004538     -0.009052
      5.60730      5.89799     11.75050         0.007005     -0.021356      0.007042
      6.64248     12.46769     11.97220        -0.111332     -0.042000     -0.004563
      7.73092      8.74018     12.65213        -0.017462      0.009697      0.016201
      6.67178      2.21370     12.75131         0.011903      0.138201      0.026844
      2.20529      5.25824     13.63532        -0.036700      0.063892     -0.057279
      3.29357     11.77207     13.71643         0.062738     -0.090348      0.114916
      3.29576      1.69976     14.60044        -0.012909     -0.094703     -0.030659
      4.42366      8.30236     14.69846        -0.011283     -0.002563     -0.010216
      5.51669      4.61568     15.44132         0.085710      0.027398      0.004542
      6.58471     11.15867     15.57626        -0.004655      0.013294     -0.003504
      7.61417      7.66371     16.43194         0.018530     -0.017616      0.007280
      6.61925      1.05557     16.49498         0.056481     -0.022248     -0.118683
      2.22726      4.16237     17.35209        -0.071663      0.023138      0.118122
      3.42897     10.67108     17.41513        -0.012226      0.012082     -0.002078
      4.45844      7.17612     18.27081        -0.005310     -0.009773     -0.004102
      3.32982      0.60225     18.40575        -0.087629     -0.029339      0.003945
      6.61949     10.03243     19.14861         0.009267     -0.005225      0.007605
      5.55074      3.51818     19.24663         0.012618      0.093610      0.033702
      7.74958      6.56272     20.13064        -0.061610      0.083719     -0.108880
      8.83786     13.07655     20.21175         0.037297     -0.060694      0.054179
      2.17473      3.00424     21.09576        -0.008998     -0.137765     -0.028947
      3.31202      9.59460     21.19474         0.000953      0.000307     -0.018927
      4.40048      5.86729     21.87521         0.117369      0.041491      0.006390
      5.43584     12.43670     22.09646        -0.008575      0.015733     -0.011538
      6.47462      8.94699     22.98019         0.015750      0.008591      0.011203
      5.53313      2.36988     23.04095         0.072145     -0.023356     -0.111555
      1.11240      5.51656     23.85049        -0.070742      0.031101      0.131800
      2.24065     11.97124     23.83762        -0.016777     -0.010055     -0.003987
      3.32344      8.44237     24.76724         0.026752      0.001091     -0.024725
      2.28997      2.06614     24.95432        -0.093991     -0.007775      0.001642
      5.36087     11.40894     25.67528         0.007006      0.003116      0.018101
      4.67736      4.82306     25.87966         0.004427      0.104797      0.026150
      5.64866      1.18370     26.74261         0.049566     -0.056185      0.090929
      6.68154      7.90482     10.37207        -0.001674     -0.002012      0.005115
      5.52157      9.16740     16.92353         0.000964      0.000054     -0.000455
      4.36131     10.42999     23.47450         0.004111     -0.000074     -0.002321
 -----------------------------------------------------------------------------------
    total drift:                               -0.038156     -0.024200      0.026150

 magnetization (x)

# of ion       s       p       d       f       tot
--------------------------------------------------
    1        0.000   0.001   0.000   0.000   0.001
    2       -0.000  -0.000  -0.000   0.000  -0.000
    3        0.000   0.000   0.000   0.000   0.000
    4       -0.000  -0.000  -0.000   0.000  -0.001
    5        0.000   0.000   0.000   0.000   0.001
    6       -0.000  -0.000  -0.000   0.000  -0.001
    7        0.000   0.000   0.000   0.000   0.001
    8       -0.000  -0.000  -0.000   0.000  -0.001
    9        0.000   0.000   0.000   0.000   0.001
   10       -0.000  -0.000  -0.000   0.000  -0.000
   11        0.000   0.000   0.000   0.000   0.000
   12       -0.000  -0.001  -0.000   0.000  -0.001
   13        0.020   0.044   3.908  -0.000   3.971
   14       -0.020  -0.045  -3.895   0.001  -3.959
   15        0.020   0.045   3.895  -0.000   3.959
   16       -0.020  -0.045  -3.895   0.000  -3.959
   17        0.020   0.045   3.895  -0.001   3.959
   18       -0.020  -0.044  -3.908   0.000  -3.971
   19        0.005   0.143   0.001   0.000   0.148
   20        0.004   0.149   0.001   0.000   0.154
   21        0.000   0.000   0.000   0.000   0.000
   22        0.005   0.119   0.001   0.000   0.125
   23        0.000   0.001   0.000   0.000   0.001
   24        0.000   0.005   0.000   0.000   0.005
   25       -0.004  -0.169  -0.001   0.000  -0.174
   26        0.005   0.173   0.001   0.000   0.178
   27       -0.000  -0.004  -0.000   0.000  -0.004
   28        0.000   0.003  -0.000   0.000   0.003
   29       -0.005  -0.119  -0.001   0.000  -0.124
   30        0.000   0.002   0.000   0.000   0.002
   31       -0.004  -0.159  -0.001   0.000  -0.164
   32        0.005   0.132   0.001   0.000   0.138
   33       -0.005  -0.135  -0.001   0.000  -0.141
   34        0.004   0.160   0.001   0.000   0.165
   35       -0.000  -0.002  -0.000   0.000  -0.002
   36        0.005   0.122   0.001   0.000   0.128
   37       -0.000  -0.003   0.000   0.000  -0.003
   38        0.000   0.006   0.000   0.000   0.006
   39       -0.005  -0.168  -0.001   0.000  -0.173
   40        0.005   0.168   0.001   0.000   0.173
   41       -0.000  -0.006  -0.000   0.000  -0.006
   42        0.000   0.003  -0.000   0.000   0.003
   43       -0.005  -0.122  -0.001   0.000  -0.128
   44        0.000   0.002   0.000   0.000   0.002
   45       -0.004  -0.160  -0.001   0.000  -0.165
   46        0.005   0.135   0.001   0.000   0.141
   47       -0.005  -0.132  -0.001   0.000  -0.138
   48        0.004   0.159   0.001   0.000   0.164
   49       -0.000  -0.002  -0.000   0.000  -0.002
   50        0.005   0.119   0.001   0.000   0.124
   51       -0.000  -0.003   0.000   0.000  -0.003
   52        0.000   0.004   0.000   0.000   0.004
   53       -0.005  -0.173  -0.001   0.000  -0.178
   54        0.004   0.169   0.001   0.000   0.174
   55       -0.000  -0.005  -0.000   0.000  -0.005
   56       -0.000  -0.001  -0.000   0.000  -0.001
   57       -0.005  -0.119  -0.001   0.000  -0.125
   58       -0.000  -0.000  -0.000   0.000  -0.000
   59       -0.004  -0.149  -0.001   0.000  -0.154
   60       -0.005  -0.143  -0.001   0.000  -0.148
   61       -0.000  -0.000   0.000   0.000  -0.000
   62        0.000   0.000   0.000  -0.000   0.000
   63        0.000   0.000  -0.000  -0.000   0.000
--------------------------------------------------
tot          0.000  -0.000   0.000   0.000  -0.000
```

The whole job in r²SCAN+rVV10+U, with the crystal's run, took 69 minutes on a machine with 60 CPU cores. For each point the relaxation's driver returned the following. Its force is the largest on a free atom, after the crystal's are taken off.

| Point | Energy (eV) | Work added back (eV) | Largest force (eV/Å) | Surface energy (J/m²) | Expected further fall (J/m²) | Electronic cycles |
| --- | --- | --- | --- | --- | --- | --- |
| 1 | −823.3377 | 0.0259 | 0.068 | 0.1903 | 0.0017 | 20 |
| 2 | −823.3471 | 0.0199 | 0.044 | 0.1889 | 0.0005 | 35 |

At the lowest point, γ = (E_slab + W − N e_crystal)/2A = (−823.3471 + (0.0199) − 63 × (−13.10140))/(2 × 87.43) = 0.01179 eV/Å², or 0.189 J/m². PET-OMat gave 0.190. The largest force on a held atom is 0.16 eV/Å. The relaxation ends here, since a further step is expected to gain under 0.004 J/m².

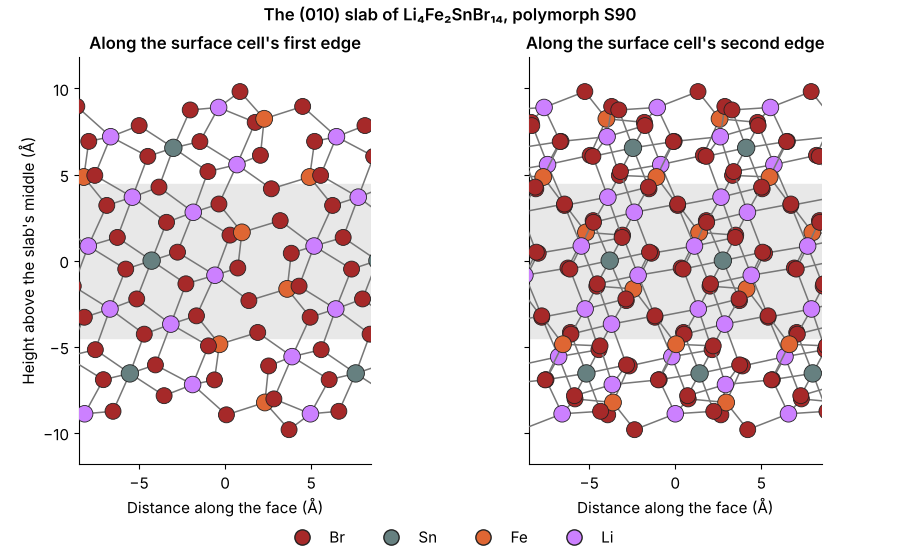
The (010) slab at its lowest point in DFT, seen edge on from two directions, with vacuum above and below. The grey band spans the atoms that were held where the crystal has them.

To test the thickness, the same cut is relaxed in PET-OMat with more repeats and a deeper skin of free atoms, in the cut's own symmetry. It returned:

| Atoms | Thickness (Å) | Energy (eV) | Crystal's energy per atom (eV) | γ (J/m²) |
| --- | --- | --- | --- | --- |
| 63 | 19.57 | −224.0063 | −3.588478 | 0.1895 |
| 84 | 26.06 | −299.3701 | −3.588478 | 0.1889 |
| 105 | 32.56 | −374.7303 | −3.588478 | 0.1888 |

Once relaxed it has Br outermost. The atom that moved most is Li 1, by 0.44 Å. The atoms are numbered in the order of VASP's output. In the table x and y lie in the face and z is the height above the slab's middle, all in Å. The move is from the atom's place in the crystal, and a positive outward move is away from the middle. Neighbours are counted out to the bonds' cutoffs.

| Atom | x | y | z | Move | Outward | Neighbours in the crystal, as cut and relaxed |
| --- | --- | --- | --- | --- | --- | --- |
| Li 1 | 1.006 | 5.276 | −8.896 | 0.440 | −0.407 | 6, 4, 4 |
| Li 2 | 5.767 | 11.548 | −7.197 | 0.233 | −0.147 | 6, 5, 5 |
| Li 3 | 1.032 | 4.210 | −5.577 | 0.074 | −0.070 | 6, 6, 6 |
| Li 4 | 5.602 | 10.282 | −3.687 | held |  | 6, 6, 6 |
| Li 5 | 6.563 | 6.748 | −2.808 | held |  | 6, 6, 6 |
| Li 6 | 4.465 | 12.846 | −0.849 | held |  | 6, 6, 6 |
| Li 7 | 6.578 | 5.488 | 0.849 | held |  | 6, 6, 6 |
| Li 8 | 4.481 | 11.587 | 2.808 | held |  | 6, 6, 6 |
| Li 9 | 5.442 | 8.052 | 3.687 | held |  | 6, 6, 6 |
| Li 10 | 1.149 | 1.009 | 5.577 | 0.074 | −0.069 | 6, 6, 6 |
| Li 11 | 5.276 | 6.788 | 7.198 | 0.233 | −0.147 | 6, 5, 5 |
| Li 12 | 3.372 | 13.059 | 8.897 | 0.440 | −0.407 | 6, 4, 4 |
| Fe 13 | 4.233 | 2.628 | −8.239 | 0.169 | +0.103 | 4, 4, 4 |
| Fe 14 | 2.269 | 13.107 | −4.857 | 0.017 | +0.002 | 4, 4, 4 |
| Fe 15 | 3.246 | 3.925 | −1.641 | held |  | 4, 4, 4 |
| Fe 16 | 5.600 | 1.293 | 1.641 | held |  | 4, 4, 4 |
| Fe 17 | 2.109 | 5.227 | 4.857 | 0.017 | +0.002 | 4, 4, 4 |
| Fe 18 | 4.613 | 2.589 | 8.239 | 0.169 | +0.103 | 4, 4, 4 |
| Br 19 | 3.198 | 4.034 | −9.819 | 0.156 | +0.036 | 3, 2, 2 |
| Br 20 | 4.169 | 0.395 | −8.956 | 0.283 | +0.138 | 2, 2, 2 |
| Br 21 | 5.682 | 6.925 | −8.752 | 0.159 | +0.032 | 3, 2, 2 |
| Br 22 | 6.557 | 3.151 | −8.031 | 0.187 | +0.053 | 3, 3, 3 |
| Br 23 | 7.719 | 9.892 | −7.844 | 0.041 | +0.001 | 3, 2, 2 |
| Br 24 | 2.137 | 6.364 | −6.914 | 0.099 | −0.073 | 3, 3, 3 |
| Br 25 | 3.265 | 12.818 | −6.927 | 0.051 | +0.003 | 2, 2, 2 |
| Br 26 | 3.313 | 2.848 | −6.118 | 0.063 | +0.051 | 2, 2, 2 |
| Br 27 | 4.569 | 9.388 | −6.057 | 0.060 | +0.053 | 3, 3, 3 |
| Br 28 | 5.607 | 5.898 | −5.173 | 0.046 | +0.025 | 3, 3, 3 |
| Br 29 | 6.642 | 12.468 | −4.951 | 0.082 | −0.062 | 3, 3, 3 |
| Br 30 | 7.731 | 8.740 | −4.271 | 0.016 | +0.001 | 3, 3, 3 |
| Br 31 | 6.672 | 2.214 | −4.172 | held |  | 2, 2, 2 |
| Br 32 | 2.205 | 5.258 | −3.288 | held |  | 3, 3, 3 |
| Br 33 | 3.294 | 11.772 | −3.207 | held |  | 3, 3, 3 |
| Br 34 | 3.296 | 1.700 | −2.323 | held |  | 2, 2, 2 |
| Br 35 | 4.424 | 8.302 | −2.225 | held |  | 3, 3, 3 |
| Br 36 | 5.517 | 4.616 | −1.482 | held |  | 3, 3, 3 |
| Br 37 | 6.585 | 11.159 | −1.347 | held |  | 3, 3, 3 |
| Br 38 | 7.614 | 7.664 | −0.492 | held |  | 3, 3, 3 |
| Br 39 | 6.619 | 1.056 | −0.429 | held |  | 2, 2, 2 |
| Br 40 | 2.227 | 4.162 | 0.429 | held |  | 2, 2, 2 |
| Br 41 | 3.429 | 10.671 | 0.492 | held |  | 3, 3, 3 |
| Br 42 | 4.458 | 7.176 | 1.347 | held |  | 3, 3, 3 |
| Br 43 | 3.330 | 0.602 | 1.482 | held |  | 3, 3, 3 |
| Br 44 | 6.619 | 10.032 | 2.225 | held |  | 3, 3, 3 |
| Br 45 | 5.551 | 3.518 | 2.323 | held |  | 2, 2, 2 |
| Br 46 | 7.750 | 6.563 | 3.207 | held |  | 3, 3, 3 |
| Br 47 | 8.838 | 13.077 | 3.288 | held |  | 3, 3, 3 |
| Br 48 | 2.175 | 3.004 | 4.172 | held |  | 2, 2, 2 |
| Br 49 | 3.312 | 9.595 | 4.271 | 0.015 | +0.001 | 3, 3, 3 |
| Br 50 | 4.400 | 5.867 | 4.952 | 0.081 | −0.061 | 3, 3, 3 |
| Br 51 | 5.436 | 12.437 | 5.173 | 0.046 | +0.025 | 3, 3, 3 |
| Br 52 | 6.475 | 8.947 | 6.057 | 0.060 | +0.053 | 3, 3, 3 |
| Br 53 | 5.533 | 2.370 | 6.117 | 0.062 | +0.051 | 2, 2, 2 |
| Br 54 | 1.112 | 5.517 | 6.927 | 0.050 | +0.003 | 2, 2, 2 |
| Br 55 | 2.241 | 11.971 | 6.914 | 0.099 | −0.073 | 3, 3, 3 |
| Br 56 | 3.323 | 8.442 | 7.844 | 0.041 | +0.001 | 3, 2, 2 |
| Br 57 | 2.290 | 2.066 | 8.031 | 0.187 | +0.053 | 3, 3, 3 |
| Br 58 | 5.361 | 11.409 | 8.752 | 0.158 | +0.031 | 3, 2, 2 |
| Br 59 | 4.677 | 4.823 | 8.956 | 0.283 | +0.138 | 2, 2, 2 |
| Br 60 | 5.649 | 1.184 | 9.819 | 0.156 | +0.036 | 3, 2, 2 |
| Sn 61 | 6.682 | 7.905 | −6.551 | 0.080 | +0.056 | 6, 6, 6 |
| Sn 62 | 5.522 | 9.167 | 0.000 | held |  | 6, 6, 6 |
| Sn 63 | 4.361 | 10.430 | 6.551 | 0.080 | +0.056 | 6, 6, 6 |

These are the cut slab's bonds that have an atom within 2 Å of the outermost ones, with the same pairs of atoms after relaxing.

| Bond | Count | Mean and range as cut (Å) | Relaxed (Å) |
| --- | --- | --- | --- |
| Fe–Br | 8 | 2.347 (2.32 to 2.38) | 2.354 (2.32 to 2.39) |
| Li–Br | 14 | 2.721 (2.67 to 2.79) | 2.657 (2.53 to 2.91) |
| Sn–Br | 4 | 2.628 (2.63) | 2.598 (2.59 to 2.61) |

The surface stress f is the face's pull on the crystal along it. VASP printed these stresses for the slab's lowest point and then for the crystal, where a negative one is tension. x and y are those of the coordinates above, in which the surface cell's edges are (6.665, 0.000) and (2.197, 13.117) Å.

```
  Direction    XX          YY          ZZ          XY          YZ          ZX
  in kB       -0.9018447     -1.1919415      0.0375834      0.6494894      0.0439756      0.0155429

  Direction    XX          YY          ZZ          XY          YZ          ZX
  in kB       -0.2122628      0.0379116      0.2837509     -0.0741416     -0.0593559     -0.1619546
```

With the slab's cell of 2959.2 Å³, and the 1703.6 Å³ that its atoms fill in the crystal, f = −0.01 (σ_slab V_slab − σ_crystal V_crystal)/2A in N/m. So f_xx = −0.01 × (−0.902 × 2959.2 − (−0.212) × 1703.6)/(2 × 87.43) = 0.13 N/m, and likewise f_yy = 0.21 and f_xy = −0.12. Its principal values are 0.05 and 0.29 N/m. A positive value means that the face would shrink, and each is the mean of the slab's two sides.

At point 1, one step from the lowest, the slab's stress was:

```
  Direction    XX          YY          ZZ          XY          YZ          ZX
  in kB       -0.8057573     -0.9935091      0.7589684      0.5544944      0.0598892     -0.1404725
```

That step changes a principal value by at most 0.04 N/m.

The error bar of this face's principal stresses, in N/m, is 0.043 for the last step and 0.001 for the mesh, as tested on (001), which combine as √(0.043² + 0.001²) = 0.043. It leaves out the thickness and the held atoms.

By Tersoff and Hamann's rule, an STM's current follows the density of the states between the Fermi level and the bias, at the tip. The tip is set to follow the density that those states have on average 2.5 Å above the outermost atom. From VASP's partial densities the program returned:

| States | Window on the slab's zero (eV) | Levels in it | Density followed (e/Å³) | Lowest and highest tip (Å) | Corrugation (Å) |
| --- | --- | --- | --- | --- | --- |
| filled | −3.68 to −3.17 | 160 | 1.98e−05 | 0.65 and 3.31 | at least 2.66 |
| empty | −1.01 to −0.50 | 144 | 2.55e−05 | 0.66 and 3.41 | at least 2.75 |

The tip is kept between 0.5 and 5 Å. An image that rests on few levels depends on the k-mesh. A crystal with a gap would have to be doped, or be a thin film on a conductor, to be imaged.

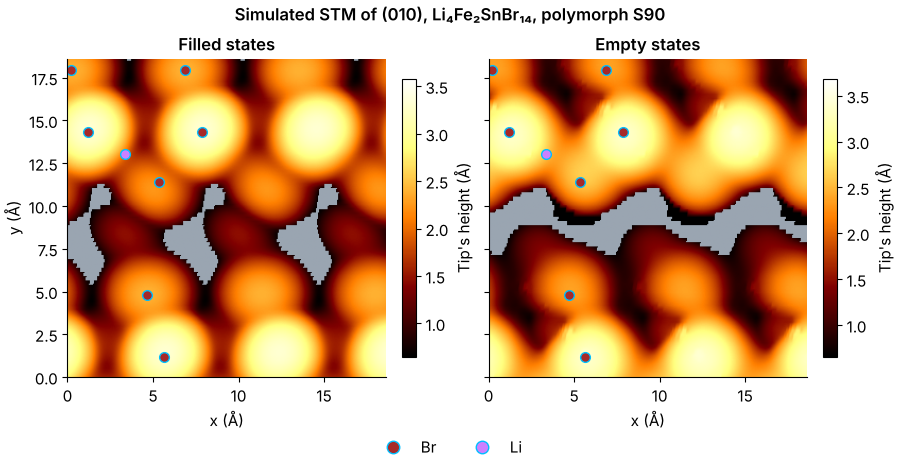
The (010) slab's upper side in a simulated constant-current STM, from its filled and empty states within 0.5 eV of the gap. Heights are from the outermost atom, and the atoms within 1.2 Å of that are marked in the left half. In the grey areas the tip came within 1.5 Å of an atom, or within 0.15 Å of its lowest allowed height, before it reached that current, and gaps of under about 1 Å between such areas are grey too.

#### The (1 0 −2) face

The slab has 63 atoms in 3 repeats of the crystal, and as cut is 14.4 Å thick between its outermost atoms, with 14.3 Å of vacuum. Its surface cell is 6.719 by 16.792 Å at 82.1°, with an area of 111.75 Å², and its k-mesh is 3×1×1. The cut breaks 6 Li–Br bonds in each surface cell. For speed the projectors are applied in real space, here and in the crystal's run. A symmetry turns one side into the other, so the slab has no dipole. The 21 atoms nearest the middle are held.

The crystal itself is calculated first, in a cell with the same surface vectors and a 3×1×4 mesh, so that errors of the mesh cancel. VASP printed:

```
  FREE ENERGIE OF THE ION-ELECTRON SYSTEM (eV)
  ---------------------------------------------------
  free  energy   TOTEN  =      -275.1292327438 eV

  energy  without entropy=     -275.1292327438  energy(sigma->0) =     -275.12923274

 POSITION                                       TOTAL-FORCE (eV/Angst)
 -----------------------------------------------------------------------------------
      3.47498      8.89354      4.11490         0.006422     -0.017643     -0.010059
      3.33517     16.07345      0.96660        -0.006422      0.017643      0.010059
      6.76293     10.76757      3.31742        -0.005573      0.003796     -0.002686
      6.76641     14.19942      1.76407         0.005573     -0.003796      0.002686
      6.78792     18.67333      2.49241        -0.012894      0.008622      0.012533
      0.02223      6.29366      2.58908         0.012894     -0.008622     -0.012533
      6.69652     19.62428      4.67057        -0.010465      0.034818      0.100162
     -0.02981      1.75893      1.87251         0.136292     -0.020294     -0.032981
      6.83282      5.34271      0.41092         0.010465     -0.034818     -0.100162
      4.52491      6.57612      3.20898        -0.136292      0.020294      0.032981
      3.37305      3.53821      1.08905        -0.056187      0.072889     -0.070368
      1.12205      4.79685      3.99245         0.056187     -0.072889      0.070368
      2.31190     11.33529      4.63770        -0.009192     -0.004214     -0.001055
      5.54078     13.10180      3.94115         0.006543     -0.002938      0.002156
      7.98856     11.86519      1.14034        -0.006543      0.002938     -0.002156
      2.28880     14.77466      3.16222        -0.013080      0.007336      0.010745
      4.52135     10.19234      1.91927         0.013080     -0.007336     -0.010745
      1.18223      8.34920      2.52255         0.066968      0.101663     -0.003994
      4.49824     13.63170      0.44379         0.009192      0.004214      0.001055
      5.62792     16.61780      2.55894        -0.066968     -0.101663      0.003994
      3.40507     12.48350      2.54075        -0.000000     -0.000000      0.000000
 -----------------------------------------------------------------------------------
    total drift:                               -0.000193      0.000115     -0.000777
```

Its 21 atoms have −275.1292 eV, or −13.10139 eV each, and its largest force is 0.142 eV/Å. Those leftover forces are taken off the slab's, and the work that they do is added back to its energy, so that only the face moves the atoms.

The slab's point 1:

```
       N       E                     dE             d eps       ncg     rms          rms(c)
DAV:   1    -0.822823171967E+03   -0.82282E+03   -0.11114E+01  4380   0.286E+01    0.766E+00
DAV:   2    -0.822684899256E+03    0.13827E+00   -0.21998E+00  4980   0.188E+01    0.471E+00
DAV:   3    -0.822709929824E+03   -0.25031E-01   -0.37255E-01  5040   0.416E+00    0.415E+00
DAV:   4    -0.822699066924E+03    0.10863E-01   -0.14823E-01  4650   0.493E+00    0.254E+00
DAV:   5    -0.822699798164E+03   -0.73124E-03   -0.82776E-02  4965   0.266E+00    0.126E+00
DAV:   6    -0.822700567217E+03   -0.76905E-03   -0.24946E-02  4980   0.162E+00    0.549E-01
DAV:   7    -0.822698894265E+03    0.16730E-02   -0.56981E-03  4995   0.513E-01    0.258E-01
DAV:   8    -0.822699099543E+03   -0.20528E-03   -0.27651E-03  4680   0.507E-01    0.127E-01
DAV:   9    -0.822699724054E+03   -0.62451E-03   -0.17229E-03  4830   0.247E-01    0.625E-02
DAV:  10    -0.822700072952E+03   -0.34890E-03   -0.33232E-04  4500   0.165E-01    0.384E-02
DAV:  11    -0.822700955725E+03   -0.88277E-03   -0.21583E-04  3345   0.749E-02    0.375E-02
DAV:  12    -0.822701899238E+03   -0.94351E-03   -0.28811E-04  4005   0.110E-01    0.198E-02
DAV:  13    -0.822702120584E+03   -0.22135E-03   -0.22499E-04  3825   0.579E-02    0.156E-02
DAV:  14    -0.822702726737E+03   -0.60615E-03   -0.68909E-05  2655   0.670E-02    0.135E-02
DAV:  15    -0.822703177938E+03   -0.45120E-03   -0.23063E-04  3405   0.604E-02    0.129E-02
DAV:  16    -0.822703288115E+03   -0.11018E-03   -0.20042E-05  2340   0.432E-02    0.591E-03
DAV:  17    -0.822703475541E+03   -0.18743E-03   -0.28592E-05  2400   0.469E-02    0.505E-03
DAV:  18    -0.822703561665E+03   -0.86124E-04   -0.34713E-05  2400   0.466E-02    0.274E-03
DAV:  19    -0.822703602803E+03   -0.41138E-04   -0.58800E-05  2550   0.456E-02    0.255E-03
DAV:  20    -0.822703613071E+03   -0.10268E-04   -0.12653E-05  2160   0.387E-02 
   1 F= -.82270361E+03 E0= -.82270361E+03  d E =-.275728E-21  mag=    -0.0000

  FREE ENERGIE OF THE ION-ELECTRON SYSTEM (eV)
  ---------------------------------------------------
  free  energy   TOTEN  =      -822.7036130709 eV

  energy  without entropy=     -822.7036130709  energy(sigma->0) =     -822.70361307

 POSITION                                       TOTAL-FORCE (eV/Angst)
 -----------------------------------------------------------------------------------
      3.53169     16.14698      8.55735        -0.026994      0.013169     -0.060861
      6.70579     14.15807      8.87634         0.019624     -0.018783     -0.049369
      6.76143     10.62320     10.04573        -0.017270     -0.001759     -0.037623
      3.42710      8.73281     10.77897         0.019239      0.013762     -0.016747
      6.62727      3.60904     12.77717         0.035965      0.093043     -0.061156
      3.33932      1.73501     13.57464         0.034312      0.042835     -0.018943
      5.65088     14.93510     15.12799        -0.034312     -0.042835      0.018943
      2.36293     13.06107     15.92547        -0.035965     -0.093043      0.061156
      5.56310      7.93730     17.92366        -0.019239     -0.013762      0.016747
      2.22877      6.04691     18.65690         0.017270      0.001759      0.037623
      2.28441      2.51205     19.82630        -0.019624      0.018783      0.049369
      5.45851      0.52313     20.14529         0.026994     -0.013169      0.060861
      4.60284      2.11249      9.17939        -0.050899     -0.039699     -0.051435
      6.75544      6.26892      9.24872         0.035001      0.038948     -0.062969
      3.36083      6.20892     14.30298         0.008634      0.055774      0.000612
      5.62937     10.46119     14.39965        -0.008634     -0.055774     -0.000612
      2.23476     10.40119     19.45392        -0.035001     -0.038948      0.062969
      4.38736     14.55763     19.52325         0.050899      0.039699      0.051435
      6.85434      5.48615      7.09683         0.004757     -0.032799     -0.085740
      4.43723     13.88606      7.34036        -0.008133     -0.034305      0.060575
      3.42260      3.42617      7.75251        -0.042376      0.041594     -0.105645
      7.94805     12.05753      7.87105         0.033206     -0.015693      0.047707
      6.76649      1.72408      8.33629         0.093051     -0.021521     -0.000724
      4.50525     10.27133      8.53575        -0.006964      0.015175      0.027707
      1.18514      8.39125      9.24468         0.025161      0.039065      0.006945
      5.84190     16.59369      9.38605        -0.007419     -0.043194      0.009531
      2.23680     14.71417     10.15350        -0.018419      0.027463     -0.014561
      4.51319      6.56990      9.87093        -0.104359      0.033859      0.033866
      5.48676     13.02410     10.80097         0.021499      0.012786     -0.002704
      1.10565      4.75838     10.70079         0.053066     -0.047906      0.084720
      2.29150     11.25372     11.36522        -0.010550     -0.007088      0.007500
      4.43722      2.99163     11.37662        -0.006945      0.052373      0.124754
      5.72077      9.51024     12.22149        -0.063499     -0.105635     -0.102444
      1.07115      1.16729     12.25436         0.039247      0.009529     -0.051142
      2.26100      7.70574     12.89962        -0.066750      0.031001     -0.034585
      6.87652     16.03272     12.95091        -0.036100      0.012595      0.068835
      5.57734      5.92646     13.68308         0.113519     -0.030408     -0.036174
      3.40930     14.35986     13.72984         0.000433      0.011901      0.061793
      6.78937     12.51672     14.33313         0.070849      0.170626      0.012777
      2.20083      4.15339     14.36951        -0.070849     -0.170626     -0.012777
      5.58090      2.31025     14.97280        -0.000433     -0.011901     -0.061793
      3.41286     10.74365     15.01956        -0.113519      0.030408      0.036174
      2.11368      0.63739     15.75173         0.036100     -0.012595     -0.068835
      6.72920      8.96438     15.80302         0.066750     -0.031001      0.034585
      7.91905     15.50282     16.44827        -0.039247     -0.009529      0.051142
      3.26943      7.15988     16.48115         0.063499      0.105635      0.102444
      4.55299     13.67848     17.32602         0.006945     -0.052373     -0.124754
      6.69870      5.41640     17.33742         0.010550      0.007088     -0.007500
      7.88456     11.91173     18.00185        -0.053066      0.047906     -0.084720
      3.50344      3.64602     17.90167        -0.021499     -0.012786      0.002704
      4.47701     10.10022     18.83170         0.104359     -0.033859     -0.033866
      6.75340      1.95594     18.54914         0.018419     -0.027463      0.014561
      3.14831      0.07642     19.31659         0.007419      0.043194     -0.009531
      7.80507      8.27886     19.45796        -0.025161     -0.039065     -0.006945
      4.48495      6.39878     20.16688         0.006964     -0.015175     -0.027707
      2.22372     14.94604     20.36635        -0.093051      0.021521      0.000724
      1.04216      4.61259     20.83159        -0.033206      0.015693     -0.047707
      5.56760     13.24395     20.95012         0.042376     -0.041594      0.105645
      4.55297      2.78406     21.36227         0.008133      0.034305     -0.060575
      2.13586     11.18396     21.60580        -0.004757      0.032799      0.085740
      3.37885     12.46457      9.33561        -0.009956     -0.007666     -0.113376
      6.69718      0.01909     14.35132        -0.000000     -0.000000      0.000000
      5.61135      4.20554     19.36702         0.009956      0.007666      0.113376
 -----------------------------------------------------------------------------------
    total drift:                                0.001017      0.000665     -0.001075
```

The slab's point 2, which is its lowest:

```
       N       E                     dE             d eps       ncg     rms          rms(c)
DAV:   1    -0.869433796029E+03   -0.86943E+03   -0.90757E+02  4380   0.394E+02    0.587E+01
DAV:   2    -0.872961941419E+03   -0.35281E+01   -0.34176E+02  5040   0.211E+02    0.509E+01
DAV:   3    -0.845635462919E+03    0.27326E+02   -0.19299E+02  5010   0.650E+01    0.272E+01
DAV:   4    -0.840036733772E+03    0.55987E+01   -0.27987E+01  5025   0.463E+01    0.261E+01
DAV:   5    -0.836878505824E+03    0.31582E+01   -0.40501E+00  5025   0.310E+01    0.204E+01
DAV:   6    -0.822727730481E+03    0.14151E+02   -0.24947E+01  4800   0.994E+01    0.152E+01
DAV:   7    -0.822766405154E+03   -0.38675E-01   -0.18513E+01  5010   0.195E+01    0.131E+01
DAV:   8    -0.823494810159E+03   -0.72841E+00   -0.28798E+00  4950   0.132E+01    0.735E+00
DAV:   9    -0.823476450869E+03    0.18359E-01   -0.56192E-01  4860   0.760E+00    0.439E+00
DAV:  10    -0.823195499971E+03    0.28095E+00   -0.60684E-01  4905   0.953E+00    0.214E+00
DAV:  11    -0.823005439819E+03    0.19006E+00   -0.31017E-01  4980   0.452E+00    0.187E+00
DAV:  12    -0.822914102137E+03    0.91338E-01   -0.98493E-02  5010   0.301E+00    0.942E-01
DAV:  13    -0.822759517041E+03    0.15459E+00   -0.10578E-01  4755   0.366E+00    0.773E-01
DAV:  14    -0.822714614255E+03    0.44903E-01   -0.17124E-01  4890   0.213E+00    0.106E+00
DAV:  15    -0.822714870544E+03   -0.25629E-03   -0.69107E-02  5010   0.133E+00    0.734E-01
DAV:  16    -0.822713723819E+03    0.11467E-02   -0.98566E-03  4965   0.573E-01    0.620E-01
DAV:  17    -0.822710893636E+03    0.28302E-02   -0.26889E-02  4425   0.141E+00    0.225E-01
DAV:  18    -0.822712171782E+03   -0.12781E-02   -0.15623E-02  4950   0.564E-01    0.182E-01
DAV:  19    -0.822714214155E+03   -0.20424E-02   -0.50333E-03  4785   0.478E-01    0.143E-01
DAV:  20    -0.822715747206E+03   -0.15331E-02   -0.34970E-03  4515   0.225E-01    0.905E-02
DAV:  21    -0.822716896661E+03   -0.11495E-02   -0.13546E-03  4470   0.170E-01    0.645E-02
DAV:  22    -0.822717741725E+03   -0.84506E-03   -0.85378E-04  4680   0.151E-01    0.496E-02
DAV:  23    -0.822717556341E+03    0.18538E-03   -0.11361E-03  3990   0.134E-01    0.396E-02
DAV:  24    -0.822716187792E+03    0.13685E-02   -0.83332E-04  4245   0.104E-01    0.389E-02
DAV:  25    -0.822715956183E+03    0.23161E-03   -0.63476E-05  2715   0.791E-02    0.318E-02
DAV:  26    -0.822715548576E+03    0.40761E-03   -0.23581E-04  3735   0.799E-02    0.216E-02
DAV:  27    -0.822716150551E+03   -0.60198E-03   -0.42555E-05  2550   0.547E-02    0.149E-02
DAV:  28    -0.822716728202E+03   -0.57765E-03   -0.10299E-04  2910   0.602E-02    0.130E-02
DAV:  29    -0.822717433864E+03   -0.70566E-03   -0.32558E-05  2355   0.536E-02    0.114E-02
DAV:  30    -0.822718556580E+03   -0.11227E-02   -0.18166E-04  3105   0.543E-02    0.978E-03
DAV:  31    -0.822718781332E+03   -0.22475E-03   -0.23776E-05  2400   0.414E-02    0.815E-03
DAV:  32    -0.822719049068E+03   -0.26774E-03   -0.17665E-05  2280   0.359E-02    0.439E-03
DAV:  33    -0.822719152289E+03   -0.10322E-03   -0.13870E-05  2250   0.406E-02    0.327E-03
DAV:  34    -0.822719202120E+03   -0.49831E-04   -0.12718E-05  2190   0.364E-02    0.197E-03
DAV:  35    -0.822719218108E+03   -0.15987E-04   -0.10704E-05  2160   0.349E-02 
   1 F= -.82271922E+03 E0= -.82271922E+03  d E =-.833453E-18  mag=     0.0000

  FREE ENERGIE OF THE ION-ELECTRON SYSTEM (eV)
  ---------------------------------------------------
  free  energy   TOTEN  =      -822.7192181078 eV

  energy  without entropy=     -822.7192181078  energy(sigma->0) =     -822.71921811

 POSITION                                       TOTAL-FORCE (eV/Angst)
 -----------------------------------------------------------------------------------
      3.52875     16.14196      8.42400        -0.004593     -0.038586      0.004597
      6.71288     14.13760      8.80311        -0.011711      0.021977     -0.022453
      6.75638     10.61728     10.02184         0.005385      0.030660      0.033729
      3.44514      8.76445     10.78474        -0.004062     -0.001931      0.004557
      6.62727      3.60904     12.77717         0.021921      0.091405     -0.077522
      3.33932      1.73501     13.57464         0.035633      0.035047     -0.025790
      5.65088     14.93510     15.12799        -0.027122     -0.053994      0.022475
      2.36293     13.06107     15.92547        -0.029761     -0.090738      0.064622
      5.54494      7.90537     17.91789        -0.000584      0.021681     -0.004706
      2.23409      6.05241     18.68057         0.000008     -0.008638     -0.009087
      2.27745      2.53314     19.89962         0.006722      0.013981      0.013247
      5.46216      0.52775     20.27803        -0.006292     -0.016366      0.003698
      4.57418      2.09605      9.12963        -0.020803      0.015413      0.024880
      6.75759      6.27117      9.22710         0.013517     -0.013047     -0.014933
      3.36083      6.20892     14.30298         0.010574      0.058161     -0.013796
      5.62937     10.46119     14.39965        -0.000204     -0.063278      0.009993
      2.23303     10.39893     19.47579        -0.018459      0.008244      0.024320
      4.41554     14.57540     19.57304         0.021957     -0.014431     -0.024486
      6.84857      5.48129      7.07938         0.018637     -0.051105     -0.105934
      4.44495     13.83862      7.29450         0.008329     -0.011867     -0.008106
      3.41325      3.38398      7.66389        -0.048764      0.062188     -0.064609
      7.95751     12.01609      7.85764        -0.017874     -0.001323      0.008432
      6.75357      1.72007      8.32065         0.118996     -0.010674     -0.014857
      4.49975     10.25678      8.55578         0.007716     -0.024389     -0.003116
      1.18433      8.38432      9.25074         0.077051      0.102223      0.007855
      5.82622     16.58053      9.34352        -0.045390     -0.100513      0.013548
      2.23905     14.73912     10.07008        -0.003341     -0.000002      0.023720
      4.52259      6.58851      9.86292        -0.141788      0.014123      0.038160
      5.49289     13.04596     10.76377         0.017638     -0.003891     -0.001210
      1.10337      4.77752     10.70109         0.058276     -0.076715      0.055290
      2.28690     11.28441     11.35801        -0.010012      0.001632      0.001149
      4.43413      2.98272     11.33212        -0.003809      0.034035      0.103602
      5.72077      9.51024     12.22149        -0.057999     -0.092378     -0.116967
      1.07115      1.16729     12.25436         0.036838      0.011768     -0.054765
      2.26100      7.70574     12.89962        -0.049013      0.039715     -0.040881
      6.87652     16.03272     12.95091        -0.026738      0.013805      0.049250
      5.57734      5.92646     13.68308         0.109771     -0.042013     -0.051561
      3.40930     14.35986     13.72984        -0.006975      0.009892      0.053237
      6.78937     12.51672     14.33313         0.067843      0.173125      0.014421
      2.20083      4.15339     14.36951        -0.060391     -0.176862     -0.014535
      5.58090      2.31025     14.97280        -0.012457      0.001298     -0.048072
      3.41286     10.74365     15.01956        -0.116424      0.032520      0.030168
      2.11368      0.63739     15.75173         0.037345     -0.005514     -0.038240
      6.72920      8.96438     15.80302         0.057078     -0.034465      0.042997
      7.91905     15.50282     16.44827        -0.034489     -0.001116      0.048597
      3.26943      7.15988     16.48115         0.049494      0.076753      0.114894
      4.55612     13.68822     17.37079         0.006108     -0.037633     -0.084941
      6.70337      5.38584     17.34460         0.005331      0.005482     -0.013708
      7.88691     11.89258     18.00191        -0.053767      0.078636     -0.057229
      3.49769      3.62416     17.93895         0.007825      0.004656      0.000130
      4.46817     10.08167     18.84029         0.112552     -0.016685     -0.029948
      6.75188      1.93114     18.63295        -0.006774      0.000635     -0.029056
      3.16404      0.09041     19.35978         0.057521      0.095065     -0.020078
      7.80642      8.28592     19.45150        -0.067179     -0.108232      0.004712
      4.49062      6.41372     20.14657        -0.019639      0.009799      0.003925
      2.23600     14.94999     20.38203        -0.116067      0.019038      0.007918
      1.03308      4.65456     20.84488         0.008588      0.004378     -0.014056
      5.57563     13.28615     21.03835         0.050175     -0.054774      0.053164
      4.54559      2.83189     21.40839        -0.000527      0.007743      0.019340
      2.14127     11.18835     21.62348        -0.007918      0.054929      0.101702
      3.37912     12.46692      9.31267         0.003254     -0.000431      0.012436
      6.69718      0.01909     14.35132         0.000178      0.001624      0.000222
      5.61129      4.20342     19.39006        -0.001334     -0.000037     -0.010347
 -----------------------------------------------------------------------------------
    total drift:                               -0.020880     -0.045697     -0.010135

 magnetization (x)

# of ion       s       p       d       f       tot
--------------------------------------------------
    1        0.001   0.001   0.000   0.000   0.002
    2        0.000   0.000   0.000   0.000   0.000
    3       -0.000  -0.001  -0.000   0.000  -0.001
    4       -0.000  -0.000  -0.000   0.000  -0.001
    5        0.000   0.000   0.000   0.000   0.001
    6        0.000   0.000   0.000   0.000   0.001
    7       -0.000  -0.000  -0.000   0.000  -0.001
    8       -0.000  -0.000  -0.000   0.000  -0.001
    9        0.000   0.000   0.000   0.000   0.001
   10        0.000   0.001   0.000   0.000   0.001
   11       -0.000  -0.000  -0.000   0.000  -0.000
   12       -0.001  -0.001  -0.000   0.000  -0.002
   13        0.021   0.043   3.892  -0.000   3.956
   14       -0.020  -0.044  -3.896   0.000  -3.960
   15        0.020   0.045   3.895  -0.000   3.959
   16       -0.020  -0.045  -3.895   0.000  -3.959
   17        0.020   0.044   3.896  -0.000   3.960
   18       -0.021  -0.043  -3.892   0.000  -3.956
   19       -0.005  -0.208   0.000   0.000  -0.212
   20        0.000   0.003   0.000   0.000   0.003
   21        0.005   0.241  -0.001   0.000   0.245
   22       -0.000  -0.001  -0.000   0.000  -0.002
   23        0.005   0.132   0.001   0.000   0.138
   24       -0.000  -0.004  -0.000   0.000  -0.004
   25       -0.005  -0.103  -0.001   0.000  -0.110
   26        0.005   0.102   0.002   0.000   0.109
   27        0.000   0.002   0.000   0.000   0.002
   28       -0.005  -0.143  -0.001   0.000  -0.149
   29        0.000   0.002   0.000   0.000   0.002
   30       -0.004  -0.136  -0.001   0.000  -0.141
   31       -0.000  -0.003  -0.000   0.000  -0.003
   32        0.004   0.118   0.001   0.000   0.124
   33       -0.005  -0.122  -0.001   0.000  -0.128
   34        0.000   0.002  -0.000   0.000   0.002
   35        0.005   0.164   0.001   0.000   0.170
   36       -0.000  -0.002  -0.000   0.000  -0.002
   37        0.005   0.169   0.001   0.000   0.174
   38       -0.000  -0.005  -0.000   0.000  -0.006
   39       -0.005  -0.128  -0.001   0.000  -0.134
   40        0.005   0.128   0.001   0.000   0.134
   41        0.000   0.005   0.000   0.000   0.006
   42       -0.005  -0.169  -0.001   0.000  -0.174
   43        0.000   0.002   0.000   0.000   0.002
   44       -0.005  -0.164  -0.001   0.000  -0.170
   45       -0.000  -0.002   0.000   0.000  -0.002
   46        0.005   0.122   0.001   0.000   0.128
   47       -0.004  -0.118  -0.001   0.000  -0.124
   48        0.000   0.003   0.000   0.000   0.003
   49        0.004   0.136   0.001   0.000   0.141
   50       -0.000  -0.002  -0.000   0.000  -0.002
   51        0.005   0.143   0.001   0.000   0.149
   52       -0.000  -0.002  -0.000   0.000  -0.002
   53       -0.005  -0.102  -0.002   0.000  -0.109
   54        0.005   0.103   0.001   0.000   0.110
   55        0.000   0.004   0.000   0.000   0.004
   56       -0.005  -0.132  -0.001   0.000  -0.138
   57        0.000   0.001   0.000   0.000   0.002
   58       -0.005  -0.241   0.001   0.000  -0.245
   59       -0.000  -0.003  -0.000   0.000  -0.003
   60        0.005   0.208  -0.000   0.000   0.212
   61       -0.000   0.000   0.000  -0.000   0.000
   62       -0.000  -0.000   0.000  -0.000  -0.000
   63        0.000  -0.000  -0.000   0.000  -0.000
--------------------------------------------------
tot          0.000  -0.000   0.000   0.000   0.000
```

The whole job in r²SCAN+rVV10+U, with the crystal's run, took 98 minutes on a machine with 60 CPU cores. For each point the relaxation's driver returned the following. Its force is the largest on a free atom, after the crystal's are taken off.

| Point | Energy (eV) | Work added back (eV) | Largest force (eV/Å) | Surface energy (J/m²) | Expected further fall (J/m²) | Electronic cycles |
| --- | --- | --- | --- | --- | --- | --- |
| 1 | −822.7036 | 0.0225 | 0.114 | 0.1940 | 0.0020 | 20 |
| 2 | −822.7192 | 0.0164 | 0.047 | 0.1925 | 0.0005 | 35 |

At the lowest point, γ = (E_slab + W − N e_crystal)/2A = (−822.7192 + (0.0164) − 63 × (−13.10139))/(2 × 111.75) = 0.01201 eV/Å², or 0.192 J/m². PET-OMat gave 0.184. The largest force on a held atom is 0.19 eV/Å. The relaxation ends here, since a further step is expected to gain under 0.004 J/m².

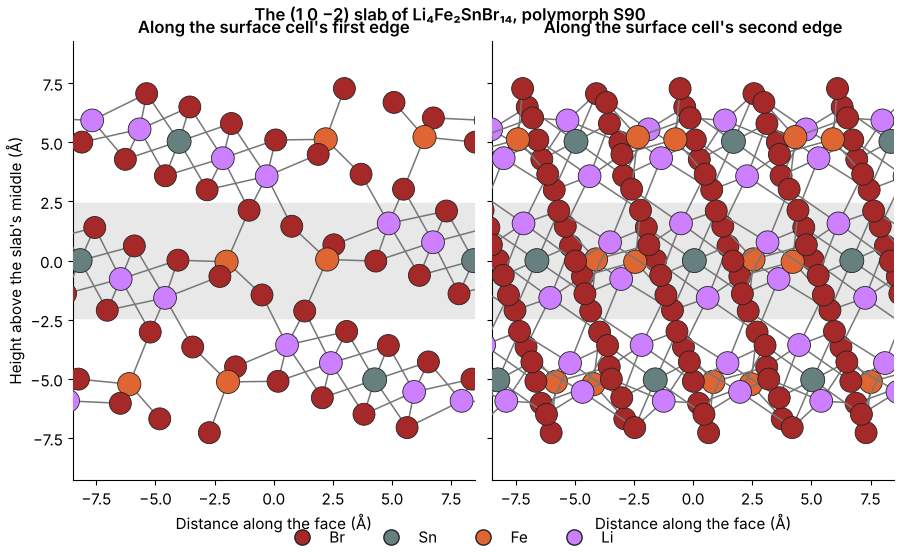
The (1 0 −2) slab at its lowest point in DFT, seen edge on from two directions, with vacuum above and below. The grey band spans the atoms that were held where the crystal has them.

To test the thickness, the same cut is relaxed in PET-OMat with more repeats and a deeper skin of free atoms, in the cut's own symmetry. It returned:

| Atoms | Thickness (Å) | Energy (eV) | Crystal's energy per atom (eV) | γ (J/m²) |
| --- | --- | --- | --- | --- |
| 63 | 14.42 | −223.4917 | −3.588291 | 0.1843 |
| 84 | 19.50 | −298.8689 | −3.588291 | 0.1826 |
| 105 | 24.59 | −374.2306 | −3.588291 | 0.1821 |

Once relaxed it has Br outermost. The atom that moved most is Li 12, by 0.76 Å. The atoms are numbered in the order of VASP's output. In the table x and y lie in the face and z is the height above the slab's middle, all in Å. The move is from the atom's place in the crystal, and a positive outward move is away from the middle. Neighbours are counted out to the bonds' cutoffs.

| Atom | x | y | z | Move | Outward | Neighbours in the crystal, as cut and relaxed |
| --- | --- | --- | --- | --- | --- | --- |
| Li 1 | 3.529 | 16.142 | −5.927 | 0.757 | −0.728 | 6, 4, 4 |
| Li 2 | 6.713 | 14.138 | −5.548 | 0.321 | −0.310 | 6, 5, 5 |
| Li 3 | 6.756 | 10.617 | −4.329 | 0.152 | +0.025 | 6, 6, 6 |
| Li 4 | 3.445 | 8.764 | −3.567 | 0.145 | +0.059 | 6, 6, 6 |
| Li 5 | 6.627 | 3.609 | −1.574 | held |  | 6, 6, 6 |
| Li 6 | 3.339 | 1.735 | −0.777 | held |  | 6, 6, 6 |
| Li 7 | 5.651 | 14.935 | 0.777 | held |  | 6, 6, 6 |
| Li 8 | 2.363 | 13.061 | 1.574 | held |  | 6, 6, 6 |
| Li 9 | 5.545 | 7.905 | 3.567 | 0.145 | +0.059 | 6, 6, 6 |
| Li 10 | 2.234 | 6.052 | 4.329 | 0.152 | +0.024 | 6, 6, 6 |
| Li 11 | 2.277 | 2.533 | 5.548 | 0.321 | −0.310 | 6, 5, 5 |
| Li 12 | 5.462 | 0.528 | 5.927 | 0.757 | −0.729 | 6, 4, 4 |
| Fe 13 | 4.574 | 2.096 | −5.222 | 0.147 | +0.092 | 4, 4, 4 |
| Fe 14 | 6.758 | 6.271 | −5.124 | 0.095 | +0.091 | 4, 4, 4 |
| Fe 15 | 3.361 | 6.209 | −0.048 | held |  | 4, 4, 4 |
| Fe 16 | 5.629 | 10.461 | 0.048 | held |  | 4, 4, 4 |
| Fe 17 | 2.233 | 10.399 | 5.124 | 0.095 | +0.091 | 4, 4, 4 |
| Fe 18 | 4.416 | 14.575 | 5.222 | 0.147 | +0.092 | 4, 4, 4 |
| Br 19 | 6.849 | 5.481 | −7.272 | 0.152 | +0.061 | 3, 1, 1 |
| Br 20 | 4.445 | 13.839 | −7.057 | 0.246 | −0.122 | 3, 3, 3 |
| Br 21 | 3.413 | 3.384 | −6.687 | 0.222 | +0.154 | 2, 1, 1 |
| Br 22 | 7.958 | 12.016 | −6.494 | 0.155 | +0.012 | 3, 3, 3 |
| Br 23 | 6.754 | 1.720 | −6.031 | 0.291 | +0.281 | 2, 2, 2 |
| Br 24 | 4.500 | 10.257 | −5.796 | 0.115 | +0.093 | 3, 3, 3 |
| Br 25 | 1.184 | 8.384 | −5.101 | 0.035 | +0.001 | 3, 3, 3 |
| Br 26 | 5.826 | 16.581 | −5.008 | 0.209 | −0.056 | 3, 3, 3 |
| Br 27 | 2.239 | 14.739 | −4.281 | 0.189 | −0.179 | 3, 3, 3 |
| Br 28 | 4.523 | 6.589 | −4.488 | 0.076 | +0.075 | 2, 2, 2 |
| Br 29 | 5.493 | 13.046 | −3.588 | 0.119 | −0.094 | 3, 3, 3 |
| Br 30 | 1.103 | 4.778 | −3.650 | 0.034 | +0.020 | 2, 2, 2 |
| Br 31 | 2.287 | 11.284 | −2.993 | 0.057 | +0.009 | 3, 3, 3 |
| Br 32 | 4.434 | 2.983 | −3.019 | 0.086 | +0.068 | 3, 3, 3 |
| Br 33 | 5.721 | 9.510 | −2.130 | held |  | 3, 3, 3 |
| Br 34 | 1.071 | 1.167 | −2.097 | held |  | 3, 3, 3 |
| Br 35 | 2.261 | 7.706 | −1.452 | held |  | 2, 2, 2 |
| Br 36 | 6.877 | 16.033 | −1.400 | held |  | 3, 3, 3 |
| Br 37 | 5.577 | 5.926 | −0.668 | held |  | 2, 2, 2 |
| Br 38 | 3.409 | 14.360 | −0.621 | held |  | 3, 3, 3 |
| Br 39 | 6.789 | 12.517 | −0.018 | held |  | 3, 3, 3 |
| Br 40 | 2.201 | 4.153 | 0.018 | held |  | 3, 3, 3 |
| Br 41 | 5.581 | 2.310 | 0.621 | held |  | 3, 3, 3 |
| Br 42 | 3.413 | 10.744 | 0.668 | held |  | 2, 2, 2 |
| Br 43 | 2.114 | 0.637 | 1.400 | held |  | 3, 3, 3 |
| Br 44 | 6.729 | 8.964 | 1.452 | held |  | 2, 2, 2 |
| Br 45 | 7.919 | 15.503 | 2.097 | held |  | 3, 3, 3 |
| Br 46 | 3.269 | 7.160 | 2.130 | held |  | 3, 3, 3 |
| Br 47 | 4.556 | 13.688 | 3.019 | 0.086 | +0.068 | 3, 3, 3 |
| Br 48 | 6.703 | 5.386 | 2.993 | 0.058 | +0.009 | 3, 3, 3 |
| Br 49 | 7.887 | 11.893 | 3.651 | 0.034 | +0.021 | 2, 2, 2 |
| Br 50 | 3.498 | 3.624 | 3.588 | 0.119 | −0.093 | 3, 3, 3 |
| Br 51 | 4.468 | 10.082 | 4.489 | 0.077 | +0.076 | 2, 2, 2 |
| Br 52 | 6.752 | 1.931 | 4.282 | 0.189 | −0.178 | 3, 3, 3 |
| Br 53 | 3.164 | 0.090 | 5.008 | 0.209 | −0.055 | 3, 3, 3 |
| Br 54 | 7.806 | 8.286 | 5.100 | 0.035 | 0.000 | 3, 3, 3 |
| Br 55 | 4.491 | 6.414 | 5.795 | 0.114 | +0.092 | 3, 3, 3 |
| Br 56 | 2.236 | 14.950 | 6.031 | 0.291 | +0.281 | 2, 2, 2 |
| Br 57 | 1.033 | 4.655 | 6.494 | 0.154 | +0.012 | 3, 3, 3 |
| Br 58 | 5.576 | 13.286 | 6.687 | 0.222 | +0.154 | 2, 1, 1 |
| Br 59 | 4.546 | 2.832 | 7.057 | 0.245 | −0.121 | 3, 3, 3 |
| Br 60 | 2.141 | 11.188 | 7.272 | 0.153 | +0.061 | 3, 1, 1 |
| Sn 61 | 3.379 | 12.467 | −5.039 | 0.053 | −0.043 | 6, 6, 6 |
| Sn 62 | 6.697 | 0.019 | 0.000 | held |  | 6, 6, 6 |
| Sn 63 | 5.611 | 4.203 | 5.039 | 0.053 | −0.043 | 6, 6, 6 |

These are the cut slab's bonds that have an atom within 2 Å of the outermost ones, with the same pairs of atoms after relaxing.

| Bond | Count | Mean and range as cut (Å) | Relaxed (Å) |
| --- | --- | --- | --- |
| Fe–Br | 6 | 2.342 (2.32 to 2.38) | 2.305 (2.27 to 2.35) |
| Li–Br | 24 | 2.738 (2.69 to 2.84) | 2.661 (2.51 to 2.88) |
| Sn–Br | 6 | 2.627 (2.62 to 2.63) | 2.627 (2.59 to 2.66) |

The surface stress f is the face's pull on the crystal along it. VASP printed these stresses for the slab's lowest point and then for the crystal, where a negative one is tension. x and y are those of the coordinates above, in which the surface cell's edges are (6.719, 0.000) and (2.315, 16.632) Å.

```
  Direction    XX          YY          ZZ          XY          YZ          ZX
  in kB        0.2931304      0.1504551     -0.5536396      0.8513651     -0.0311577     -0.0579252

  Direction    XX          YY          ZZ          XY          YZ          ZX
  in kB        0.3684762      0.1272633     -0.1740973      0.0562834     -0.1347221     -0.1077421
```

With the slab's cell of 3207.6 Å³, and the 1703.6 Å³ that its atoms fill in the crystal, f = −0.01 (σ_slab V_slab − σ_crystal V_crystal)/2A in N/m. So f_xx = −0.01 × (0.293 × 3207.6 − (0.368) × 1703.6)/(2 × 111.75) = −0.01 N/m, and likewise f_yy = −0.01 and f_xy = −0.12. Its principal values are −0.13 and 0.10 N/m. A positive value means that the face would shrink, and each is the mean of the slab's two sides.

At point 1, one step from the lowest, the slab's stress was:

```
  Direction    XX          YY          ZZ          XY          YZ          ZX
  in kB        0.3186838      0.1748991     -0.0496045      0.8458291      0.1367735      0.0306430
```

That step changes a principal value by at most 0.00 N/m.

The error bar of this face's principal stresses, in N/m, is 0.004 for the last step and 0.001 for the mesh, as tested on (001), which combine as √(0.004² + 0.001²) = 0.004 (rounded up to 0.01). It leaves out the thickness and the held atoms.

By Tersoff and Hamann's rule, an STM's current follows the density of the states between the Fermi level and the bias, at the tip. The tip is set to follow the density that those states have on average 2.5 Å above the outermost atom. From VASP's partial densities the program returned:

| States | Window on the slab's zero (eV) | Levels in it | Density followed (e/Å³) | Lowest and highest tip (Å) | Corrugation (Å) |
| --- | --- | --- | --- | --- | --- |
| filled | −3.82 to −3.31 | 46 | 3.49e−05 | 0.65 and 3.32 | at least 2.67 |
| empty | −1.45 to −0.94 | 52 | 1.68e−05 | 0.65 and 3.45 | at least 2.80 |

The tip is kept between 0.5 and 5 Å. An image that rests on few levels depends on the k-mesh. Narrow numerical spikes, at 2 grid points, were replaced by the median around them. A crystal with a gap would have to be doped, or be a thin film on a conductor, to be imaged.

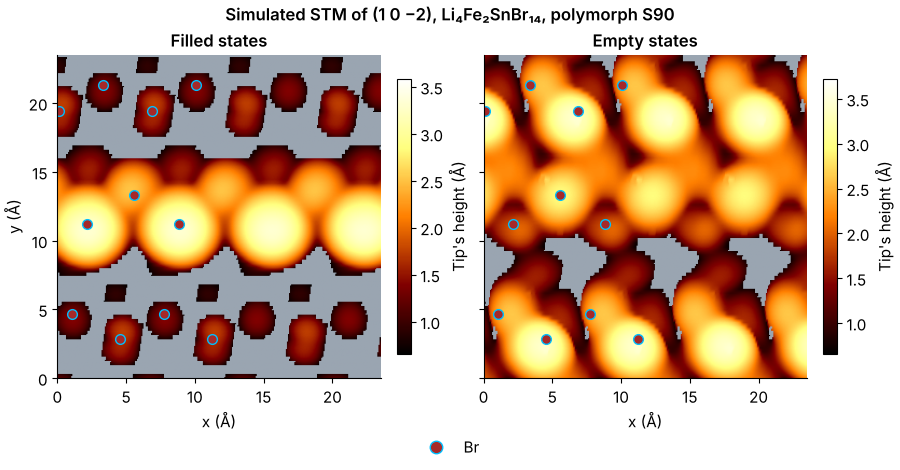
The (1 0 −2) slab's upper side in a simulated constant-current STM, from its filled and empty states within 0.5 eV of the gap. Heights are from the outermost atom, and the atoms within 1.2 Å of that are marked in the left half. In the grey areas the tip came within 1.5 Å of an atom, or within 0.15 Å of its lowest allowed height, before it reached that current, and gaps of under about 1 Å between such areas are grey too.

#### The (001) face

The slab has 21 atoms in 1 repeat of the crystal, and as cut is 13.7 Å thick between its outermost atoms, with 14.3 Å of vacuum. Its surface cell is 6.665 by 6.719 Å at 99.6°, with an area of 44.16 Å², and its k-mesh is 3×3×1. The cut breaks 2 Li–Br bonds in each surface cell. A symmetry turns one side into the other, so the slab has no dipole. The 9 atoms nearest the middle are held.

The crystal itself is calculated first, in a cell with the same surface vectors and a 3×3×2 mesh, so that errors of the mesh cancel. VASP printed:

```
  FREE ENERGIE OF THE ION-ELECTRON SYSTEM (eV)
  ---------------------------------------------------
  free  energy   TOTEN  =      -275.1156862832 eV

  energy  without entropy=     -275.1156862832  energy(sigma->0) =     -275.11568628

 POSITION                                       TOTAL-FORCE (eV/Angst)
 -----------------------------------------------------------------------------------
      1.19312      2.64307      3.59229         0.002347      0.011209      0.018815
      3.30552      2.85872     11.14037        -0.002347     -0.011209     -0.018815
      2.32936     -0.64468      5.54703         0.005665     -0.011923      0.016357
      3.29032     -0.47854      9.18563        -0.005665      0.011923     -0.016357
     -0.02598      0.10997     12.18305         0.015285     -0.014231     -0.012508
      4.52463      5.39183      2.54960        -0.015285      0.014231      0.012508
      2.24444      0.40145     11.53708         0.100059      0.005094     -0.030828
     -1.04500      2.18556     12.35776        -0.067956      0.133688      0.002291
      2.25421      5.10034      3.19558        -0.100059     -0.005094      0.030828
      5.54364      3.31624      2.37490         0.067956     -0.133688     -0.002291
      2.22015      1.58563      1.37028        -0.002648     -0.059578      0.111442
      4.47513      6.49891      0.50231         0.002648      0.059578     -0.111442
      3.31246      1.82208      5.14875         0.001707     -0.004150     -0.011368
      3.34724      5.10274      6.95635         0.006817      0.017281     -0.002535
      1.15141      0.39905      7.77631        -0.006817     -0.017281      0.002535
      4.34192      1.97285      8.74378         0.012685     -0.005004      0.001531
      0.15672      3.52895      5.98887        -0.012685      0.005004     -0.001531
      0.02132      0.11945      4.18116         0.052760      0.070755      0.088919
      1.18618      3.67971      9.58391        -0.001707      0.004150      0.011368
     -1.06696     -1.24267     10.55150        -0.052760     -0.070755     -0.088919
      2.24932      2.75090      7.36633         0.000000      0.000000      0.000000
 -----------------------------------------------------------------------------------
    total drift:                                0.000890      0.000101     -0.000468
```

Its 21 atoms have −275.1157 eV, or −13.10075 eV each, and its largest force is 0.150 eV/Å. Those leftover forces are taken off the slab's, and the work that they do is added back to its energy, so that only the face moves the atoms.

The slab's point 1:

```
       N       E                     dE             d eps       ncg     rms          rms(c)
DAV:   1    -0.274225271430E+03   -0.27423E+03   -0.36329E+00  3270   0.247E+01    0.546E+00
DAV:   2    -0.274036369224E+03    0.18890E+00   -0.87937E-01  4050   0.254E+01    0.278E+00
DAV:   3    -0.274048436176E+03   -0.12067E-01   -0.13494E-01  3900   0.334E+00    0.263E+00
DAV:   4    -0.274048838494E+03   -0.40232E-03   -0.16610E-02  3840   0.316E+00    0.205E+00
DAV:   5    -0.274049860724E+03   -0.10222E-02   -0.32867E-02  3600   0.198E+00    0.649E-01
DAV:   6    -0.274049497322E+03    0.36340E-03   -0.67072E-03  3735   0.196E+00    0.286E-01
DAV:   7    -0.274049507477E+03   -0.10154E-04   -0.65513E-04  3750   0.389E-01    0.112E-01
DAV:   8    -0.274049405500E+03    0.10198E-03   -0.39275E-04  3480   0.210E-01    0.463E-02
DAV:   9    -0.274049546883E+03   -0.14138E-03   -0.14690E-04  3690   0.178E-01    0.193E-02
DAV:  10    -0.274049656542E+03   -0.10966E-03   -0.27323E-05  2070   0.473E-02    0.106E-02
DAV:  11    -0.274049894226E+03   -0.23768E-03   -0.69283E-05  2730   0.580E-02    0.827E-03
DAV:  12    -0.274050010217E+03   -0.11599E-03   -0.42948E-05  2205   0.535E-02    0.720E-03
DAV:  13    -0.274050129704E+03   -0.11949E-03   -0.20186E-05  2370   0.411E-02    0.512E-03
DAV:  14    -0.274050239028E+03   -0.10932E-03   -0.45783E-05  2595   0.399E-02    0.297E-03
DAV:  15    -0.274050268872E+03   -0.29843E-04   -0.80662E-06  1935   0.243E-02    0.271E-03
DAV:  16    -0.274050289826E+03   -0.20955E-04   -0.49664E-06  1755   0.305E-02    0.167E-03
DAV:  17    -0.274050302538E+03   -0.12712E-04   -0.55754E-06  1875   0.275E-02    0.137E-03
DAV:  18    -0.274050308529E+03   -0.59913E-05   -0.26640E-06  1620   0.294E-02 
   1 F= -.27405031E+03 E0= -.27405031E+03  d E =-.158910E-46  mag=    -0.0000

  FREE ENERGIE OF THE ION-ELECTRON SYSTEM (eV)
  ---------------------------------------------------
  free  energy   TOTEN  =      -274.0503085293 eV

  energy  without entropy=     -274.0503085293  energy(sigma->0) =     -274.05030853

 POSITION                                       TOTAL-FORCE (eV/Angst)
 -----------------------------------------------------------------------------------
      1.05032      2.67184     10.37050        -0.001411     -0.001183     -0.041403
      1.20833      5.98034     12.18472         0.014880     -0.015062     -0.061725
      2.16928      6.14648     15.82332        -0.014880      0.015062      0.061725
      3.44832      2.82995     17.63754         0.001411      0.001183      0.041403
      4.54507      5.38733      9.15366        -0.001963      0.022287     -0.082090
      6.61890      0.11446     18.85438         0.001963     -0.022287      0.082090
      4.51257      6.49079      7.15460         0.045255      0.024924     -0.067492
      5.56808      3.28318      8.95978         0.047791     -0.082316      0.005085
      2.26127      5.05446      9.80438        -0.092288     -0.024757      0.026544
      0.07499      0.11957     10.80113         0.026961      0.034466      0.060009
      3.31246      1.82208     11.78644        -0.002414      0.006450     -0.005242
      0.15672      3.52895     12.62657        -0.111910      0.052186      0.103987
      3.34724      5.10274     13.59404        -0.005321     -0.003500     -0.017663
      1.15141      0.39905     14.41400         0.005321      0.003500      0.017663
      4.34192      1.97285     15.38148         0.111910     -0.052186     -0.103987
      1.18618      3.67971     16.22160         0.002414     -0.006450      0.005242
      4.42366      5.38223     17.20691        -0.026961     -0.034466     -0.060009
      2.23738      0.44734     18.20367         0.092288      0.024757     -0.026544
      5.59588      2.21862     19.04827        -0.047791      0.082316     -0.005085
      5.53036      5.63603     20.85344        -0.045255     -0.024924      0.067492
      2.24932      2.75090     14.00402        -0.000000      0.000000     -0.000000
 -----------------------------------------------------------------------------------
    total drift:                                0.000685      0.000069     -0.000453
```

The slab's point 2, which is its lowest:

```
       N       E                     dE             d eps       ncg     rms          rms(c)
DAV:   1    -0.297996894402E+03   -0.29800E+03   -0.45383E+02  3945   0.661E+02    0.450E+01
DAV:   2    -0.298632633876E+03   -0.63574E+00   -0.22097E+02  4050   0.310E+02    0.300E+01
DAV:   3    -0.288983555752E+03    0.96491E+01   -0.16079E+01  3945   0.938E+01    0.220E+01
DAV:   4    -0.276557032870E+03    0.12427E+02   -0.35308E+01  4200   0.254E+02    0.120E+01
DAV:   5    -0.274966012524E+03    0.15910E+01   -0.14198E+01  4020   0.536E+01    0.405E+00
DAV:   6    -0.274555095691E+03    0.41092E+00   -0.18938E+00  4020   0.213E+01    0.288E+00
DAV:   7    -0.274473093714E+03    0.82002E-01   -0.67034E-01  3855   0.133E+01    0.190E+00
DAV:   8    -0.274355881458E+03    0.11721E+00   -0.69978E-02  3570   0.240E+00    0.129E+00
DAV:   9    -0.274230292278E+03    0.12559E+00   -0.66197E-02  3600   0.372E+00    0.706E-01
DAV:  10    -0.274123646736E+03    0.10665E+00   -0.95384E-02  3675   0.410E+00    0.399E-01
DAV:  11    -0.274098084883E+03    0.25562E-01   -0.68022E-02  3780   0.205E+00    0.343E-01
DAV:  12    -0.274070141391E+03    0.27943E-01   -0.17695E-02  3375   0.197E+00    0.237E-01
DAV:  13    -0.274054855359E+03    0.15286E-01   -0.38142E-02  3405   0.163E+00    0.212E-01
DAV:  14    -0.274054875439E+03   -0.20081E-04   -0.24022E-02  3615   0.102E+00    0.137E-01
DAV:  15    -0.274054892668E+03   -0.17229E-04   -0.28347E-03  3540   0.371E-01    0.103E-01
DAV:  16    -0.274055621594E+03   -0.72893E-03   -0.20947E-03  3000   0.255E-01    0.586E-02
DAV:  17    -0.274056432103E+03   -0.81051E-03   -0.10647E-03  3315   0.192E-01    0.379E-02
DAV:  18    -0.274056315638E+03    0.11646E-03   -0.82920E-04  2940   0.173E-01    0.371E-02
DAV:  19    -0.274056496151E+03   -0.18051E-03   -0.27041E-04  3390   0.160E-01    0.254E-02
DAV:  20    -0.274056347429E+03    0.14872E-03   -0.21584E-04  2685   0.968E-02    0.201E-02
DAV:  21    -0.274056006606E+03    0.34082E-03   -0.19249E-04  3150   0.649E-02    0.140E-02
DAV:  22    -0.274055661914E+03    0.34469E-03   -0.67562E-05  2865   0.605E-02    0.117E-02
DAV:  23    -0.274055817549E+03   -0.15564E-03   -0.21206E-05  2400   0.496E-02    0.130E-02
DAV:  24    -0.274055973361E+03   -0.15581E-03   -0.37641E-05  2415   0.735E-02    0.699E-03
DAV:  25    -0.274056360400E+03   -0.38704E-03   -0.53656E-05  2715   0.550E-02    0.713E-03
DAV:  26    -0.274056671842E+03   -0.31144E-03   -0.24943E-05  2430   0.419E-02    0.585E-03
DAV:  27    -0.274056937063E+03   -0.26522E-03   -0.24379E-05  1995   0.263E-02    0.280E-03
DAV:  28    -0.274057003785E+03   -0.66721E-04   -0.56462E-06  1995   0.277E-02    0.207E-03
DAV:  29    -0.274057041424E+03   -0.37639E-04   -0.19236E-06  1545   0.236E-02    0.135E-03
DAV:  30    -0.274057069307E+03   -0.27883E-04   -0.21592E-06  1800   0.239E-02    0.783E-04
DAV:  31    -0.274057080346E+03   -0.11039E-04   -0.15453E-06  1545   0.254E-02    0.756E-04
DAV:  32    -0.274057086648E+03   -0.63023E-05   -0.15086E-06  1770   0.220E-02    0.472E-04
DAV:  33    -0.274057087413E+03   -0.76422E-06   -0.13643E-06  1560   0.217E-02 
   1 F= -.27405709E+03 E0= -.27405709E+03  d E =-.642617E-14  mag=     0.0000

  FREE ENERGIE OF THE ION-ELECTRON SYSTEM (eV)
  ---------------------------------------------------
  free  energy   TOTEN  =      -274.0570874126 eV

  energy  without entropy=     -274.0570874126  energy(sigma->0) =     -274.05708741

 POSITION                                       TOTAL-FORCE (eV/Angst)
 -----------------------------------------------------------------------------------
      1.04089      2.65857     10.32967         0.010362      0.018338      0.038083
      1.20833      5.98034     12.18472         0.011998     -0.011268     -0.074619
      2.16928      6.14648     15.82332        -0.021803      0.034888      0.070688
      3.45777      2.84404     17.67804        -0.021752      0.010157     -0.033605
      4.55885      5.36877      9.10461        -0.004272      0.013701      0.024265
      6.60512      0.13264     18.90218         0.013472     -0.016298     -0.025437
      4.63290      6.45896      7.10669         0.007797      0.060672     -0.124789
      5.55900      3.25379      8.94714         0.066990     -0.143689     -0.002604
      2.27203      5.04578      9.75130        -0.095550     -0.006932      0.028507
      0.07078      0.08743     10.77504         0.052741      0.068285      0.087903
      3.31246      1.82208     11.78644        -0.011727     -0.007293     -0.021285
      0.15672      3.52895     12.62657        -0.082191      0.034275      0.052649
      3.34724      5.10274     13.59404        -0.004401     -0.001195     -0.023256
      1.15141      0.39905     14.41400         0.005230     -0.005189      0.023217
      4.34192      1.97285     15.38148         0.082364     -0.040421     -0.051100
      1.18618      3.67971     16.22160         0.014780     -0.000474      0.021801
      4.42959      5.41446     17.23025        -0.051249     -0.074026     -0.087904
      2.22841      0.45381     18.26071         0.096457      0.001367     -0.029615
      5.60702      2.24888     19.05796        -0.066426      0.136878      0.001600
      5.39914      5.66758     20.89969        -0.003837     -0.068310      0.125877
      2.24932      2.75090     14.00402         0.001017     -0.003465     -0.000376
 -----------------------------------------------------------------------------------
    total drift:                               -0.016616      0.072239     -0.001948

 magnetization (x)

# of ion       s       p       d       f       tot
--------------------------------------------------
    1       -0.000  -0.001  -0.000   0.000  -0.001
    2       -0.000  -0.000  -0.000   0.000  -0.001
    3        0.000   0.000   0.000   0.000   0.001
    4        0.000   0.001   0.000   0.000   0.001
    5       -0.020  -0.044  -3.900   0.000  -3.964
    6        0.020   0.045   3.900  -0.000   3.964
    7       -0.005  -0.227   0.000   0.000  -0.232
    8       -0.005  -0.146  -0.001   0.000  -0.151
    9       -0.005  -0.111  -0.001   0.000  -0.117
   10       -0.005  -0.118  -0.001   0.000  -0.124
   11       -0.000  -0.003  -0.000   0.000  -0.003
   12       -0.000  -0.004  -0.000   0.000  -0.004
   13        0.000   0.002   0.000   0.000   0.002
   14       -0.000  -0.002  -0.000   0.000  -0.002
   15        0.000   0.004   0.000   0.000   0.004
   16        0.000   0.003   0.000   0.000   0.003
   17        0.005   0.118   0.001   0.000   0.124
   18        0.005   0.111   0.001   0.000   0.117
   19        0.005   0.146   0.001   0.000   0.151
   20        0.005   0.227  -0.000   0.000   0.232
   21        0.000   0.000   0.000  -0.000   0.000
--------------------------------------------------
tot         -0.000   0.000   0.000   0.000  -0.000
```

The whole job in r²SCAN+rVV10+U, with the crystal's run, took 31 minutes on a machine with 60 CPU cores. For each point the relaxation's driver returned the following. Its force is the largest on a free atom, after the crystal's are taken off.

| Point | Energy (eV) | Work added back (eV) | Largest force (eV/Å) | Surface energy (J/m²) | Expected further fall (J/m²) | Electronic cycles |
| --- | --- | --- | --- | --- | --- | --- |
| 1 | −274.0503 | 0.0113 | 0.096 | 0.1953 | 0.0023 | 18 |
| 2 | −274.0571 | 0.0066 | 0.032 | 0.1933 | 0.0002 | 33 |

At the lowest point, γ = (E_slab + W − N e_crystal)/2A = (−274.0571 + (0.0066) − 21 × (−13.10075))/(2 × 44.16) = 0.01206 eV/Å², or 0.193 J/m². PET-OMat gave 0.191. The largest force on a held atom is 0.11 eV/Å. The relaxation ends here, since the forces on free atoms are under 0.04 eV/Å.

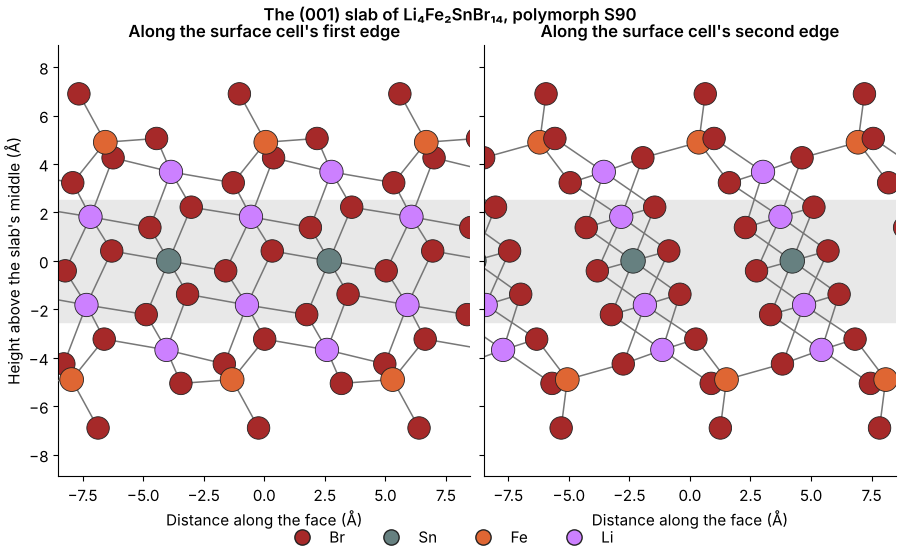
The (001) slab at its lowest point in DFT, seen edge on from two directions, with vacuum above and below. The grey band spans the atoms that were held where the crystal has them.

To test the thickness, the same cut is relaxed in PET-OMat with more repeats and a deeper skin of free atoms, in the cut's own symmetry. It returned:

| Atoms | Thickness (Å) | Energy (eV) | Crystal's energy per atom (eV) | γ (J/m²) |
| --- | --- | --- | --- | --- |
| 21 | 13.73 | −74.3045 | −3.588473 | 0.1911 |
| 42 | 26.59 | −149.6875 | −3.588473 | 0.1866 |
| 63 | 39.45 | −225.0552 | −3.588473 | 0.1848 |

To test the mesh, the first point is run again on 4×4×1, with the crystal on 4×4×2. The crystal's energy and then the slab's:

```
  FREE ENERGIE OF THE ION-ELECTRON SYSTEM (eV)
  ---------------------------------------------------
  free  energy   TOTEN  =      -275.1162730243 eV

  energy  without entropy=     -275.1162730243  energy(sigma->0) =     -275.11627302

  FREE ENERGIE OF THE ION-ELECTRON SYSTEM (eV)
  ---------------------------------------------------
  free  energy   TOTEN  =      -274.0508678892 eV

  energy  without entropy=     -274.0508678892  energy(sigma->0) =     -274.05086789
```

With 0.0115 eV of work added back, they give 0.1954 J/m² against 0.1953, a change of +0.0001.

Once relaxed it has Br outermost. The atom that moved most is Li 4, by 0.18 Å. The atoms are numbered in the order of VASP's output. In the table x and y lie in the face and z is the height above the slab's middle, all in Å. The move is from the atom's place in the crystal, and a positive outward move is away from the middle. Neighbours are counted out to the bonds' cutoffs.

| Atom | x | y | z | Move | Outward | Neighbours in the crystal, as cut and relaxed |
| --- | --- | --- | --- | --- | --- | --- |
| Li 1 | 1.041 | 2.659 | −3.674 | 0.183 | −0.100 | 6, 5, 5 |
| Li 2 | 1.208 | 5.980 | −1.819 | held |  | 6, 6, 6 |
| Li 3 | 2.169 | 6.146 | 1.819 | held |  | 6, 6, 6 |
| Li 4 | 3.458 | 2.844 | 3.674 | 0.183 | −0.100 | 6, 5, 5 |
| Fe 5 | 4.559 | 5.369 | −4.899 | 0.092 | +0.083 | 4, 4, 4 |
| Fe 6 | 6.605 | 0.133 | 4.898 | 0.091 | +0.081 | 4, 4, 4 |
| Br 7 | 4.633 | 6.459 | −6.897 | 0.166 | +0.033 | 2, 1, 1 |
| Br 8 | 5.559 | 3.254 | −5.057 | 0.092 | +0.065 | 2, 2, 2 |
| Br 9 | 2.272 | 5.046 | −4.253 | 0.100 | +0.082 | 3, 3, 3 |
| Br 10 | 0.071 | 0.087 | −3.229 | 0.073 | +0.044 | 3, 3, 3 |
| Br 11 | 3.312 | 1.822 | −2.218 | held |  | 3, 3, 3 |
| Br 12 | 0.157 | 3.529 | −1.377 | held |  | 3, 3, 3 |
| Br 13 | 3.347 | 5.103 | −0.410 | held |  | 3, 3, 3 |
| Br 14 | 1.151 | 0.399 | 0.410 | held |  | 3, 3, 3 |
| Br 15 | 4.342 | 1.973 | 1.377 | held |  | 3, 3, 3 |
| Br 16 | 1.186 | 3.680 | 2.218 | held |  | 3, 3, 3 |
| Br 17 | 4.430 | 5.414 | 3.226 | 0.071 | +0.041 | 3, 3, 3 |
| Br 18 | 2.228 | 0.454 | 4.257 | 0.102 | +0.086 | 3, 3, 3 |
| Br 19 | 5.607 | 2.249 | 5.054 | 0.090 | +0.063 | 2, 2, 2 |
| Br 20 | 5.399 | 5.668 | 6.896 | 0.176 | +0.032 | 2, 1, 1 |
| Sn 21 | 2.249 | 2.751 | 0.000 | held |  | 6, 6, 6 |

These are the cut slab's bonds that have an atom within 2 Å of the outermost ones, with the same pairs of atoms after relaxing.

| Bond | Count | Mean and range as cut (Å) | Relaxed (Å) |
| --- | --- | --- | --- |
| Fe–Br | 8 | 2.347 (2.32 to 2.38) | 2.353 (2.28 to 2.40) |
| Li–Br | 2 | 2.701 (2.70) | 2.622 (2.62) |

The surface stress f is the face's pull on the crystal along it. VASP printed these stresses for the slab's lowest point and then for the crystal, where a negative one is tension. x and y are those of the coordinates above, in which the surface cell's edges are (6.665, 0.000) and (−1.121, 6.625) Å.

```
  Direction    XX          YY          ZZ          XY          YZ          ZX
  in kB       -2.1279593     -1.8320815     -0.2234760     -0.9331371     -0.0988385     -0.0695588

  Direction    XX          YY          ZZ          XY          YZ          ZX
  in kB       -0.2917653      0.3234785      0.0367521     -0.1362406      0.0737750      0.0589176
```

With the slab's cell of 1236.8 Å³, and the 567.9 Å³ that its atoms fill in the crystal, f = −0.01 (σ_slab V_slab − σ_crystal V_crystal)/2A in N/m. So f_xx = −0.01 × (−2.128 × 1236.8 − (−0.292) × 567.9)/(2 × 44.16) = 0.28 N/m, and likewise f_yy = 0.28 and f_xy = 0.12. Its principal values are 0.16 and 0.40 N/m. A positive value means that the face would shrink, and each is the mean of the slab's two sides.

At point 1, one step from the lowest, the slab's stress was:

```
  Direction    XX          YY          ZZ          XY          YZ          ZX
  in kB       -1.7520056     -1.7654763      0.3416556     -0.5571709      0.1555340     -0.3538572
```

That step changes a principal value by at most 0.08 N/m.

At the starting geometry the slab's stress and the crystal's on the finer mesh were:

```
  Direction    XX          YY          ZZ          XY          YZ          ZX
  in kB       -1.7745819     -1.7919129      0.3150815     -0.5567058      0.1567013     -0.3535130

  Direction    XX          YY          ZZ          XY          YZ          ZX
  in kB       -0.3275587      0.2781809     -0.0041703     -0.1339051      0.0705758      0.0594511
```

There f_xx, f_yy and f_xy are 0.23, 0.27 and 0.07 N/m on the usual mesh, and 0.23, 0.27 and 0.07 on the finer. The largest change of a principal value is 0.00 N/m.

The error bar of this face's principal stresses, in N/m, is 0.081 for the last step and 0.001 for the mesh, which combine as √(0.081² + 0.001²) = 0.081. It leaves out the thickness and the held atoms.

By Tersoff and Hamann's rule, an STM's current follows the density of the states between the Fermi level and the bias, at the tip. The tip is set to follow the density that those states have on average 2.5 Å above the outermost atom. From VASP's partial densities the program returned:

| States | Window on the slab's zero (eV) | Levels in it | Density followed (e/Å³) | Lowest and highest tip (Å) | Corrugation (Å) |
| --- | --- | --- | --- | --- | --- |
| filled | −4.70 to −4.19 | 58 | 8.75e−05 | 0.65 and 3.09 | at least 2.44 |
| empty | −2.07 to −1.56 | 60 | 4.58e−05 | 0.65 and 3.16 | at least 2.51 |

The tip is kept between 0.5 and 5 Å. An image that rests on few levels depends on the k-mesh. A crystal with a gap would have to be doped, or be a thin film on a conductor, to be imaged.

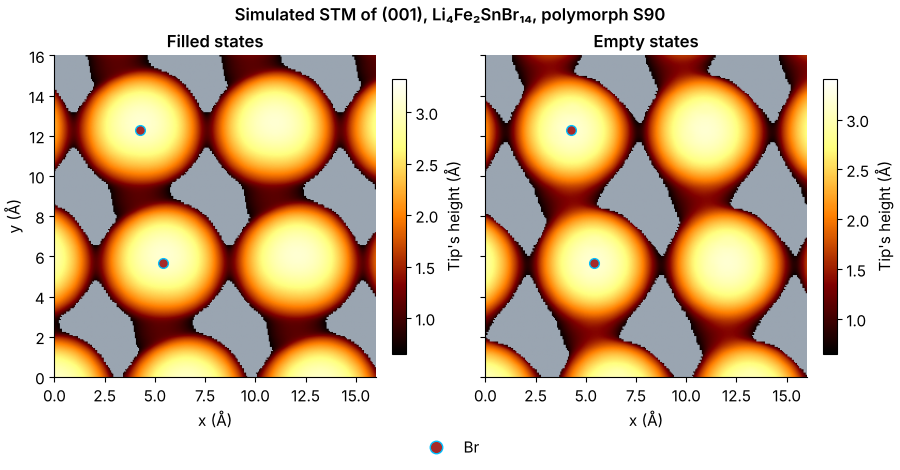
The (001) slab's upper side in a simulated constant-current STM, from its filled and empty states within 0.5 eV of the gap. Heights are from the outermost atom, and the atoms within 1.2 Å of that are marked in the left half. In the grey areas the tip came within 1.5 Å of an atom, or within 0.15 Å of its lowest allowed height, before it reached that current, and gaps of under about 1 Å between such areas are grey too.

### What the slabs give

| Face | DFT (J/m²) | PET-OMat (J/m²) | Ratio | 2γ in DFT (meV/Å²) |
| --- | --- | --- | --- | --- |
| (101) | 0.174 | 0.169 | 1.03 | 21.7 |
| (010) | 0.189 | 0.190 | 1.00 | 23.6 |
| (1 0 −2) | 0.192 | 0.184 | 1.04 | 24.0 |
| (001) | 0.193 | 0.191 | 1.01 | 24.1 |

The errors of (101) in J/m² are 0.001 for further relaxation, 0.002 for the thickness and 0.000 for the mesh, which combine as √(0.001² + 0.002² + 0.000²) = 0.002 (rounded up to 0.01). The errors of (010) in J/m² are 0.000 for further relaxation, 0.001 for the thickness and 0.000 for the mesh, which combine as √(0.000² + 0.001² + 0.000²) = 0.001 (rounded up to 0.01). The errors of (1 0 −2) in J/m² are 0.001 for further relaxation, 0.002 for the thickness and 0.000 for the mesh, which combine as √(0.001² + 0.002² + 0.000²) = 0.002 (rounded up to 0.01). The errors of (001) in J/m² are 0.000 for further relaxation, 0.006 for the thickness and 0.000 for the mesh, which combine as √(0.000² + 0.006² + 0.000²) = 0.006. The mesh's was found on (001), and is taken for every face. The error bars cover further relaxation, the thickness and the mesh. They don't cover any difference between the slab's and the crystal's filling of the orbitals or the functional's own error.

The least work that parts the crystal along (101) is that of making two faces, 2γ = 0.348 J/m². A real crack takes more.

### Result

Of the 4 faces calculated in r²SCAN+rVV10+U, the lowest is (101) at 0.17 ± 0.01 J/m², with Br outermost. Its cut breaks 8 Li–Br bonds in each surface cell. Making two such faces takes 2γ = 0.35 J/m², or 22 meV/Å². Next come (010) at 0.19 ± 0.01, (1 0 −2) at 0.19 ± 0.01 and (001) at 0.19 ± 0.01 J/m². PET-OMat gives 0.17, 0.19, 0.18 and 0.19 for these. The error bars cover further relaxation, the thickness and the mesh. They don't cover any difference between the slab's and the crystal's filling of the orbitals or the functional's own error. In PET-OMat the 14 faces run from 0.17 to 0.40 J/m².

By PET-OMat's energies the equilibrium crystal has the most area on (101) (21% of its area), (010) (17%) and (1 0 −2) (14%), with a mean of 0.19 J/m².

### Limits

The faces are clean, in vacuum and at 0 K, and have the crystal's own composition. A rearrangement that one shake missed, a reconstruction in a larger cell, another termination or adsorbed molecules could lower them. In PET-OMat an atom moves over 2 Å on (0 1 −2), (−3 2 2), (0 1 −1) and (1 −3 4), which may be a reaction. DFT didn't check that, and the ranking depends on it.

Further known sources of error: forms, sites, paths or phases that the search missed.

## Band edges against the vacuum of Li₄Fe₂SnBr₁₄, polymorph S90

### Set-up

The slabs are cut from polymorph S90, as DFT relaxed it. Some spins start up and the others down, as in the lowest order that fits the crystal's cell. No other order or filling of the orbitals was tried in the slabs. U is 2.2 eV on Fe, as calculated for this crystal. The crystal's cell and atoms were relaxed without U, and are kept. The slabs are those of the surface energies, with the same indices.

A crystal's levels have no zero of their own, so a slab ties them to the vacuum. A thin slab's own levels are moved by its faces and by confinement, so the crystal's edges are carried into it instead, by the potential at the cores of the atoms in its middle. The ionisation energy runs from the valence top to the vacuum, and the electron affinity from the conduction bottom. Both depend on the face, through its dipole.

### The crystal

In r²SCAN+rVV10+U on a 4×4×2 mesh, VASP printed the potential at each atom's core, and the levels at the k-points of the two edges:

```
 average (electrostatic) potential at core
       1 -44.7724       2 -44.7724       3 -44.6870       4 -44.6870       5 -97.5676
       6 -97.5676       7 -68.9953       8 -68.8662       9 -68.9953      10 -68.8662
      11 -68.8225      12 -68.8225      13 -69.0839      14 -69.0641      15 -69.0641
      16 -69.0801      17 -69.0801      18 -69.0244      19 -69.0839      20 -69.0244
      21 -86.1593

 spin component 1
 k-point     1 :       0.0000    0.0000    0.0000
  band No.  band energies     occupation 
     76      -0.4252      1.00000
     77      -0.3765      1.00000
     78      -0.2683      1.00000
     79       1.9717      0.00000
     80       2.0528      0.00000
     81       2.1121      0.00000

 spin component 1
 k-point     3 :       0.5000   -0.0000   -0.0000
  band No.  band energies     occupation 
     76      -0.5352      1.00000
     77      -0.5032      1.00000
     78      -0.3856      1.00000
     79       1.9258      0.00000
     80       2.0239      0.00000
     81       2.0744      0.00000
```

The highest filled level is −0.268 eV and the lowest empty one 1.926, on the crystal's own zero. The gap on this mesh is 2.194 eV.

### The (101) face

The slab has 63 atoms in 3 repeats of the crystal, and as cut is 15.5 Å thick. No thicker one was run in DFT.

This is VASP's electrostatic energy of an electron, averaged over planes, on the slab's own zero. Each pair is a height above the slab's middle in Å and the energy in eV.

```
−14.37 3.810; −13.87 3.810; −13.37 3.810; −12.87 3.810; −12.37 3.810; −11.87 3.810; −11.37 3.810; −10.87 3.810; −10.37 3.808; −9.87 3.802; −9.37 3.769; −8.87 3.593; −8.37 2.660; −7.87 0.023; −7.37 −1.513; −6.87 −2.148; −6.37 −3.618; −5.87 −4.920; −5.37 −4.737; −4.87 −4.277; −4.37 −3.805; −3.87 −2.949; −3.37 −2.481; −2.87 −2.193; −2.37 −2.266; −1.87 −2.705; −1.37 −2.888; −0.87 −3.742; −0.37 −4.651; 0.13 −4.782; 0.63 −4.233; 1.13 −3.226; 1.63 −2.776; 2.13 −2.384; 2.63 −2.346; 3.13 −2.177; 3.63 −2.830; 4.13 −3.411; 4.63 −4.131; 5.13 −4.507; 5.63 −4.922; 6.13 −4.502; 6.63 −2.483; 7.13 −1.962; 7.63 −0.775; 8.13 1.474; 8.63 3.355; 9.13 3.722; 9.63 3.794; 10.13 3.807; 10.63 3.810; 11.13 3.810; 11.63 3.810; 12.13 3.810; 12.63 3.810; 13.13 3.810; 13.63 3.810; 14.13 3.810
```

The vacuum level, read 1.5 Å from the cell's edge, is 3.810 eV. It changes by 0.000 eV over the next 0.7 Å inward.

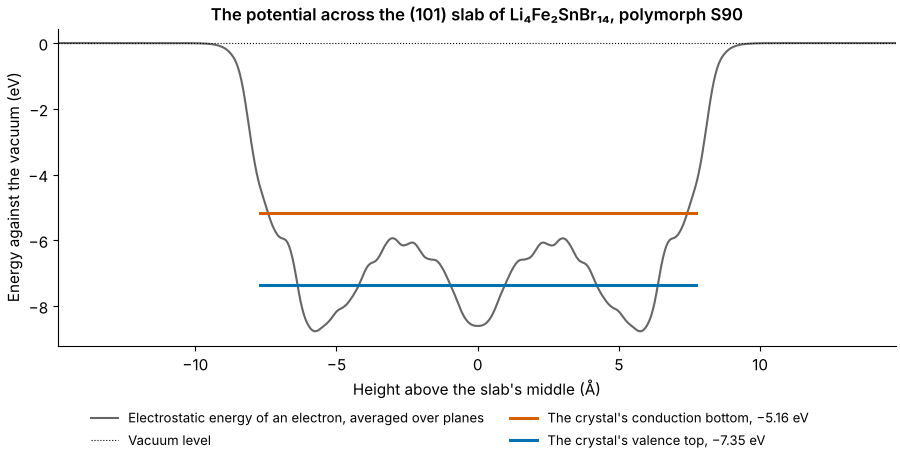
The potential across the (101) slab in r²SCAN+rVV10+U, with the crystal's band edges placed on it.

VASP printed the potential at each atom's core, and the levels at the k-points of the slab's highest filled one and its lowest empty one:

```
 average (electrostatic) potential at core
       1 -47.8575       2 -47.6984       3 -47.7912       4 -48.2452       5 -47.9350
       6 -48.0098       7 -48.0099       8 -47.9328       9 -48.2461      10 -47.7916
      11 -47.6957      12 -47.8594      13-100.8549      14-101.0487      15-100.8526
      16-100.8527      17-101.0486      18-100.8547      19 -71.8644      20 -72.0169
      21 -72.1956      22 -72.3572      23 -72.1218      24 -71.9087      25 -72.1082
      26 -72.3747      27 -72.1089      28 -72.1411      29 -72.3117      30 -72.5911
      31 -72.4372      32 -72.0794      33 -72.3875      34 -72.3176      35 -72.1328
      36 -72.2459      37 -72.3328      38 -72.3441      39 -72.1630      40 -72.1630
      41 -72.3437      42 -72.3327      43 -72.2458      44 -72.1329      45 -72.3174
      46 -72.3875      47 -72.0800      48 -72.4374      49 -72.5919      50 -72.3120
      51 -72.1411      52 -72.1088      53 -72.3740      54 -72.1084      55 -71.9086
      56 -72.1215      57 -72.3559      58 -72.1952      59 -72.0175      60 -71.8647
      61 -89.1511      62 -89.4418      63 -89.1510

 spin component 1
 k-point     1 :       0.0000    0.0000    0.0000
  band No.  band energies     occupation 
    232      -3.6235      1.00000
    233      -3.5717      1.00000
    234      -3.5270      1.00000
    235      -1.4962      0.00000
    236      -1.4481      0.00000
    237      -1.3822      0.00000

 spin component 2
 k-point     2 :       0.3333    0.0000    0.0000
  band No.  band energies     occupation 
    232      -3.6379      1.00000
    233      -3.5758      1.00000
    234      -3.5646      1.00000
    235      -1.4971      0.00000
    236      -1.4867      0.00000
    237      -1.4070      0.00000
```

The potential at each atom's core, in eV, is compared with that at the same site of the crystal. The atoms marked as inner give the shift between the two zeros, and the others show how far the face's influence reaches.

| Atom | Height (Å) | In the slab | In the crystal | Shift | Inner |
| --- | --- | --- | --- | --- | --- |
| Br 19 | −7.66 | −71.864 | −69.080 | −2.784 |  |
| Br 20 | −7.51 | −72.017 | −68.995 | −3.022 |  |
| Br 21 | −7.37 | −72.196 | −68.823 | −3.373 |  |
| Br 22 | −6.69 | −72.357 | −69.024 | −3.333 |  |
| Li 2 | −6.57 | −47.698 | −44.687 | −3.011 |  |
| Br 23 | −6.32 | −72.122 | −69.064 | −3.058 |  |
| Fe 13 | −6.11 | −100.855 | −97.568 | −3.287 |  |
| Br 24 | −5.89 | −71.909 | −69.084 | −2.825 |  |
| Li 1 | −5.87 | −47.858 | −44.772 | −3.085 |  |
| Br 25 | −5.63 | −72.108 | −68.866 | −3.242 |  |
| Sn 61 | −5.38 | −89.151 | −86.159 | −2.992 |  |
| Br 26 | −5.18 | −72.375 | −68.866 | −3.508 |  |
| Br 27 | −4.72 | −72.109 | −69.084 | −3.025 |  |
| Fe 14 | −4.71 | −101.049 | −97.568 | −3.481 |  |
| Br 28 | −4.30 | −72.141 | −69.064 | −3.077 |  |
| Br 29 | −4.05 | −72.312 | −69.024 | −3.287 |  |
| Li 3 | −3.93 | −47.791 | −44.687 | −3.104 |  |
| Br 30 | −3.71 | −72.591 | −68.823 | −3.769 |  |
| Br 31 | −3.17 | −72.437 | −68.995 | −3.442 |  |
| Li 4 | −3.15 | −48.245 | −44.772 | −3.473 |  |
| Br 32 | −2.97 | −72.079 | −69.080 | −2.999 |  |
| Br 33 | −2.37 | −72.388 | −69.080 | −3.307 | yes |
| Li 5 | −2.30 | −47.935 | −44.772 | −3.163 | yes |
| Br 34 | −2.10 | −72.318 | −68.995 | −3.322 | yes |
| Br 35 | −1.69 | −72.133 | −68.823 | −3.310 | yes |
| Li 6 | −1.45 | −48.010 | −44.687 | −3.323 | yes |
| Br 36 | −1.36 | −72.246 | −69.024 | −3.222 | yes |
| Br 37 | −0.96 | −72.333 | −69.064 | −3.269 | yes |
| Fe 15 | −0.61 | −100.853 | −97.568 | −3.285 | yes |
| Br 38 | −0.56 | −72.344 | −69.084 | −3.260 | yes |
| Br 39 | −0.18 | −72.163 | −68.866 | −3.297 | yes |
| Sn 62 | 0.00 | −89.442 | −86.159 | −3.282 | yes |
| Br 40 | 0.18 | −72.163 | −68.866 | −3.297 | yes |
| Br 41 | 0.56 | −72.344 | −69.084 | −3.260 | yes |
| Fe 16 | 0.61 | −100.853 | −97.568 | −3.285 | yes |
| Br 42 | 0.96 | −72.333 | −69.064 | −3.269 | yes |
| Br 43 | 1.36 | −72.246 | −69.024 | −3.221 | yes |
| Li 7 | 1.45 | −48.010 | −44.687 | −3.323 | yes |
| Br 44 | 1.69 | −72.133 | −68.823 | −3.310 | yes |
| Br 45 | 2.10 | −72.317 | −68.995 | −3.322 | yes |
| Li 8 | 2.30 | −47.933 | −44.772 | −3.160 | yes |
| Br 46 | 2.37 | −72.388 | −69.080 | −3.307 | yes |
| Br 47 | 2.97 | −72.080 | −69.080 | −3.000 |  |
| Li 9 | 3.15 | −48.246 | −44.772 | −3.474 |  |
| Br 48 | 3.17 | −72.437 | −68.995 | −3.442 |  |
| Br 49 | 3.71 | −72.592 | −68.823 | −3.769 |  |
| Li 10 | 3.93 | −47.792 | −44.687 | −3.105 |  |
| Br 50 | 4.06 | −72.312 | −69.024 | −3.288 |  |
| Br 51 | 4.30 | −72.141 | −69.064 | −3.077 |  |
| Fe 17 | 4.71 | −101.049 | −97.568 | −3.481 |  |
| Br 52 | 4.72 | −72.109 | −69.084 | −3.025 |  |
| Br 53 | 5.18 | −72.374 | −68.866 | −3.508 |  |
| Sn 63 | 5.38 | −89.151 | −86.159 | −2.992 |  |
| Br 54 | 5.63 | −72.108 | −68.866 | −3.242 |  |
| Li 12 | 5.87 | −47.859 | −44.772 | −3.087 |  |
| Br 55 | 5.89 | −71.909 | −69.084 | −2.825 |  |
| Fe 18 | 6.11 | −100.855 | −97.568 | −3.287 |  |
| Br 56 | 6.32 | −72.121 | −69.064 | −3.057 |  |
| Li 11 | 6.57 | −47.696 | −44.687 | −3.009 |  |
| Br 57 | 6.69 | −72.356 | −69.024 | −3.332 |  |
| Br 58 | 7.37 | −72.195 | −68.823 | −3.373 |  |
| Br 59 | 7.51 | −72.017 | −68.995 | −3.022 |  |
| Br 60 | 7.66 | −71.865 | −69.080 | −2.785 |  |

The 21 inner atoms' mean shift is −3.276 eV, with a scatter of 0.047.

So the crystal's valence top lies at −0.268 + (−3.276) = −3.544 eV on the slab's zero. The ionisation energy is 3.810 − (−3.544) = 7.354 eV. The electron affinity is that less the gap, 7.354 − 2.194 = 5.160 eV.

At each point of the relaxation the driver returned the mean vacuum level and the held cores' mean potential, in eV.

| Point | Vacuum | Cores | Difference |
| --- | --- | --- | --- |
| 1 | 3.830 | −71.223 | 75.053 |
| 2 | 3.810 | −71.185 | 74.995 |

For both energies the error in eV is 0.047 for the inner cores' scatter, 0.058 for the last step of the relaxation and 0.001 for the mesh, which combine as √(0.047² + 0.058² + 0.001²) = 0.075, with the mesh's taken from (001). The slab's highest filled level lies 0.02 eV above the crystal's valence top. Within the atoms' spheres it is 97% Br p and 2% Fe d, with 63% on the 38% of the atoms that lie within 2.5 Å of the outermost. The slab's lowest empty level lies 0.15 eV below the crystal's conduction bottom. Within the atoms' spheres it is 88% Fe d and 10% Br p, with 7% on the 38% of the atoms that lie within 2.5 Å of the outermost.

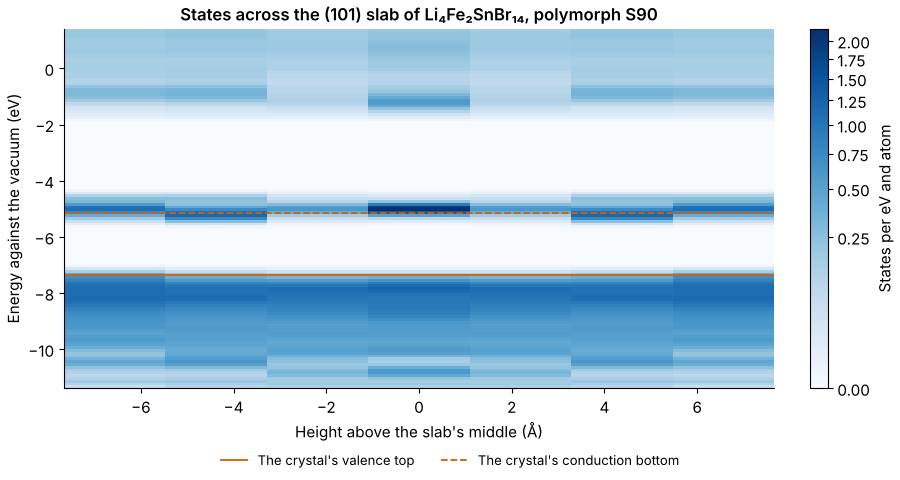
The density of states in slices across the (101) slab in r²SCAN+rVV10+U, counting only what lies within the atoms' spheres, with each atom shared between its two nearest slices. It comes from a 3×1×1 mesh with each level broadened by a Gaussian of 0.1 eV, so edges are blurred and a wide band can show false dips. The colour scale is stretched at its low end, so that faint states show.

These are the states per eV and atom near the edges, by slices of height in Å, for the upper half of the slab. Energies are in eV from the crystal's valence top.

| Energy | −1.1 to 1.1 | 1.1 to 3.3 | 3.3 to 5.5 | 5.5 to 7.7 |
| --- | --- | --- | --- | --- |
| −2.38 | 0.463 | 0.439 | 0.498 | 0.547 |
| −2.18 | 0.528 | 0.533 | 0.527 | 0.543 |
| −1.98 | 0.549 | 0.544 | 0.561 | 0.540 |
| −1.78 | 0.572 | 0.535 | 0.561 | 0.610 |
| −1.58 | 0.691 | 0.621 | 0.593 | 0.652 |
| −1.38 | 0.885 | 0.742 | 0.674 | 0.727 |
| −1.18 | 0.958 | 0.843 | 0.773 | 0.863 |
| −0.98 | 0.977 | 0.932 | 0.968 | 1.071 |
| −0.78 | 0.984 | 1.017 | 1.124 | 1.166 |
| −0.58 | 1.156 | 1.083 | 1.046 | 1.100 |
| −0.38 | 1.156 | 0.979 | 0.983 | 1.082 |
| −0.18 | 0.647 | 0.547 | 0.591 | 0.857 |
| 0.02 | 0.151 | 0.139 | 0.218 | 0.458 |
| 0.22 | 0.005 | 0.005 | 0.010 | 0.023 |
| 0.42 | 0.000 | 0.000 | 0.000 | 0.000 |
| 0.62 | 0.000 | 0.000 | 0.000 | 0.000 |
| 0.82 | 0.000 | 0.000 | 0.000 | 0.000 |
| 1.02 | 0.000 | 0.000 | 0.000 | 0.000 |
| 1.22 | 0.000 | 0.000 | 0.000 | 0.000 |
| 1.42 | 0.000 | 0.000 | 0.000 | 0.000 |
| 1.62 | 0.000 | 0.000 | 0.000 | 0.000 |
| 1.82 | 0.001 | 0.001 | 0.036 | 0.007 |
| 2.02 | 0.091 | 0.054 | 0.780 | 0.177 |
| 2.22 | 1.395 | 0.407 | 1.094 | 0.759 |
| 2.42 | 1.923 | 0.537 | 0.440 | 1.021 |
| 2.62 | 0.233 | 0.101 | 0.235 | 0.302 |
| 2.82 | 0.017 | 0.028 | 0.129 | 0.121 |
| 3.02 | 0.000 | 0.000 | 0.002 | 0.001 |
| 3.22 | 0.000 | 0.000 | 0.000 | 0.000 |
| 3.42 | 0.000 | 0.000 | 0.000 | 0.000 |
| 3.62 | 0.000 | 0.000 | 0.000 | 0.000 |
| 3.82 | 0.000 | 0.000 | 0.000 | 0.000 |
| 4.02 | 0.000 | 0.000 | 0.000 | 0.000 |
| 4.22 | 0.000 | 0.000 | 0.000 | 0.000 |
| 4.42 | 0.000 | 0.000 | 0.000 | 0.000 |
| 4.62 | 0.000 | 0.000 | 0.000 | 0.000 |

### The (010) face

The slab has 63 atoms in 3 repeats of the crystal, and as cut is 19.6 Å thick. No thicker one was run in DFT.

This is VASP's electrostatic energy of an electron, averaged over planes, on the slab's own zero. Each pair is a height above the slab's middle in Å and the energy in eV.

```
−16.42 3.907; −15.92 3.908; −15.42 3.908; −14.92 3.908; −14.42 3.908; −13.92 3.908; −13.42 3.908; −12.92 3.908; −12.42 3.906; −11.92 3.900; −11.42 3.867; −10.92 3.697; −10.42 2.807; −9.92 1.612; −9.42 −0.215; −8.92 −1.567; −8.42 −3.412; −7.92 −2.685; −7.42 −2.959; −6.92 −3.388; −6.42 −4.400; −5.92 −2.865; −5.42 −2.855; −4.92 −3.334; −4.42 −2.967; −3.92 −2.128; −3.42 −1.746; −2.92 −2.063; −2.42 −1.939; −1.92 −3.464; −1.42 −3.042; −0.92 −3.320; −0.42 −3.159; 0.08 −4.116; 0.58 −3.028; 1.08 −3.230; 1.58 −3.397; 2.08 −2.870; 2.58 −2.120; 3.08 −1.738; 3.58 −2.074; 4.08 −1.992; 4.58 −3.505; 5.08 −2.941; 5.58 −2.933; 6.08 −3.122; 6.58 −4.466; 7.08 −3.094; 7.58 −2.758; 8.08 −3.032; 8.58 −2.970; 9.08 −1.216; 9.58 0.473; 10.08 1.923; 10.58 3.227; 11.08 3.779; 11.58 3.883; 12.08 3.903; 12.58 3.907; 13.08 3.908; 13.58 3.908; 14.08 3.908; 14.58 3.908; 15.08 3.908; 15.58 3.908; 16.08 3.908; 16.58 3.907
```

The vacuum level, read 1.5 Å from the cell's edge, is 3.908 eV. It changes by 0.000 eV over the next 0.7 Å inward.

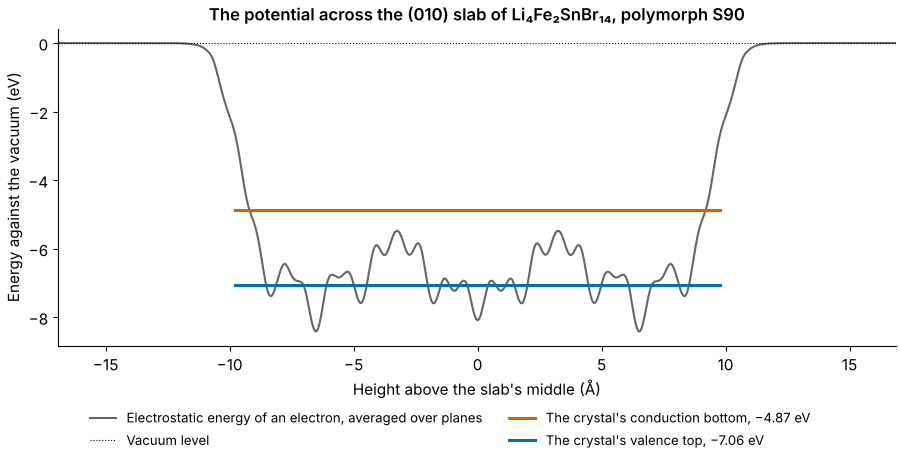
The potential across the (010) slab in r²SCAN+rVV10+U, with the crystal's band edges placed on it.

VASP printed the potential at each atom's core, and the levels at the k-points of the slab's highest filled one and its lowest empty one:

```
 average (electrostatic) potential at core
       1 -47.7508       2 -47.6918       3 -47.7305       4 -47.5734       5 -47.5356
       6 -47.6642       7 -47.6643       8 -47.5355       9 -47.5734      10 -47.7273
      11 -47.6916      12 -47.7517      13-100.5689      14-100.4855      15-100.4633
      16-100.4635      17-100.4853      18-100.5684      19 -71.8488      20 -71.7401
      21 -71.6842      22 -71.9437      23 -71.6509      24 -71.9275      25 -71.7666
      26 -71.8012      27 -71.8882      28 -71.8346      29 -71.9501      30 -71.8100
      31 -71.7425      32 -71.9278      33 -71.9286      34 -71.7238      35 -71.9248
      36 -71.8846      37 -71.9549      38 -71.9475      39 -71.7608      40 -71.7607
      41 -71.9473      42 -71.9547      43 -71.8843      44 -71.9253      45 -71.7239
      46 -71.9282      47 -71.9279      48 -71.7422      49 -71.8113      50 -71.9497
      51 -71.8356      52 -71.8883      53 -71.8015      54 -71.7662      55 -71.9280
      56 -71.6510      57 -71.9440      58 -71.6839      59 -71.7392      60 -71.8487
      61 -88.9142      62 -89.0282      63 -88.9145

 spin component 1
 k-point     1 :       0.0000    0.0000    0.0000
  band No.  band energies     occupation 
    232      -3.2500      1.00000
    233      -3.2103      1.00000
    234      -3.1810      1.00000
    235      -0.9731      0.00000
    236      -0.9319      0.00000
    237      -0.9235      0.00000

 spin component 1
 k-point     4 :       0.3333    0.5000    0.0000
  band No.  band energies     occupation 
    232      -3.3366      1.00000
    233      -3.2809      1.00000
    234      -3.2675      1.00000
    235      -0.9961      0.00000
    236      -0.9573      0.00000
    237      -0.9511      0.00000
```

The potential at each atom's core, in eV, is compared with that at the same site of the crystal. The atoms marked as inner give the shift between the two zeros, and the others show how far the face's influence reaches.

| Atom | Height (Å) | In the slab | In the crystal | Shift | Inner |
| --- | --- | --- | --- | --- | --- |
| Br 19 | −9.82 | −71.849 | −69.024 | −2.824 |  |
| Br 20 | −8.96 | −71.740 | −68.823 | −2.918 |  |
| Li 1 | −8.90 | −47.751 | −44.687 | −3.064 |  |
| Br 21 | −8.75 | −71.684 | −69.064 | −2.620 |  |
| Fe 13 | −8.24 | −100.569 | −97.568 | −3.001 |  |
| Br 22 | −8.03 | −71.944 | −68.995 | −2.948 |  |
| Br 23 | −7.84 | −71.651 | −69.084 | −2.567 |  |
| Li 2 | −7.20 | −47.692 | −44.772 | −2.919 |  |
| Br 25 | −6.93 | −71.767 | −68.866 | −2.900 |  |
| Br 24 | −6.91 | −71.927 | −69.080 | −2.847 |  |
| Sn 61 | −6.55 | −88.914 | −86.159 | −2.755 |  |
| Br 26 | −6.12 | −71.801 | −68.866 | −2.935 |  |
| Br 27 | −6.06 | −71.888 | −69.080 | −2.808 |  |
| Li 3 | −5.58 | −47.730 | −44.772 | −2.958 |  |
| Br 28 | −5.17 | −71.835 | −69.084 | −2.751 |  |
| Br 29 | −4.95 | −71.950 | −68.995 | −2.955 |  |
| Fe 14 | −4.86 | −100.486 | −97.568 | −2.918 |  |
| Br 30 | −4.27 | −71.810 | −69.064 | −2.746 |  |
| Br 31 | −4.17 | −71.743 | −68.823 | −2.920 | yes |
| Li 4 | −3.69 | −47.573 | −44.687 | −2.886 | yes |
| Br 32 | −3.29 | −71.928 | −69.024 | −2.903 | yes |
| Br 33 | −3.21 | −71.929 | −69.024 | −2.904 | yes |
| Li 5 | −2.81 | −47.536 | −44.687 | −2.849 | yes |
| Br 34 | −2.32 | −71.724 | −68.823 | −2.901 | yes |
| Br 35 | −2.23 | −71.925 | −69.064 | −2.861 | yes |
| Fe 15 | −1.64 | −100.463 | −97.568 | −2.896 | yes |
| Br 36 | −1.48 | −71.885 | −68.995 | −2.889 | yes |
| Br 37 | −1.35 | −71.955 | −69.084 | −2.871 | yes |
| Li 6 | −0.85 | −47.664 | −44.772 | −2.892 | yes |
| Br 38 | −0.49 | −71.948 | −69.080 | −2.867 | yes |
| Br 39 | −0.43 | −71.761 | −68.866 | −2.895 | yes |
| Sn 62 | 0.00 | −89.028 | −86.159 | −2.869 | yes |
| Br 40 | 0.43 | −71.761 | −68.866 | −2.894 | yes |
| Br 41 | 0.49 | −71.947 | −69.080 | −2.867 | yes |
| Li 7 | 0.85 | −47.664 | −44.772 | −2.892 | yes |
| Br 42 | 1.35 | −71.955 | −69.084 | −2.871 | yes |
| Br 43 | 1.48 | −71.884 | −68.995 | −2.889 | yes |
| Fe 16 | 1.64 | −100.463 | −97.568 | −2.896 | yes |
| Br 44 | 2.23 | −71.925 | −69.064 | −2.861 | yes |
| Br 45 | 2.32 | −71.724 | −68.823 | −2.901 | yes |
| Li 8 | 2.81 | −47.535 | −44.687 | −2.849 | yes |
| Br 46 | 3.21 | −71.928 | −69.024 | −2.904 | yes |
| Br 47 | 3.29 | −71.928 | −69.024 | −2.903 | yes |
| Li 9 | 3.69 | −47.573 | −44.687 | −2.886 | yes |
| Br 48 | 4.17 | −71.742 | −68.823 | −2.920 | yes |
| Br 49 | 4.27 | −71.811 | −69.064 | −2.747 |  |
| Fe 17 | 4.86 | −100.485 | −97.568 | −2.918 |  |
| Br 50 | 4.95 | −71.950 | −68.995 | −2.954 |  |
| Br 51 | 5.17 | −71.836 | −69.084 | −2.752 |  |
| Li 10 | 5.58 | −47.727 | −44.772 | −2.955 |  |
| Br 52 | 6.06 | −71.888 | −69.080 | −2.808 |  |
| Br 53 | 6.12 | −71.802 | −68.866 | −2.935 |  |
| Sn 63 | 6.55 | −88.915 | −86.159 | −2.755 |  |
| Br 55 | 6.91 | −71.928 | −69.080 | −2.848 |  |
| Br 54 | 6.93 | −71.766 | −68.866 | −2.900 |  |
| Li 11 | 7.20 | −47.692 | −44.772 | −2.919 |  |
| Br 56 | 7.84 | −71.651 | −69.084 | −2.567 |  |
| Br 57 | 8.03 | −71.944 | −68.995 | −2.949 |  |
| Fe 18 | 8.24 | −100.568 | −97.568 | −3.001 |  |
| Br 58 | 8.75 | −71.684 | −69.064 | −2.620 |  |
| Li 12 | 8.90 | −47.752 | −44.687 | −3.065 |  |
| Br 59 | 8.96 | −71.739 | −68.823 | −2.917 |  |
| Br 60 | 9.82 | −71.849 | −69.024 | −2.824 |  |

The 27 inner atoms' mean shift is −2.887 eV, with a scatter of 0.019.

So the crystal's valence top lies at −0.268 + (−2.887) = −3.155 eV on the slab's zero. The ionisation energy is 3.908 − (−3.155) = 7.063 eV. The electron affinity is that less the gap, 7.063 − 2.194 = 4.869 eV.

At each point of the relaxation the driver returned the mean vacuum level and the held cores' mean potential, in eV.

| Point | Vacuum | Cores | Difference |
| --- | --- | --- | --- |
| 1 | 3.920 | −69.231 | 73.151 |
| 2 | 3.908 | −69.226 | 73.134 |

For both energies the error in eV is 0.019 for the inner cores' scatter, 0.017 for the last step of the relaxation and 0.001 for the mesh, which combine as √(0.019² + 0.017² + 0.001²) = 0.026, with the mesh's taken from (001). The slab's highest filled level lies 0.03 eV below the crystal's valence top. Within the atoms' spheres it is 92% Br p and 7% Fe d, with 9% on the 22% of the atoms that lie within 2.5 Å of the outermost. The slab's lowest empty level lies 0.04 eV below the crystal's conduction bottom. Within the atoms' spheres it is 88% Fe d and 11% Br p, with 94% on the 22% of the atoms that lie within 2.5 Å of the outermost.

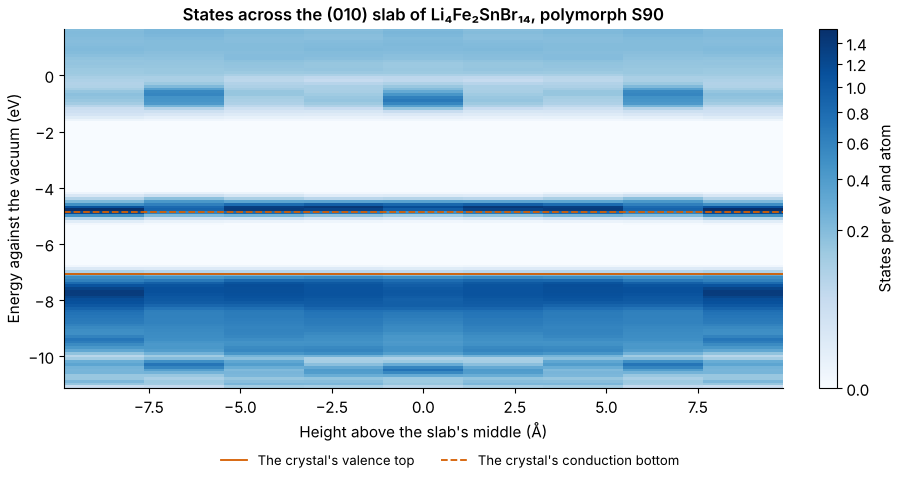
The density of states in slices across the (010) slab in r²SCAN+rVV10+U, counting only what lies within the atoms' spheres, with each atom shared between its two nearest slices. It comes from a 3×2×1 mesh with each level broadened by a Gaussian of 0.1 eV, so edges are blurred and a wide band can show false dips. The colour scale is stretched at its low end, so that faint states show.

These are the states per eV and atom near the edges, by slices of height in Å, for the upper half of the slab. Energies are in eV from the crystal's valence top.

| Energy | −1.1 to 1.1 | 1.1 to 3.3 | 3.3 to 5.5 | 5.5 to 7.6 | 7.6 to 9.8 |
| --- | --- | --- | --- | --- | --- |
| −2.43 | 0.411 | 0.468 | 0.467 | 0.456 | 0.650 |
| −2.23 | 0.439 | 0.502 | 0.563 | 0.513 | 0.599 |
| −2.03 | 0.528 | 0.597 | 0.592 | 0.536 | 0.504 |
| −1.83 | 0.565 | 0.643 | 0.602 | 0.578 | 0.603 |
| −1.63 | 0.619 | 0.675 | 0.634 | 0.601 | 0.685 |
| −1.43 | 0.677 | 0.712 | 0.656 | 0.615 | 0.729 |
| −1.23 | 0.855 | 0.862 | 0.765 | 0.726 | 0.897 |
| −1.03 | 0.941 | 0.986 | 0.990 | 0.969 | 1.102 |
| −0.83 | 0.969 | 1.050 | 1.092 | 1.030 | 1.245 |
| −0.63 | 1.034 | 1.085 | 1.128 | 1.122 | 1.378 |
| −0.43 | 0.966 | 1.068 | 1.140 | 1.063 | 1.083 |
| −0.23 | 0.782 | 0.856 | 0.838 | 0.680 | 0.609 |
| −0.03 | 0.204 | 0.234 | 0.237 | 0.248 | 0.320 |
| 0.17 | 0.008 | 0.010 | 0.010 | 0.010 | 0.011 |
| 0.37 | 0.000 | 0.000 | 0.000 | 0.000 | 0.000 |
| 0.57 | 0.000 | 0.000 | 0.000 | 0.000 | 0.000 |
| 0.77 | 0.000 | 0.000 | 0.000 | 0.000 | 0.000 |
| 0.97 | 0.000 | 0.000 | 0.000 | 0.000 | 0.000 |
| 1.17 | 0.000 | 0.000 | 0.000 | 0.000 | 0.000 |
| 1.37 | 0.000 | 0.000 | 0.000 | 0.000 | 0.000 |
| 1.57 | 0.000 | 0.000 | 0.000 | 0.000 | 0.000 |
| 1.77 | 0.000 | 0.000 | 0.000 | 0.000 | 0.000 |
| 1.97 | 0.013 | 0.019 | 0.031 | 0.034 | 0.087 |
| 2.17 | 0.481 | 0.670 | 0.808 | 0.584 | 1.182 |
| 2.37 | 1.153 | 1.420 | 1.341 | 0.820 | 1.111 |
| 2.57 | 0.356 | 0.347 | 0.337 | 0.430 | 0.215 |
| 2.77 | 0.009 | 0.007 | 0.017 | 0.032 | 0.014 |
| 2.97 | 0.000 | 0.000 | 0.000 | 0.000 | 0.000 |
| 3.17 | 0.000 | 0.000 | 0.000 | 0.000 | 0.000 |
| 3.37 | 0.000 | 0.000 | 0.000 | 0.000 | 0.000 |
| 3.57 | 0.000 | 0.000 | 0.000 | 0.000 | 0.000 |
| 3.77 | 0.000 | 0.000 | 0.000 | 0.000 | 0.000 |
| 3.97 | 0.000 | 0.000 | 0.000 | 0.000 | 0.000 |
| 4.17 | 0.000 | 0.000 | 0.000 | 0.000 | 0.000 |
| 4.37 | 0.000 | 0.000 | 0.000 | 0.000 | 0.000 |
| 4.57 | 0.000 | 0.000 | 0.000 | 0.000 | 0.000 |

### The (1 0 −2) face

The slab has 63 atoms in 3 repeats of the crystal, and as cut is 14.4 Å thick. No thicker one was run in DFT.

This is VASP's electrostatic energy of an electron, averaged over planes, on the slab's own zero. Each pair is a height above the slab's middle in Å and the energy in eV.

```
−13.85 3.739; −13.35 3.739; −12.85 3.739; −12.35 3.739; −11.85 3.739; −11.35 3.739; −10.85 3.739; −10.35 3.738; −9.85 3.737; −9.35 3.729; −8.85 3.688; −8.35 3.471; −7.85 2.324; −7.35 0.051; −6.85 −2.014; −6.35 −2.953; −5.85 −3.870; −5.35 −6.155; −4.85 −6.177; −4.35 −3.971; −3.85 −2.898; −3.35 −2.471; −2.85 −1.313; −2.35 −1.144; −1.85 −2.098; −1.35 −2.407; −0.85 −3.664; −0.35 −6.113; 0.15 −6.753; 0.65 −4.442; 1.15 −2.938; 1.65 −2.308; 2.15 −1.236; 2.65 −1.311; 3.15 −2.055; 3.65 −2.644; 4.15 −3.440; 4.65 −5.466; 5.15 −6.374; 5.65 −4.916; 6.15 −3.246; 6.65 −2.441; 7.15 −0.943; 7.65 1.427; 8.15 3.223; 8.65 3.639; 9.15 3.720; 9.65 3.735; 10.15 3.738; 10.65 3.739; 11.15 3.739; 11.65 3.739; 12.15 3.739; 12.65 3.739; 13.15 3.739; 13.65 3.739
```

The vacuum level, read 1.5 Å from the cell's edge, is 3.739 eV. It changes by 0.000 eV over the next 0.7 Å inward.

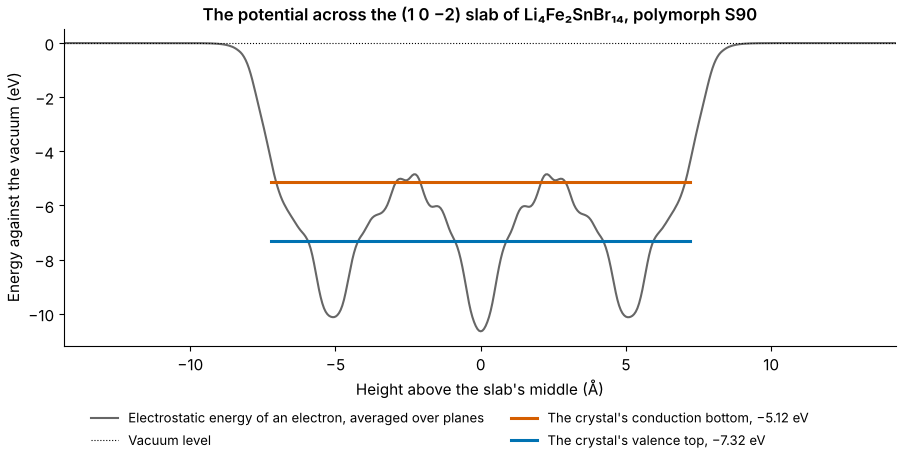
The potential across the (1 0 −2) slab in r²SCAN+rVV10+U, with the crystal's band edges placed on it.

VASP printed the potential at each atom's core, and the levels at the k-points of the slab's highest filled one and its lowest empty one:

```
 average (electrostatic) potential at core
       1 -48.2427       2 -48.2628       3 -48.0704       4 -47.9861       5 -48.0100
       6 -48.1035       7 -48.1036       8 -48.0088       9 -47.9867      10 -48.0734
      11 -48.2638      12 -48.2409      13-100.8254      14-100.3660      15-100.8050
      16-100.8045      17-100.3648      18-100.8248      19 -71.4128      20 -72.6216
      21 -71.8553      22 -72.5849      23 -72.2015      24 -72.5531      25 -72.0001
      26 -72.5465      27 -72.6891      28 -71.7436      29 -72.5816      30 -71.7122
      31 -72.5124      32 -72.2203      33 -72.2288      34 -72.4894      35 -72.0379
      36 -72.4773      37 -72.0951      38 -72.4790      39 -72.3050      40 -72.3054
      41 -72.4793      42 -72.0950      43 -72.4773      44 -72.0375      45 -72.4895
      46 -72.2291      47 -72.2200      48 -72.5128      49 -71.7114      50 -72.5825
      51 -71.7428      52 -72.6899      53 -72.5481      54 -71.9992      55 -72.5532
      56 -72.2020      57 -72.5849      58 -71.8550      59 -72.6212      60 -71.4122
      61 -89.6877      62 -89.5677      63 -89.6880

 spin component 1
 k-point     1 :       0.0000    0.0000    0.0000
  band No.  band energies     occupation 
    232      -3.3714      1.00000
    233      -3.3200      1.00000
    234      -3.3169      1.00000
    235      -1.4029      0.00000
    236      -1.3879      0.00000
    237      -1.3437      0.00000

 spin component 1
 k-point     2 :       0.3333   -0.0000    0.0000
  band No.  band energies     occupation 
    232      -3.4206      1.00000
    233      -3.4038      1.00000
    234      -3.3501      1.00000
    235      -1.4381      0.00000
    236      -1.4223      0.00000
    237      -1.3197      0.00000
```

The potential at each atom's core, in eV, is compared with that at the same site of the crystal. The atoms marked as inner give the shift between the two zeros, and the others show how far the face's influence reaches.

| Atom | Height (Å) | In the slab | In the crystal | Shift | Inner |
| --- | --- | --- | --- | --- | --- |
| Br 19 | −7.27 | −71.413 | −68.995 | −2.418 |  |
| Br 20 | −7.06 | −72.622 | −69.084 | −3.538 |  |
| Br 21 | −6.69 | −71.855 | −68.823 | −3.033 |  |
| Br 22 | −6.49 | −72.585 | −69.064 | −3.521 |  |
| Br 23 | −6.03 | −72.201 | −68.866 | −3.335 |  |
| Li 1 | −5.93 | −48.243 | −44.772 | −3.470 |  |
| Br 24 | −5.80 | −72.553 | −69.080 | −3.473 |  |
| Li 2 | −5.55 | −48.263 | −44.687 | −3.576 |  |
| Fe 13 | −5.22 | −100.825 | −97.568 | −3.258 |  |
| Fe 14 | −5.12 | −100.366 | −97.568 | −2.798 |  |
| Br 25 | −5.10 | −72.000 | −69.024 | −2.976 |  |
| Sn 61 | −5.04 | −89.688 | −86.159 | −3.528 |  |
| Br 26 | −5.01 | −72.546 | −69.024 | −3.522 |  |
| Br 28 | −4.49 | −71.744 | −68.866 | −2.877 |  |
| Li 3 | −4.33 | −48.070 | −44.687 | −3.383 |  |
| Br 27 | −4.28 | −72.689 | −69.080 | −3.609 |  |
| Br 30 | −3.65 | −71.712 | −68.823 | −2.890 |  |
| Br 29 | −3.59 | −72.582 | −69.064 | −3.517 |  |
| Li 4 | −3.57 | −47.986 | −44.772 | −3.214 |  |
| Br 32 | −3.02 | −72.220 | −68.995 | −3.225 |  |
| Br 31 | −2.99 | −72.512 | −69.084 | −3.428 |  |
| Br 33 | −2.13 | −72.229 | −68.995 | −3.234 | yes |
| Br 34 | −2.10 | −72.489 | −69.084 | −3.406 | yes |
| Li 5 | −1.57 | −48.010 | −44.772 | −3.238 | yes |
| Br 35 | −1.45 | −72.038 | −68.823 | −3.215 | yes |
| Br 36 | −1.40 | −72.477 | −69.064 | −3.413 | yes |
| Li 6 | −0.78 | −48.103 | −44.687 | −3.416 | yes |
| Br 37 | −0.67 | −72.095 | −68.866 | −3.229 | yes |
| Br 38 | −0.62 | −72.479 | −69.080 | −3.399 | yes |
| Fe 15 | −0.05 | −100.805 | −97.568 | −3.237 | yes |
| Br 39 | −0.02 | −72.305 | −69.024 | −3.281 | yes |
| Sn 62 | 0.00 | −89.568 | −86.159 | −3.408 | yes |
| Br 40 | 0.02 | −72.305 | −69.024 | −3.281 | yes |
| Fe 16 | 0.05 | −100.805 | −97.568 | −3.237 | yes |
| Br 41 | 0.62 | −72.479 | −69.080 | −3.399 | yes |
| Br 42 | 0.67 | −72.095 | −68.866 | −3.229 | yes |
| Li 7 | 0.78 | −48.104 | −44.687 | −3.417 | yes |
| Br 43 | 1.40 | −72.477 | −69.064 | −3.413 | yes |
| Br 44 | 1.45 | −72.037 | −68.823 | −3.215 | yes |
| Li 8 | 1.57 | −48.009 | −44.772 | −3.236 | yes |
| Br 45 | 2.10 | −72.490 | −69.084 | −3.406 | yes |
| Br 46 | 2.13 | −72.229 | −68.995 | −3.234 | yes |
| Br 48 | 2.99 | −72.513 | −69.084 | −3.429 |  |
| Br 47 | 3.02 | −72.220 | −68.995 | −3.225 |  |
| Li 9 | 3.57 | −47.987 | −44.772 | −3.214 |  |
| Br 50 | 3.59 | −72.582 | −69.064 | −3.518 |  |
| Br 49 | 3.65 | −71.711 | −68.823 | −2.889 |  |
| Br 52 | 4.28 | −72.690 | −69.080 | −3.610 |  |
| Li 10 | 4.33 | −48.073 | −44.687 | −3.386 |  |
| Br 51 | 4.49 | −71.743 | −68.866 | −2.877 |  |
| Br 53 | 5.01 | −72.548 | −69.024 | −3.524 |  |
| Sn 63 | 5.04 | −89.688 | −86.159 | −3.529 |  |
| Br 54 | 5.10 | −71.999 | −69.024 | −2.975 |  |
| Fe 17 | 5.12 | −100.365 | −97.568 | −2.797 |  |
| Fe 18 | 5.22 | −100.825 | −97.568 | −3.257 |  |
| Li 11 | 5.55 | −48.264 | −44.687 | −3.577 |  |
| Br 55 | 5.80 | −72.553 | −69.080 | −3.473 |  |
| Li 12 | 5.93 | −48.241 | −44.772 | −3.469 |  |
| Br 56 | 6.03 | −72.202 | −68.866 | −3.336 |  |
| Br 57 | 6.49 | −72.585 | −69.064 | −3.521 |  |
| Br 58 | 6.69 | −71.855 | −68.823 | −3.032 |  |
| Br 59 | 7.06 | −72.621 | −69.084 | −3.537 |  |
| Br 60 | 7.27 | −71.412 | −68.995 | −2.417 |  |

The 21 inner atoms' mean shift is −3.312 eV, with a scatter of 0.086.

So the crystal's valence top lies at −0.268 + (−3.312) = −3.580 eV on the slab's zero. The ionisation energy is 3.739 − (−3.580) = 7.319 eV. The electron affinity is that less the gap, 7.319 − 2.194 = 5.125 eV.

At each point of the relaxation the driver returned the mean vacuum level and the held cores' mean potential, in eV.

| Point | Vacuum | Cores | Difference |
| --- | --- | --- | --- |
| 1 | 3.761 | −71.249 | 75.010 |
| 2 | 3.739 | −71.220 | 74.959 |

For both energies the error in eV is 0.086 for the inner cores' scatter, 0.051 for the last step of the relaxation and 0.001 for the mesh, which combine as √(0.086² + 0.051² + 0.001²) = 0.100, with the mesh's taken from (001). The slab's highest filled level lies 0.26 eV above the crystal's valence top. Within the atoms' spheres it is 91% Br p and 8% Fe d, with 66% on the 41% of the atoms that lie within 2.5 Å of the outermost. The slab's lowest empty level lies 0.05 eV below the crystal's conduction bottom. Within the atoms' spheres it is 58% Br p, 30% Sn s and 7% Fe d, with 59% on the 41% of the atoms that lie within 2.5 Å of the outermost.

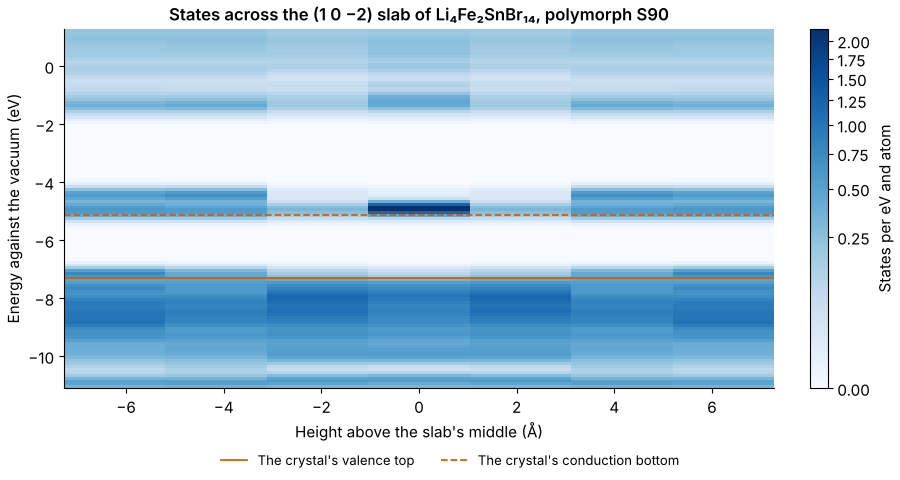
The density of states in slices across the (1 0 −2) slab in r²SCAN+rVV10+U, counting only what lies within the atoms' spheres, with each atom shared between its two nearest slices. It comes from a 3×1×1 mesh with each level broadened by a Gaussian of 0.1 eV, so edges are blurred and a wide band can show false dips. The colour scale is stretched at its low end, so that faint states show.

These are the states per eV and atom near the edges, by slices of height in Å, for the upper half of the slab. Energies are in eV from the crystal's valence top.

| Energy | −1.0 to 1.0 | 1.0 to 3.1 | 3.1 to 5.2 | 5.2 to 7.3 |
| --- | --- | --- | --- | --- |
| −2.34 | 0.487 | 0.526 | 0.454 | 0.383 |
| −2.14 | 0.446 | 0.526 | 0.480 | 0.511 |
| −1.94 | 0.600 | 0.682 | 0.604 | 0.660 |
| −1.74 | 0.580 | 0.640 | 0.579 | 0.742 |
| −1.54 | 0.717 | 0.833 | 0.788 | 1.039 |
| −1.34 | 0.750 | 0.947 | 0.852 | 0.997 |
| −1.14 | 0.866 | 1.090 | 0.901 | 1.003 |
| −0.94 | 0.807 | 1.025 | 0.825 | 0.934 |
| −0.74 | 0.947 | 1.164 | 0.807 | 0.833 |
| −0.54 | 0.931 | 1.093 | 0.619 | 0.645 |
| −0.34 | 0.747 | 0.848 | 0.583 | 0.741 |
| −0.14 | 0.535 | 0.589 | 0.539 | 0.536 |
| 0.06 | 0.168 | 0.239 | 0.434 | 0.619 |
| 0.26 | 0.057 | 0.107 | 0.297 | 0.522 |
| 0.46 | 0.002 | 0.005 | 0.016 | 0.026 |
| 0.66 | 0.000 | 0.000 | 0.000 | 0.000 |
| 0.86 | 0.000 | 0.000 | 0.000 | 0.000 |
| 1.06 | 0.000 | 0.000 | 0.000 | 0.000 |
| 1.26 | 0.000 | 0.000 | 0.000 | 0.000 |
| 1.46 | 0.000 | 0.000 | 0.000 | 0.000 |
| 1.66 | 0.000 | 0.000 | 0.000 | 0.000 |
| 1.86 | 0.001 | 0.001 | 0.003 | 0.003 |
| 2.06 | 0.092 | 0.067 | 0.175 | 0.176 |
| 2.26 | 1.235 | 0.264 | 0.550 | 0.578 |
| 2.46 | 2.180 | 0.268 | 0.471 | 0.547 |
| 2.66 | 0.364 | 0.053 | 0.341 | 0.328 |
| 2.86 | 0.011 | 0.020 | 0.675 | 0.571 |
| 3.06 | 0.003 | 0.010 | 0.281 | 0.246 |
| 3.26 | 0.000 | 0.000 | 0.007 | 0.006 |
| 3.46 | 0.000 | 0.000 | 0.000 | 0.000 |
| 3.66 | 0.000 | 0.000 | 0.000 | 0.000 |
| 3.86 | 0.000 | 0.000 | 0.000 | 0.000 |
| 4.06 | 0.000 | 0.000 | 0.000 | 0.000 |
| 4.26 | 0.000 | 0.000 | 0.000 | 0.000 |
| 4.46 | 0.000 | 0.000 | 0.000 | 0.000 |
| 4.66 | 0.000 | 0.000 | 0.000 | 0.000 |

### The (001) face

The slab has 21 atoms in 1 repeat of the crystal, and as cut is 13.7 Å thick. No thicker one was run in DFT.

This is VASP's electrostatic energy of an electron, averaged over planes, on the slab's own zero. Each pair is a height above the slab's middle in Å and the energy in eV.

```
−13.50 3.446; −13.00 3.446; −12.50 3.446; −12.00 3.446; −11.50 3.446; −11.00 3.446; −10.50 3.446; −10.00 3.446; −9.50 3.444; −9.00 3.434; −8.50 3.383; −8.00 3.105; −7.50 1.581; −7.00 0.094; −6.50 0.314; −6.00 1.381; −5.50 −1.745; −5.00 −5.256; −4.50 −5.720; −4.00 −3.843; −3.50 −3.303; −3.00 −2.678; −2.50 −2.844; −2.00 −3.809; −1.50 −3.706; −1.00 −4.038; −0.50 −5.264; 0.00 −7.465; 0.50 −5.295; 1.00 −4.064; 1.50 −3.682; 2.00 −3.842; 2.50 −2.848; 3.00 −2.691; 3.50 −3.258; 4.00 −3.832; 4.50 −5.701; 5.00 −5.319; 5.50 −1.799; 6.00 1.376; 6.50 0.330; 7.00 0.089; 7.50 1.550; 8.00 3.098; 8.50 3.382; 9.00 3.435; 9.50 3.444; 10.00 3.446; 10.50 3.446; 11.00 3.446; 11.50 3.446; 12.00 3.446; 12.50 3.446; 13.00 3.446; 13.50 3.446
```

The vacuum level, read 1.5 Å from the cell's edge, is 3.446 eV. It changes by 0.000 eV over the next 0.7 Å inward.

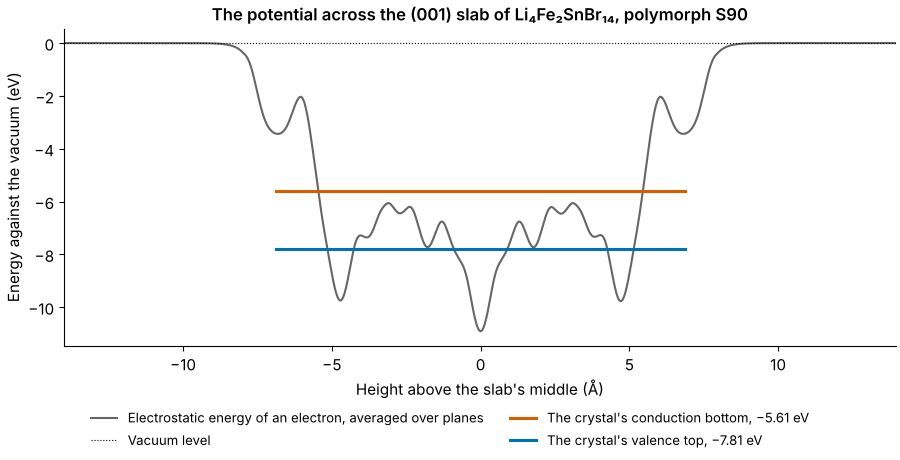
The potential across the (001) slab in r²SCAN+rVV10+U, with the crystal's band edges placed on it.

VASP printed the potential at each atom's core, and the levels at the k-points of the slab's highest filled one and its lowest empty one:

```
 average (electrostatic) potential at core
       1 -49.0179       2 -48.7647       3 -48.7667       4 -49.0160       5-101.3949
       6-101.3938       7 -72.4068       8 -72.7213       9 -72.8622      10 -72.9470
      11 -73.1490      12 -73.2223      13 -73.1464      14 -73.1469      15 -73.2223
      16 -73.1496      17 -72.9460      18 -72.8613      19 -72.7202      20 -72.4061
      21 -90.2627

 spin component 1
 k-point     1 :       0.0000    0.0000    0.0000
  band No.  band energies     occupation 
     76      -4.4408      1.00000
     77      -4.3778      1.00000
     78      -4.2036      1.00000
     79      -2.0059      0.00000
     80      -1.7853      0.00000
     81      -1.7559      0.00000

 spin component 1
 k-point     5 :      -0.3333    0.3333    0.0000
  band No.  band energies     occupation 
     76      -4.4661      1.00000
     77      -4.3962      1.00000
     78      -4.3303      1.00000
     79      -2.0569      0.00000
     80      -1.8605      0.00000
     81      -1.8173      0.00000
```

The potential at each atom's core, in eV, is compared with that at the same site of the crystal. The atoms marked as inner give the shift between the two zeros, and the others show how far the face's influence reaches.

| Atom | Height (Å) | In the slab | In the crystal | Shift | Inner |
| --- | --- | --- | --- | --- | --- |
| Br 7 | −6.90 | −72.407 | −68.823 | −3.584 |  |
| Br 8 | −5.06 | −72.721 | −68.866 | −3.855 |  |
| Fe 5 | −4.90 | −101.395 | −97.568 | −3.827 |  |
| Br 9 | −4.25 | −72.862 | −68.995 | −3.867 |  |
| Li 1 | −3.67 | −49.018 | −44.772 | −4.245 |  |
| Br 10 | −3.23 | −72.947 | −69.024 | −3.923 |  |
| Br 11 | −2.22 | −73.149 | −69.084 | −4.065 | yes |
| Li 2 | −1.82 | −48.765 | −44.687 | −4.078 | yes |
| Br 12 | −1.38 | −73.222 | −69.080 | −4.142 | yes |
| Br 13 | −0.41 | −73.146 | −69.064 | −4.082 | yes |
| Sn 21 | 0.00 | −90.263 | −86.159 | −4.103 | yes |
| Br 14 | 0.41 | −73.147 | −69.064 | −4.083 | yes |
| Br 15 | 1.38 | −73.222 | −69.080 | −4.142 | yes |
| Li 3 | 1.82 | −48.767 | −44.687 | −4.080 | yes |
| Br 16 | 2.22 | −73.150 | −69.084 | −4.066 | yes |
| Br 17 | 3.23 | −72.946 | −69.024 | −3.922 |  |
| Li 4 | 3.67 | −49.016 | −44.772 | −4.244 |  |
| Br 18 | 4.26 | −72.861 | −68.995 | −3.866 |  |
| Fe 6 | 4.90 | −101.394 | −97.568 | −3.826 |  |
| Br 19 | 5.05 | −72.720 | −68.866 | −3.854 |  |
| Br 20 | 6.90 | −72.406 | −68.823 | −3.584 |  |

The 9 inner atoms' mean shift is −4.093 eV, with a scatter of 0.028.

So the crystal's valence top lies at −0.268 + (−4.093) = −4.361 eV on the slab's zero. The ionisation energy is 3.446 − (−4.361) = 7.807 eV. The electron affinity is that less the gap, 7.807 − 2.194 = 5.613 eV.

To test the mesh, the slab's starting geometry is run on 3×3×1 and on 4×4×1. The cores' potentials and the planar averages, on each in turn:

```
 average (electrostatic) potential at core
       1 -48.9815       2 -48.7526       3 -48.7531       4 -48.9816       5-101.4073
       6-101.4075       7 -72.3945       8 -72.7182       9 -72.8830      10 -72.9689
      11 -73.1722      12 -73.2506      13 -73.1625      14 -73.1625      15 -73.2506
      16 -73.1722      17 -72.9689      18 -72.8830      19 -72.7181      20 -72.3945
      21 -90.2862

−12.50 3.449; −11.00 3.451; −9.50 3.451; −8.00 3.162; −6.50 0.209; −5.00 −4.945; −3.50 −3.564; −2.00 −3.854; −0.50 −5.286; 1.00 −4.086; 2.50 −2.997; 4.00 −3.912; 5.50 −1.550; 7.00 0.140; 8.50 3.398; 10.00 3.451; 11.50 3.450; 13.00 3.449

 average (electrostatic) potential at core
       1 -48.9815       2 -48.7526       3 -48.7532       4 -48.9816       5-101.4076
       6-101.4078       7 -72.3947       8 -72.7183       9 -72.8833      10 -72.9691
      11 -73.1721      12 -73.2506      13 -73.1625      14 -73.1626      15 -73.2506
      16 -73.1721      17 -72.9691      18 -72.8833      19 -72.7182      20 -72.3948
      21 -90.2860

−12.50 3.450; −11.00 3.451; −9.50 3.451; −8.00 3.161; −6.50 0.209; −5.00 −4.945; −3.50 −3.564; −2.00 −3.854; −0.50 −5.286; 1.00 −4.086; 2.50 −2.997; 4.00 −3.912; 5.50 −1.551; 7.00 0.140; 8.50 3.398; 10.00 3.452; 11.50 3.451; 13.00 3.450
```

The vacuum level less the inner cores' mean is 3.449 − (−69.662) = 73.111 eV on the first, and 3.450 − (−69.662) = 73.112 on the second.

At each point of the relaxation the driver returned the mean vacuum level and the held cores' mean potential, in eV.

| Point | Vacuum | Cores | Difference |
| --- | --- | --- | --- |
| 1 | 3.449 | −69.662 | 73.111 |
| 2 | 3.446 | −69.648 | 73.094 |

For both energies the error in eV is 0.028 for the inner cores' scatter, 0.017 for the last step of the relaxation and 0.001 for the mesh, which combine as √(0.028² + 0.017² + 0.001²) = 0.033. The slab's highest filled level lies 0.16 eV above the crystal's valence top. Within the atoms' spheres it is 89% Br p and 10% Fe d, with 83% on the 29% of the atoms that lie within 2.5 Å of the outermost. The slab's lowest empty level lies 0.11 eV above the crystal's conduction bottom. Within the atoms' spheres it is 58% Br p, 30% Sn s and 6% Fe d, with 7% on the 29% of the atoms that lie within 2.5 Å of the outermost.

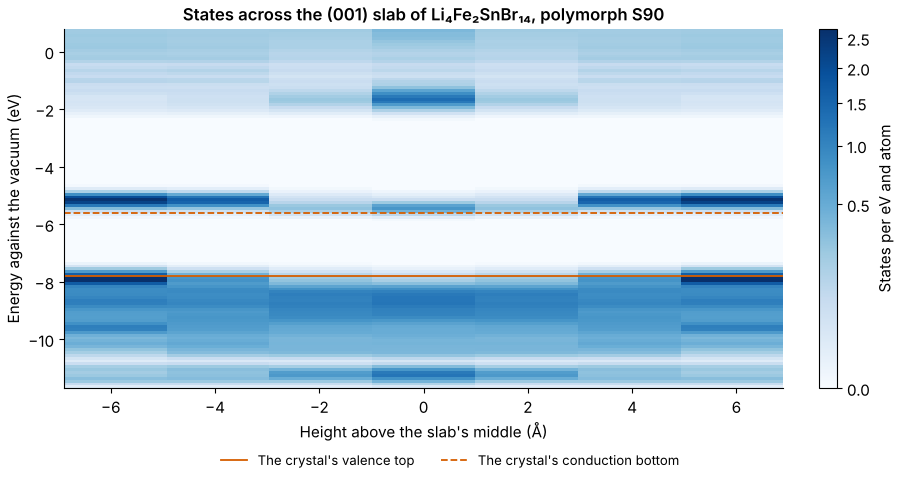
The density of states in slices across the (001) slab in r²SCAN+rVV10+U, counting only what lies within the atoms' spheres, with each atom shared between its two nearest slices. It comes from a 3×3×1 mesh with each level broadened by a Gaussian of 0.1 eV, so edges are blurred and a wide band can show false dips. The colour scale is stretched at its low end, so that faint states show.

These are the states per eV and atom near the edges, by slices of height in Å, for the upper half of the slab. Energies are in eV from the crystal's valence top.

| Energy | −1.0 to 1.0 | 1.0 to 3.0 | 3.0 to 4.9 | 4.9 to 6.9 |
| --- | --- | --- | --- | --- |
| −2.44 | 0.395 | 0.397 | 0.473 | 0.393 |
| −2.24 | 0.409 | 0.396 | 0.497 | 0.424 |
| −2.04 | 0.470 | 0.441 | 0.496 | 0.445 |
| −1.84 | 0.500 | 0.530 | 0.663 | 1.057 |
| −1.64 | 0.607 | 0.649 | 0.713 | 0.835 |
| −1.44 | 0.910 | 0.892 | 0.774 | 0.650 |
| −1.24 | 1.036 | 0.949 | 0.707 | 0.679 |
| −1.04 | 1.144 | 1.053 | 0.897 | 0.915 |
| −0.84 | 1.211 | 1.045 | 0.954 | 1.097 |
| −0.64 | 1.185 | 1.106 | 0.884 | 0.911 |
| −0.44 | 0.859 | 0.819 | 0.917 | 0.898 |
| −0.24 | 0.316 | 0.367 | 0.692 | 1.682 |
| −0.04 | 0.140 | 0.225 | 0.757 | 2.642 |
| 0.16 | 0.023 | 0.045 | 0.181 | 0.721 |
| 0.36 | 0.001 | 0.002 | 0.009 | 0.040 |
| 0.56 | 0.000 | 0.000 | 0.000 | 0.000 |
| 0.76 | 0.000 | 0.000 | 0.000 | 0.000 |
| 0.96 | 0.000 | 0.000 | 0.000 | 0.000 |
| 1.16 | 0.000 | 0.000 | 0.000 | 0.000 |
| 1.36 | 0.000 | 0.000 | 0.000 | 0.000 |
| 1.56 | 0.000 | 0.000 | 0.000 | 0.000 |
| 1.76 | 0.000 | 0.000 | 0.000 | 0.000 |
| 1.96 | 0.000 | 0.000 | 0.000 | 0.000 |
| 2.16 | 0.112 | 0.042 | 0.009 | 0.008 |
| 2.36 | 0.767 | 0.289 | 0.264 | 0.340 |
| 2.56 | 0.234 | 0.132 | 1.495 | 2.191 |
| 2.76 | 0.024 | 0.042 | 1.232 | 1.978 |
| 2.96 | 0.001 | 0.003 | 0.106 | 0.175 |
| 3.16 | 0.000 | 0.000 | 0.000 | 0.000 |
| 3.36 | 0.000 | 0.000 | 0.000 | 0.000 |
| 3.56 | 0.000 | 0.000 | 0.000 | 0.000 |
| 3.76 | 0.000 | 0.000 | 0.000 | 0.000 |
| 3.96 | 0.000 | 0.000 | 0.000 | 0.000 |
| 4.16 | 0.000 | 0.000 | 0.000 | 0.000 |
| 4.36 | 0.000 | 0.000 | 0.000 | 0.000 |
| 4.56 | 0.000 | 0.000 | 0.000 | 0.000 |

### The hybrid's correction

A semilocal functional usually puts a crystal's filled levels too high and its gap too narrow. The effect of the hybrid HSE06 is found on a thin slab of 21 atoms cut on (010) and relaxed in PET-OMat, and on the crystal. Each is run in both functionals at one geometry, cutoff (500 eV) and mesh, so that those errors cancel. The slab gives the move of the valence top against the vacuum, and the crystal the change of the gap. The hybrid has no U.

The thin slab in r²SCAN+rVV10+U, with its cycles, its levels at the two edges and its planar average:

```
       N       E                     dE             d eps       ncg     rms          rms(c)
DAV:   1    -0.273148665454E+03   -0.27315E+03   -0.35644E+00  2610   0.220E+01    0.513E+00
DAV:   2    -0.272964648346E+03    0.18402E+00   -0.76463E-01  3000   0.219E+01    0.215E+00
DAV:   3    -0.272976288798E+03   -0.11640E-01   -0.18741E-01  3150   0.397E+00    0.193E+00
DAV:   4    -0.272975518439E+03    0.77036E-03   -0.12190E-02  3165   0.181E+00    0.161E+00
DAV:   5    -0.272973420997E+03    0.20974E-02   -0.35130E-02  2505   0.181E+00    0.665E-01
DAV:   6    -0.272973937689E+03   -0.51669E-03   -0.10098E-02  3105   0.186E+00    0.227E-01
DAV:   7    -0.272974062264E+03   -0.12458E-03   -0.67739E-04  2655   0.208E-01    0.107E-01
DAV:   8    -0.272974292617E+03   -0.23035E-03   -0.35434E-04  2835   0.169E-01    0.493E-02
DAV:   9    -0.272974718503E+03   -0.42589E-03   -0.27221E-04  2550   0.175E-01    0.270E-02
DAV:  10    -0.272975267564E+03   -0.54906E-03   -0.13929E-04  2745   0.875E-02    0.178E-02
DAV:  11    -0.272975852161E+03   -0.58460E-03   -0.24587E-04  2160   0.692E-02    0.137E-02
DAV:  12    -0.272976146459E+03   -0.29430E-03   -0.13365E-04  2115   0.442E-02    0.139E-02
DAV:  13    -0.272976356736E+03   -0.21028E-03   -0.11653E-04  2325   0.586E-02    0.944E-03
DAV:  14    -0.272976409768E+03   -0.53032E-04   -0.30996E-05  2115   0.307E-02    0.615E-03
DAV:  15    -0.272976443494E+03   -0.33726E-04   -0.88273E-06  1350   0.317E-02    0.390E-03
DAV:  16    -0.272976444871E+03   -0.13770E-05   -0.20895E-05  1830   0.311E-02 
   1 F= -.27297644E+03 E0= -.27297644E+03  d E =-.589253E-57  mag=    -0.0000

 spin component 1
 k-point     3 :       0.0000    0.5000    0.0000
  band No.  band energies     occupation 
     76      -5.2640      1.00000
     77      -5.1008      1.00000
     78      -4.8949      1.00000
     79      -2.8502      0.00000
     80      -2.8031      0.00000
     81      -2.7555      0.00000

 spin component 2
 k-point     4 :       0.3333    0.5000    0.0000
  band No.  band energies     occupation 
     76      -5.2983      1.00000
     77      -5.1733      1.00000
     78      -4.9375      1.00000
     79      -2.8796      0.00000
     80      -2.8394      0.00000
     81      -2.7640      0.00000

−9.93 2.133; −9.43 2.134; −8.93 2.134; −8.43 2.135; −7.93 2.136; −7.43 2.137; −6.93 2.138; −6.43 2.139; −5.93 2.139; −5.43 2.134; −4.93 2.106; −4.43 1.956; −3.93 1.153; −3.43 −0.198; −2.93 −2.330; −2.43 −3.464; −1.93 −4.797; −1.43 −4.194; −0.93 −4.083; −0.43 −5.946; 0.07 −7.220; 0.57 −5.289; 1.07 −3.932; 1.57 −4.402; 2.07 −4.590; 2.57 −3.193; 3.07 −1.642; 3.57 0.148; 4.07 1.536; 4.57 2.026; 5.07 2.119; 5.57 2.137; 6.07 2.139; 6.57 2.139; 7.07 2.138; 7.57 2.137; 8.07 2.136; 8.57 2.135; 9.07 2.134; 9.57 2.133; 10.07 2.133
```

The crystal in r²SCAN+rVV10+U:

```
       N       E                     dE             d eps       ncg     rms          rms(c)
DAV:   1    -0.275026332126E+03   -0.27503E+03   -0.36812E+00  2610   0.218E+01    0.481E+00
DAV:   2    -0.274920270087E+03    0.10606E+00   -0.68782E-01  3240   0.198E+01    0.231E+00
DAV:   3    -0.274928490632E+03   -0.82205E-02   -0.81897E-02  2895   0.221E+00    0.193E+00
DAV:   4    -0.274927855596E+03    0.63504E-03   -0.33419E-02  2745   0.338E+00    0.101E+00
DAV:   5    -0.274929813095E+03   -0.19575E-02   -0.89859E-03  3060   0.137E+00    0.516E-01
DAV:   6    -0.274930167681E+03   -0.35459E-03   -0.20344E-03  3000   0.891E-01    0.196E-01
DAV:   7    -0.274930019930E+03    0.14775E-03   -0.37243E-04  2850   0.183E-01    0.767E-02
DAV:   8    -0.274929884645E+03    0.13528E-03   -0.28174E-04  2850   0.194E-01    0.331E-02
DAV:   9    -0.274929877901E+03    0.67439E-05   -0.36687E-05  2040   0.104E-01    0.137E-02
DAV:  10    -0.274929878606E+03   -0.70495E-06   -0.35611E-06  1380   0.333E-02 
   1 F= -.27492988E+03 E0= -.27492988E+03  d E =-.176168E-40  mag=     0.0000

 spin component 1
 k-point     1 :       0.0000    0.0000    0.0000
  band No.  band energies     occupation 
     76      -0.4217      1.00000
     77      -0.3722      1.00000
     78      -0.2642      1.00000
     79       1.9779      0.00000
     80       2.0598      0.00000
     81       2.1149      0.00000

 spin component 1
 k-point     2 :       0.5000   -0.0000   -0.0000
  band No.  band energies     occupation 
     76      -0.5313      1.00000
     77      -0.4989      1.00000
     78      -0.3814      1.00000
     79       1.9332      0.00000
     80       2.0288      0.00000
     81       2.0793      0.00000
```

The thin slab in HSE06, with its cycles, its levels at the two edges and its planar average:

```
       N       E                     dE             d eps       ncg     rms          rms(c)
DAV:   1    -0.982873718320E+02   -0.98287E+02   -0.33523E+00  2730   0.551E+01    0.640E+00
DAV:   2    -0.980607093136E+02    0.22666E+00   -0.23925E+00  3020   0.377E+01    0.328E+00
DAV:   3    -0.981366559151E+02   -0.75947E-01   -0.10281E+00  3140   0.197E+01    0.265E+00
DAV:   4    -0.980984359133E+02    0.38220E-01   -0.21666E-01  2900   0.129E+01    0.178E+00
DAV:   5    -0.981062010627E+02   -0.77651E-02   -0.46399E-02  3160   0.337E+00    0.133E+00
DAV:   6    -0.981125400336E+02   -0.63390E-02   -0.63707E-02  3120   0.742E+00    0.154E+00
DAV:   7    -0.980953851480E+02    0.17155E-01   -0.83984E-02  2840   0.101E+01    0.436E-01
DAV:   8    -0.981000265220E+02   -0.46414E-02   -0.11073E-02  3180   0.204E+00    0.228E-01
DAV:   9    -0.980994224225E+02    0.60410E-03   -0.93756E-04  2980   0.560E-01    0.145E-01
DAV:  10    -0.980993131148E+02    0.10931E-03   -0.14503E-03  3080   0.847E-01    0.678E-02
DAV:  11    -0.980995910060E+02   -0.27789E-03   -0.44506E-04  2740   0.256E-01    0.107E-01
DAV:  12    -0.980994352920E+02    0.15571E-03   -0.10125E-04  3030   0.244E-01    0.693E-02
DAV:  13    -0.980993923012E+02    0.42991E-04   -0.28148E-04  2560   0.386E-01    0.106E-02
DAV:  14    -0.980994373089E+02   -0.45008E-04   -0.35266E-05  2270   0.745E-02    0.185E-02
DAV:  15    -0.980994377973E+02   -0.48837E-06   -0.14894E-05  1700   0.888E-02 
   1 F= -.98099438E+02 E0= -.98099438E+02  d E =-.209350E-54  mag=     0.0000

 spin component 1
 k-point     3 :       0.0000    0.5000    0.0000
  band No.  band energies     occupation 
     76      -5.7596      1.00000
     77      -5.5923      1.00000
     78      -5.4119      1.00000
     79      -2.5854      0.00000
     80      -2.5464      0.00000
     81      -2.4645      0.00000

 spin component 1
 k-point     4 :       0.3333    0.5000    0.0000
  band No.  band energies     occupation 
     76      -5.7776      1.00000
     77      -5.6794      1.00000
     78      -5.4661      1.00000
     79      -2.6207      0.00000
     80      -2.5854      0.00000
     81      -2.4494      0.00000

−9.93 2.141; −9.43 2.141; −8.93 2.141; −8.43 2.141; −7.93 2.141; −7.43 2.141; −6.93 2.141; −6.43 2.141; −5.93 2.140; −5.43 2.134; −4.93 2.104; −4.43 1.952; −3.93 1.146; −3.43 −0.207; −2.93 −2.337; −2.43 −3.470; −1.93 −4.801; −1.43 −4.201; −0.93 −4.085; −0.43 −5.946; 0.07 −7.226; 0.57 −5.289; 1.07 −3.937; 1.57 −4.411; 2.07 −4.595; 2.57 −3.199; 3.07 −1.649; 3.57 0.143; 4.07 1.529; 4.57 2.023; 5.07 2.118; 5.57 2.137; 6.07 2.140; 6.57 2.141; 7.07 2.141; 7.57 2.141; 8.07 2.141; 8.57 2.141; 9.07 2.141; 9.57 2.141; 10.07 2.141
```

The crystal in HSE06:

```
       N       E                     dE             d eps       ncg     rms          rms(c)
DAV:   1    -0.987421109255E+02   -0.98742E+02   -0.35137E+00  2880   0.552E+01    0.660E+00
DAV:   2    -0.984944044690E+02    0.24771E+00   -0.21580E+00  2970   0.376E+01    0.332E+00
DAV:   3    -0.985696044305E+02   -0.75200E-01   -0.92774E-01  3210   0.189E+01    0.271E+00
DAV:   4    -0.985238497038E+02    0.45755E-01   -0.25470E-01  2880   0.142E+01    0.175E+00
DAV:   5    -0.985372696823E+02   -0.13420E-01   -0.51369E-02  3210   0.363E+00    0.116E+00
DAV:   6    -0.985314083972E+02    0.58613E-02   -0.68578E-02  3240   0.756E+00    0.143E+00
DAV:   7    -0.985264798872E+02    0.49285E-02   -0.56787E-02  3120   0.740E+00    0.420E-01
DAV:   8    -0.985283657205E+02   -0.18858E-02   -0.45842E-03  3060   0.129E+00    0.290E-01
DAV:   9    -0.985274450061E+02    0.92071E-03   -0.10831E-03  3180   0.808E-01    0.109E-01
DAV:  10    -0.985275991340E+02   -0.15413E-03   -0.89049E-04  3210   0.520E-01    0.526E-02
DAV:  11    -0.985278040032E+02   -0.20487E-03   -0.22594E-04  3135   0.282E-01    0.992E-02
DAV:  12    -0.985277596188E+02    0.44384E-04   -0.10309E-05  2115   0.926E-02    0.100E-01
DAV:  13    -0.985279115746E+02   -0.15196E-03   -0.44359E-05  2670   0.186E-01    0.141E-01
DAV:  14    -0.985275134652E+02    0.39811E-03   -0.86514E-04  3240   0.808E-01    0.230E-02
DAV:  15    -0.985277746899E+02   -0.26122E-03   -0.34789E-04  3120   0.268E-01    0.944E-02
DAV:  16    -0.985277403844E+02    0.34305E-04   -0.21117E-05  2370   0.903E-02    0.982E-02
DAV:  17    -0.985276225319E+02    0.11785E-03   -0.84950E-05  2910   0.225E-01    0.556E-02
DAV:  18    -0.985276107791E+02    0.11753E-04   -0.95473E-05  3180   0.212E-01    0.735E-03
DAV:  19    -0.985276504563E+02   -0.39677E-04   -0.58377E-05  2760   0.151E-01    0.349E-02
DAV:  20    -0.985276389610E+02    0.11495E-04   -0.79420E-06  2175   0.734E-02    0.291E-02
DAV:  21    -0.985276257584E+02    0.13203E-04   -0.28019E-05  2400   0.113E-01    0.523E-03
DAV:  22    -0.985276311152E+02   -0.53569E-05   -0.83623E-06  2010   0.440E-02    0.787E-03
DAV:  23    -0.985276314773E+02   -0.36204E-06   -0.81320E-07  1110   0.200E-02 
   1 F= -.98527631E+02 E0= -.98527631E+02  d E =-.176725E-42  mag=    -0.0000

 spin component 1
 k-point     1 :       0.0000    0.0000    0.0000
  band No.  band energies     occupation 
     76      -0.8888      1.00000
     77      -0.8422      1.00000
     78      -0.7228      1.00000
     79       2.2453      0.00000
     80       2.3454      0.00000
     81       2.3852      0.00000

 spin component 1
 k-point     2 :       0.5000   -0.0000   -0.0000
  band No.  band energies     occupation 
     76      -0.9893      1.00000
     77      -0.9669      1.00000
     78      -0.8480      1.00000
     79       2.2101      0.00000
     80       2.3094      0.00000
     81       2.3959      0.00000
```

| eV | r²SCAN+rVV10+U | HSE06 |
| --- | --- | --- |
| Slab (3×2×1): vacuum level | 2.134 | 2.141 |
| Slab: highest filled level | −4.895 | −5.412 |
| Slab: their difference | 7.029 | 7.553 |
| Crystal (2×2×1): highest filled level | −0.264 | −0.723 |
| Crystal: lowest empty level | 1.933 | 2.210 |
| Crystal: gap on that mesh | 2.197 | 2.933 |

HSE06 changes the ionisation energy by 7.553 − 7.029 = +0.524 eV, and the gap by +0.736 eV, to 2.93. The electron affinity therefore changes by −0.212 eV. These changes are applied to every face, which assumes that the thin slab's levels respond as the crystal's do. As a test, the thin slab's own gap goes from 2.015 to 2.791 eV, a change that differs from the crystal's by 0.040 eV. That is taken as the error of the shift, though it tests the gap and not the valence top alone.

### The alignment

| Face | Ionisation energy, r²SCAN+rVV10+U (eV) | Electron affinity (eV) | Ionisation energy, shifted by HSE06 (eV) | Electron affinity (eV) |
| --- | --- | --- | --- | --- |
| (101) | 7.35 | 5.16 | 7.88 | 4.95 |
| (010) | 7.06 | 4.87 | 7.59 | 4.66 |
| (1 0 −2) | 7.32 | 5.12 | 7.84 | 4.91 |
| (001) | 7.81 | 5.61 | 8.33 | 5.40 |

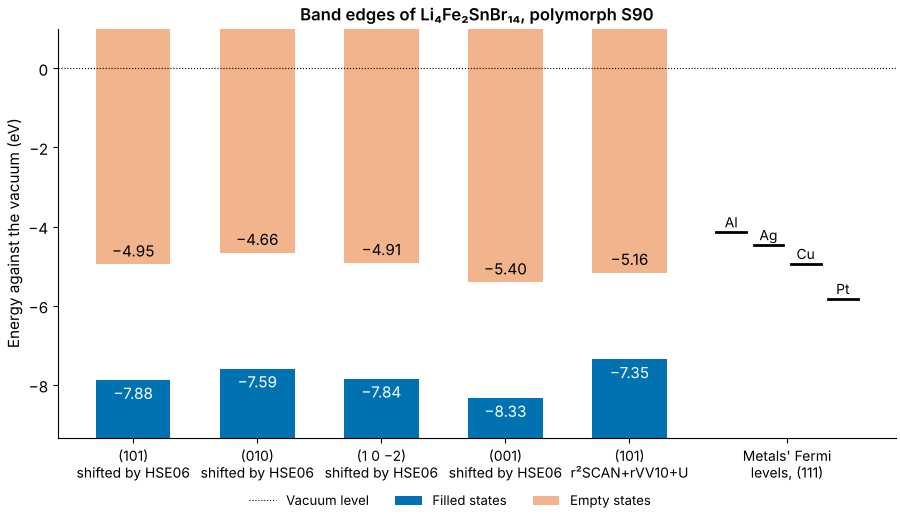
The band edges against the vacuum, face by face, beside the Fermi levels of metals as calculated in r²SCAN+rVV10.

In r²SCAN+rVV10+U the (101) slab has an empty level 0.15 eV below the conduction bottom, with 7% of it on the outer 38% of the atoms.

By the Schottky–Mott rule a metal of work function Φ has a barrier of Φ less the affinity for electrons, and of the ionisation energy less Φ for holes. A negative barrier means that carriers spill in. Real interfaces have states of their own, which draw the barriers toward a common value. The metals' work functions come from (111) slabs, calculated in r²SCAN+rVV10 by the same method. For each, the Fermi level and the planar average were:

```
Al, 9 layers, 20×20×1 mesh

 E-fermi :   4.0038     XC(G=0):  -7.6679     alpha+bet : -9.9940

−14.64 8.146; −13.14 8.146; −11.64 8.032; −10.14 3.371; −8.64 −3.695; −7.14 −11.490; −5.64 3.044; −4.14 −6.661; −2.64 −9.401; −1.14 3.188; 0.36 −9.142; 1.86 −6.858; 3.36 3.047; 4.86 −11.383; 6.36 −4.547; 7.86 2.814; 9.36 −13.411; 10.86 7.278; 12.36 8.130; 13.86 8.147; 15.36 8.145
```

So Al has 8.146 − (4.004) = 4.14 eV.

```
Ag, 9 layers, 20×20×1 mesh

 E-fermi :   3.0705     XC(G=0):  -8.9833     alpha+bet : -6.3007

−15.12 7.538; −13.62 7.537; −12.12 7.489; −10.62 5.384; −9.12 −10.134; −7.62 −4.396; −6.12 2.654; −4.62 −13.264; −3.12 0.235; −1.62 −0.237; −0.12 −13.071; 1.38 2.918; 2.88 −5.026; 4.38 −9.917; 5.88 3.656; 7.38 −9.875; 8.88 −4.741; 10.38 3.585; 11.88 7.450; 13.38 7.536; 14.88 7.538
```

So Ag has 7.538 − (3.070) = 4.47 eV.

```
Cu, 10 layers, 22×22×1 mesh

 E-fermi :   1.7365     XC(G=0):  -9.4817     alpha+bet : -7.3724

−14.81 6.679; −13.31 6.674; −11.81 6.627; −10.31 4.255; −8.81 −5.879; −7.31 −8.695; −5.81 −1.137; −4.31 0.255; −2.81 −7.567; −1.31 −7.301; 0.19 0.661; 1.69 −1.623; 3.19 −9.003; 4.69 −5.147; 6.19 1.355; 7.69 −3.765; 9.19 −9.046; 10.69 5.743; 12.19 6.656; 13.69 6.675; 15.19 6.680
```

So Cu has 6.679 − (1.736) = 4.94 eV.

```
Pt, 9 layers, 20×20×1 mesh

 E-fermi :   4.3449     XC(G=0): -10.1580     alpha+bet : -9.2344

−14.69 10.172; −13.19 10.170; −11.69 10.127; −10.19 6.765; −8.69 −10.223; −7.19 −10.721; −5.69 3.965; −4.19 −12.144; −2.69 −10.215; −1.19 3.995; 0.31 −12.902; 1.81 −9.117; 3.31 3.831; 4.81 −13.684; 6.31 −8.427; 7.81 4.113; 9.31 −14.334; 10.81 9.616; 12.31 10.164; 13.81 10.171; 15.31 10.172
```

So Pt has 10.172 − (4.345) = 5.83 eV.

The barriers are those on (101) in the HSE06-shifted levels, whose ionisation energy is 7.88 eV and affinity 4.95 eV. Another face's differ as its edges do.

| Metal | Φ on (111) (eV) | Barrier for electrons (eV) | Barrier for holes (eV) |
| --- | --- | --- | --- |
| Al | 4.14 | −0.81 | 3.74 |
| Ag | 4.47 | −0.48 | 3.41 |
| Cu | 4.94 | 0.00 | 2.93 |
| Pt | 5.83 | 0.88 | 2.05 |

### Wall times

VASP, r²SCAN+rVV10+U: the crystal of 21 atoms on a 4×4×2 mesh took 7 minutes on a machine with 60 CPU cores. VASP, HSE06 and r²SCAN+rVV10+U together: the crystal of 21 atoms on a 2×2×1 mesh took 11 minutes on a machine with 60 CPU cores.

### Result

On (101), the lowest of the faces that give band edges in DFT, the ionisation energy is 7.88 ± 0.08 eV and the electron affinity 4.95 ± 0.08 eV in the HSE06-shifted levels, with a gap of 2.93 eV. The error in eV is 0.047 for the inner cores' scatter, 0.058 for the last step of the relaxation, 0.001 for the mesh and 0.040 for the hybrid's shift, which combine as √(0.047² + 0.058² + 0.001² + 0.040²) = 0.085, and leaves out the functional's own. In r²SCAN+rVV10+U they are 7.35 and 5.16 eV. In the HSE06-shifted levels they are 7.59 and 4.66 eV on (010), 7.84 and 4.91 eV on (1 0 −2) and 8.33 and 5.40 eV on (001).

By the Schottky–Mott rule, which ignores the interface's own states, the barrier for electrons from Al is none, and that for holes from Pt is 2.05 eV. Water's redox levels weren't simulated, so nothing is claimed about splitting it.

### Limits

The faces are clean and in vacuum. Water, adsorbates or another termination add dipoles, which would move these levels. Spin–orbit coupling is left out, and would move an edge that lies on a heavy element. An edge that lies in a shell with a U moves with that U, whose own error isn't in the bar, and multiplets are left out.

## Adsorption of small molecules on Li₄Fe₂SnBr₁₄, polymorph S90

### Set-up

The slabs are cut from polymorph S90, as DFT relaxed it. Its indices are those of the surface energies.

The adsorption energy is E = E_both − E_slab − E_molecule, which is negative where the molecule binds. It bears on how the crystal takes to air, and on its use as a sensor or a catalyst.

The face is (101), on its best cut. It is in a slab of 63 atoms whose surface cell is 6.72 by 15.83 Å at 93.9°, with one molecule in it. The sites are searched in PET-MAD, an open machine-learned potential trained on r²SCAN, with the D3 dispersion correction added. In each try the molecule is turned at random, lowered at a random place until it touches, and relaxed together with 9 of the slab's atoms. Those over 4 Å under the top are held. So are the magnetic atoms and their nearest neighbours, out to 1.15 times each one's shortest distance, where PET-OMat had relaxed them, since PET-MAD has no spin. Any binding to them is therefore unsure, in either direction. Water is also started split, as OH and H. A molecule counts as split if its own bonds have changed. After each try the molecule is taken away and the face relaxed again. If that lies over 0.05 eV under the clean face, the molecule has also set off a change of the face, and E_slab is the changed face's energy. A try doesn't count if it gains over 6 eV, if it only swaps an H with the slab, or if the molecule or a piece of it ends over 4.5 Å from the slab.

### The search

PET-MAD returned −221.1180 eV for the clean slab, and the following for the molecules alone.

| Molecule | Energy (eV) | Bonds (Å) |
| --- | --- | --- |
| H₂O | −15.3019 | O–H 0.96, O–H 0.96 |
| CO₂ | −24.7570 | C–O 1.16, C–O 1.16 |
| CO | −16.0395 | O–C 1.13 |
| NH₃ | −20.7768 | N–H 1.01, N–H 1.01, N–H 1.01 |

#### H₂O

The contacts are the shortest distance from each of the molecule's elements to the slab, and name the molecule's atom first. The height is its mean above the face's outermost atom.

| Started | Ended | Energy (eV) | E_slab (eV) | Adsorption energy (eV) | Its bonds (Å) | Closest contacts (Å) | Height (Å) | Face's largest move (Å) | Counts |
| --- | --- | --- | --- | --- | --- | --- | --- | --- | --- |
| whole | whole | −237.2928 | −221.1180 | −0.873 | O–H 0.96, O–H 0.97 | O–Li 1.89, H–Li 2.45 | 0.44 | 2.39 | yes, though still falling |
| split | whole | −236.7419 | −221.1180 | −0.322 | O–H 0.96, O–H 0.96 | O–Li 2.68, H–Li 3.01 | 0.59 | 0.29 | yes, though still falling |
| split | whole | −236.7133 | −221.1180 | −0.293 | O–H 0.96, O–H 0.96 | H–Br 2.80, O–Br 3.52 | 1.96 | 0.03 | yes |
| split | whole | −236.7130 | −221.1180 | −0.293 | O–H 0.96, O–H 0.96 | H–Br 2.72, O–Br 3.10 | 0.16 | 0.05 | yes |
| whole | whole | −236.7031 | −221.1180 | −0.283 | O–H 0.96, O–H 0.96 | H–Br 2.74, O–Br 3.55 | 1.88 | 0.03 | yes |
| whole | whole | −236.6952 | −221.1180 | −0.275 | O–H 0.96, O–H 0.96 | H–Br 2.65, O–Br 3.05 | 0.86 | 0.05 | yes |
| whole | whole | −236.6883 | −221.1180 | −0.268 | O–H 0.96, O–H 0.96 | H–Br 2.62, O–Br 3.54 | 0.89 | 0.08 | yes |
| whole | whole | −236.6862 | −221.1180 | −0.266 | O–H 0.96, O–H 0.96 | H–Br 3.06, O–Br 3.18 | 1.15 | 0.06 | yes |
| whole | whole | −236.6744 | −221.1180 | −0.254 | O–H 0.96, O–H 0.96 | H–Br 2.91, O–Br 3.78 | 2.09 | 0.03 | yes |
| whole | whole | −236.6680 | −221.1180 | −0.248 | O–H 0.96, O–H 0.96 | H–Br 2.91, O–Br 3.47 | 1.12 | 0.05 | yes |
| split | whole | −236.6668 | −221.1180 | −0.247 | O–H 0.96, O–H 0.96 | H–Br 3.08, O–Br 3.52 | 1.05 | 0.04 | yes, though still falling |
| whole | whole | −236.6663 | −221.1180 | −0.246 | O–H 0.96, O–H 0.96 | H–Br 2.85, O–Br 3.59 | 1.26 | 0.04 | yes |
| whole | whole | −236.6575 | −221.1180 | −0.238 | O–H 0.96, O–H 0.96 | H–Br 2.63, O–Br 3.38 | 1.84 | 0.03 | yes |
| whole | whole | −236.6537 | −221.1180 | −0.234 | O–H 0.96, O–H 0.96 | H–Br 3.10, O–Br 3.77 | 1.40 | 0.03 | yes |
| whole | whole | −236.6406 | −221.1180 | −0.221 | O–H 0.96, O–H 0.96 | H–Br 3.17, O–Br 3.84 | 1.54 | 0.04 | yes |
| whole | whole | −236.6085 | −221.1180 | −0.189 | O–H 0.96, O–H 0.96 | H–Br 2.95, O–Br 3.59 | 2.84 | 0.05 | yes |
| whole | whole | −236.6023 | −221.1180 | −0.182 | O–H 0.96, O–H 0.96 | H–Br 3.04, O–Br 3.62 | 1.66 | 0.04 | yes |
| whole | whole | −236.5928 | −221.1180 | −0.173 | O–H 0.96, O–H 0.96 | H–Br 2.79, O–Br 3.66 | 2.66 | 0.04 | yes |
| split | split | −234.3282 | −221.1180 | 2.092 | O–H 0.96 | H–Br 1.44, O–Li 1.74 | −0.60 | 0.78 | yes |
| split | split | −234.1030 | −221.1180 | 2.317 | O–H 0.96 | H–Br 1.47, O–Li 1.73 | −0.16 | 2.24 | yes, though still falling |
| split | split | −233.9080 | −221.1180 | 2.512 | O–H 0.97 | H–Br 1.47, O–Fe 2.05 | −1.20 | 0.10 | yes |
| split | split | −233.8231 | −221.1180 | 2.597 | O–H 0.97 | H–Fe 1.53, O–Br 1.92 | 0.24 | 0.20 | yes |
| split | split | −233.8167 | −221.1180 | 2.603 | O–H 0.96 | H–Br 1.50, O–Fe 2.09 | −0.01 | 0.08 | yes, though still falling |
| split | split | −233.6568 | −221.1180 | 2.763 | O–H 0.97 | H–Br 1.48, O–Li 1.88 | 0.30 | 0.56 | yes |
| split | split | −233.4674 | −221.1180 | 2.952 | O–H 0.97 | H–Br 1.47, O–Br 2.07 | 0.44 | 1.88 | yes |
| split | split | −233.3138 | −221.1180 | 3.106 | O–H 0.97 | H–Br 1.49, O–Li 2.02 | −0.32 | 0.70 | yes, though still falling |
| split | split | −233.2830 | −221.1180 | 3.137 | O–H 1.00 | H–Br 1.44, O–Li 2.23 | 0.18 | 0.38 | yes, though still falling |
| split | split | −232.8431 | −221.1180 | 3.577 | O–H 0.98 | H–Br 1.44, O–Br 1.85 | −1.60 | 2.35 | yes |

#### CO₂

| Started | Ended | Energy (eV) | E_slab (eV) | Adsorption energy (eV) | Its bonds (Å) | Closest contacts (Å) | Height (Å) | Face's largest move (Å) | Counts |
| --- | --- | --- | --- | --- | --- | --- | --- | --- | --- |
| whole | whole | −246.3785 | −221.1180 | −0.503 | C–O 1.15, C–O 1.16 | O–Li 2.10, C–Li 3.08 | 2.02 | 0.32 | yes |
| whole | whole | −246.2522 | −221.1180 | −0.377 | C–O 1.16, C–O 1.16 | O–Br 3.55, C–Br 3.67 | 1.10 | 0.04 | yes |
| whole | whole | −246.2402 | −221.1180 | −0.365 | C–O 1.16, C–O 1.16 | O–Br 3.41, C–Br 3.61 | 0.87 | 0.06 | yes |
| whole | whole | −246.2277 | −221.1180 | −0.353 | C–O 1.16, C–O 1.16 | C–Br 3.62, O–Br 3.63 | 1.53 | 0.05 | yes |
| whole | whole | −246.2269 | −221.1180 | −0.352 | C–O 1.16, C–O 1.16 | O–Br 3.57, C–Br 3.65 | 1.57 | 0.06 | yes |
| whole | whole | −246.2236 | −221.1180 | −0.349 | C–O 1.16, C–O 1.16 | O–Br 3.51, C–Br 3.56 | 1.96 | 0.04 | yes |
| whole | whole | −246.2229 | −221.1180 | −0.348 | C–O 1.16, C–O 1.16 | O–Br 3.42, C–Br 3.51 | 2.07 | 0.04 | yes |
| whole | whole | −246.2152 | −221.1180 | −0.340 | C–O 1.16, C–O 1.16 | O–Br 3.43, C–Br 3.86 | 2.25 | 0.06 | yes |
| whole | whole | −246.2113 | −221.1180 | −0.336 | C–O 1.16, C–O 1.16 | O–Br 3.30, C–Br 3.44 | 2.14 | 0.07 | yes |
| whole | whole | −246.1998 | −221.1180 | −0.325 | C–O 1.16, C–O 1.16 | O–Br 3.47, C–Br 3.50 | 3.17 | 0.03 | yes |
| whole | whole | −246.1820 | −221.1180 | −0.307 | C–O 1.16, C–O 1.16 | O–Br 3.49, C–Br 3.66 | 2.28 | 0.07 | yes |
| whole | whole | −246.1710 | −221.1180 | −0.296 | C–O 1.16, C–O 1.16 | C–Br 3.52, O–Br 3.69 | 2.60 | 0.05 | yes |
| whole | whole | −246.1705 | −221.1180 | −0.295 | C–O 1.16, C–O 1.16 | C–Br 3.57, O–Br 3.70 | 1.98 | 0.04 | yes |
| whole | whole | −246.1352 | −221.1180 | −0.260 | C–O 1.16, C–O 1.16 | O–Br 3.59, C–Br 4.57 | 3.45 | 0.03 | yes |

#### CO

| Started | Ended | Energy (eV) | E_slab (eV) | Adsorption energy (eV) | Its bonds (Å) | Closest contacts (Å) | Height (Å) | Face's largest move (Å) | Counts |
| --- | --- | --- | --- | --- | --- | --- | --- | --- | --- |
| whole | whole | −237.5211 | −221.1180 | −0.364 | O–C 1.12 | C–Li 2.31, O–Li 3.44 | 1.70 | 0.22 | yes |
| whole | whole | −237.3617 | −221.1180 | −0.204 | O–C 1.13 | C–Br 3.38, O–Br 3.64 | 2.15 | 0.05 | yes |
| whole | whole | −237.3589 | −221.1180 | −0.201 | O–C 1.13 | O–Br 3.52, C–Br 3.83 | 1.31 | 0.03 | yes |
| whole | whole | −237.3558 | −221.1180 | −0.198 | O–C 1.13 | O–Br 3.50, C–Br 3.54 | 2.01 | 0.04 | yes |
| whole | whole | −237.3442 | −221.1180 | −0.187 | O–C 1.13 | O–Br 3.29, C–Br 3.73 | 0.88 | 0.03 | yes |
| whole | whole | −237.3259 | −221.1180 | −0.168 | O–C 1.12 | O–Br 3.49, C–Br 3.77 | 1.86 | 0.04 | yes |
| whole | whole | −237.3111 | −221.1180 | −0.154 | O–C 1.13 | O–Br 3.69, C–Br 3.72 | 1.55 | 0.07 | yes |
| whole | whole | −237.3101 | −221.1180 | −0.153 | O–C 1.13 | C–Br 3.68, O–Br 3.96 | 2.05 | 0.05 | yes |
| whole | whole | −237.3004 | −221.1180 | −0.143 | O–C 1.13 | C–Br 3.43, O–Br 3.56 | 3.14 | 0.05 | yes |
| whole | whole | −237.2971 | −221.1180 | −0.140 | O–C 1.13 | C–Br 3.65, O–Br 3.86 | 2.58 | 0.02 | yes |
| whole | whole | −237.2879 | −221.1180 | −0.130 | O–C 1.13 | O–Br 3.59, C–Br 3.63 | 1.63 | 0.04 | yes |
| whole | whole | −237.2690 | −221.1180 | −0.112 | O–C 1.13 | C–Br 3.53, O–Br 3.63 | 1.93 | 0.04 | yes |
| whole | whole | −237.2644 | −221.1180 | −0.107 | O–C 1.13 | C–Br 3.52, O–Br 3.60 | 2.38 | 0.06 | yes |
| whole | whole | −237.2556 | −221.1180 | −0.098 | O–C 1.12 | O–Br 3.69, C–Br 4.23 | 2.58 | 0.02 | yes |

#### NH₃

| Started | Ended | Energy (eV) | E_slab (eV) | Adsorption energy (eV) | Its bonds (Å) | Closest contacts (Å) | Height (Å) | Face's largest move (Å) | Counts |
| --- | --- | --- | --- | --- | --- | --- | --- | --- | --- |
| whole | whole | −242.7490 | −221.1180 | −0.854 | N–H 1.01, N–H 1.01, N–H 1.01 | N–Li 2.04, H–Li 2.55 | 1.35 | 0.47 | yes |
| whole | whole | −242.6475 | −221.1180 | −0.753 | N–H 1.01, N–H 1.01, N–H 1.01 | N–Li 2.02, H–Li 2.50 | 1.12 | 1.61 | yes |
| whole | whole | −242.2776 | −221.1180 | −0.383 | N–H 1.01, N–H 1.01, N–H 1.01 | H–Br 2.93, N–Br 2.98 | 0.62 | 0.04 | yes |
| whole | whole | −242.2181 | −221.1180 | −0.323 | N–H 1.01, N–H 1.01, N–H 1.01 | H–Br 3.13, N–Li 3.29 | 0.96 | 0.07 | yes |
| whole | whole | −242.2009 | −221.1180 | −0.306 | N–H 1.01, N–H 1.01, N–H 1.01 | H–Br 2.93, N–Br 3.35 | 1.30 | 0.06 | yes |
| whole | whole | −242.1817 | −221.1180 | −0.287 | N–H 1.01, N–H 1.01, N–H 1.01 | N–Br 3.02, H–Br 3.09 | 1.49 | 0.05 | yes |
| whole | whole | −242.1651 | −221.1180 | −0.270 | N–H 1.01, N–H 1.01, N–H 1.01 | H–Br 3.14, N–Br 3.46 | 1.36 | 0.06 | yes |
| whole | whole | −242.1611 | −221.1180 | −0.266 | N–H 1.01, N–H 1.01, N–H 1.01 | H–Br 3.20, N–Br 3.64 | 1.73 | 0.05 | yes |
| whole | whole | −242.1262 | −221.1180 | −0.231 | N–H 1.01, N–H 1.01, N–H 1.01 | H–Br 3.10, N–Br 4.05 | 1.95 | 0.02 | yes |
| whole | whole | −242.1182 | −221.1180 | −0.223 | N–H 1.01, N–H 1.01, N–H 1.01 | N–Br 3.24, H–Br 3.28 | 2.07 | 0.03 | yes |
| whole | whole | −242.1143 | −221.1180 | −0.220 | N–H 1.01, N–H 1.01, N–H 1.01 | H–Br 3.17, N–Br 3.79 | 2.15 | 0.04 | yes |
| whole | whole | −242.1070 | −221.1180 | −0.212 | N–H 1.01, N–H 1.01, N–H 1.01 | H–Br 3.39, N–Br 3.78 | 1.93 | 0.04 | yes |
| whole | whole | −242.1047 | −221.1180 | −0.210 | N–H 1.01, N–H 1.01, N–H 1.01 | H–Br 2.87, N–Br 3.80 | 3.32 | 0.07 | yes |
| whole | whole | −242.0625 | −221.1180 | −0.168 | N–H 1.01, N–H 1.01, N–H 1.01 | H–Br 3.08, N–Br 3.49 | 2.41 | 0.03 | yes |

For the most strongly bound try, H₂O, E = −237.2928 − (−221.1180) − (−15.3019) = −0.873 eV. The whole search took 10 minutes on a machine with 60 CPU cores.

### The check in DFT

These lowest tries are run as they are in r²SCAN+rVV10+U, with a dipole correction, a 600 eV cutoff and a 2×1×1 mesh. Forces remain, since DFT relaxes nothing here and the held atoms never moved. Some spins start up and the others down, as in the lowest order that fits the crystal's cell. No other order or filling of the orbitals was tried in the slabs. U is 2.2 eV on Fe, as calculated for this crystal. The crystal's cell and atoms were relaxed without U, and are kept. For the clean slab VASP printed:

```
       N       E                     dE             d eps       ncg     rms          rms(c)
DAV:   1    -0.823419846705E+03   -0.82342E+03   -0.10704E+01  4185   0.282E+01    0.912E+00
DAV:   2    -0.822882914955E+03    0.53693E+00   -0.25157E+00  4635   0.279E+01    0.430E+00
DAV:   3    -0.822935611861E+03   -0.52697E-01   -0.71698E-01  4800   0.613E+00    0.424E+00
DAV:   4    -0.822944614490E+03   -0.90026E-02   -0.62570E-02  4755   0.167E+00    0.441E+00
DAV:   5    -0.822940485697E+03    0.41288E-02   -0.32334E-02  4170   0.315E+00    0.449E+00
DAV:   6    -0.822884335177E+03    0.56151E-01   -0.41736E-01  4155   0.568E+00    0.624E+00
DAV:   7    -0.822891423070E+03   -0.70879E-02   -0.19366E-01  4530   0.173E+00    0.855E+00
DAV:   8    -0.822921715052E+03   -0.30292E-01   -0.78671E-02  4530   0.211E+00    0.569E+00
DAV:   9    -0.822914281622E+03    0.74334E-02   -0.45265E-01  4230   0.345E+00    0.289E+00
DAV:  10    -0.822902051905E+03    0.12230E-01   -0.18933E-01  4725   0.182E+00    0.557E+00
DAV:  11    -0.822933691610E+03   -0.31640E-01   -0.14948E-01  4320   0.216E+00    0.923E-01
DAV:  12    -0.822938486880E+03   -0.47953E-02   -0.34831E-02  4665   0.857E-01    0.172E-01
DAV:  13    -0.822938937256E+03   -0.45038E-03   -0.25603E-03  4530   0.318E-01    0.180E-01
DAV:  14    -0.822939490255E+03   -0.55300E-03   -0.43805E-04  3165   0.202E-01    0.401E-02
DAV:  15    -0.822939882374E+03   -0.39212E-03   -0.33901E-04  2490   0.115E-01    0.301E-02
DAV:  16    -0.822940323096E+03   -0.44072E-03   -0.96270E-05  2025   0.960E-02    0.533E-02
DAV:  17    -0.822940944359E+03   -0.62126E-03   -0.45387E-04  2910   0.109E-01    0.551E-02
DAV:  18    -0.822941283558E+03   -0.33920E-03   -0.13040E-04  2220   0.940E-02    0.374E-02
DAV:  19    -0.822941645164E+03   -0.36161E-03   -0.15039E-04  2250   0.852E-02    0.218E-02
DAV:  20    -0.822941955087E+03   -0.30992E-03   -0.85295E-05  2010   0.954E-02    0.127E-02
DAV:  21    -0.822942278124E+03   -0.32304E-03   -0.31113E-04  2565   0.897E-02    0.727E-03
DAV:  22    -0.822942356492E+03   -0.78368E-04   -0.39346E-05  1920   0.749E-02    0.559E-03
DAV:  23    -0.822942456902E+03   -0.10041E-03   -0.35873E-05  1920   0.669E-02    0.391E-03
DAV:  24    -0.822942529356E+03   -0.72454E-04   -0.33661E-05  1920   0.683E-02    0.284E-03
DAV:  25    -0.822942583817E+03   -0.54461E-04   -0.32308E-05  1920   0.608E-02
   1 F= -.82294258E+03 E0= -.82294258E+03  d E =-.140820E-28  mag=     0.0000

  FREE ENERGIE OF THE ION-ELECTRON SYSTEM (eV)
  ---------------------------------------------------
  free  energy   TOTEN  =      -822.94258382 eV

  energy  without entropy=     -822.94258382  energy(sigma->0) =     -822.94258382

 dipolmoment           0.000000      0.000000     -0.003501 electrons x Angstroem
```

With H₂O:

```
       N       E                     dE             d eps       ncg     rms          rms(c)
DAV:   1    -0.838886206278E+03   -0.83889E+03   -0.11155E+01  4260   0.270E+01    0.777E+00
DAV:   2    -0.838729739630E+03    0.15647E+00   -0.21952E+00  4770   0.210E+01    0.465E+00
DAV:   3    -0.838765849125E+03   -0.36109E-01   -0.37537E-01  4800   0.398E+00    0.425E+00
DAV:   4    -0.838764789942E+03    0.10592E-02   -0.13356E-01  4215   0.487E+00    0.256E+00
DAV:   5    -0.838768969459E+03   -0.41795E-02   -0.73241E-02  4710   0.262E+00    0.113E+00
DAV:   6    -0.838769685742E+03   -0.71628E-03   -0.20235E-02  4770   0.141E+00    0.579E-01
DAV:   7    -0.838768697062E+03    0.98868E-03   -0.35237E-03  4665   0.487E-01    0.277E-01
DAV:   8    -0.838768649410E+03    0.47652E-04   -0.19959E-03  4155   0.419E-01    0.121E-01
DAV:   9    -0.838768973218E+03   -0.32381E-03   -0.11461E-03  4230   0.218E-01    0.504E-02
DAV:  10    -0.838769187034E+03   -0.21382E-03   -0.14327E-04  2190   0.128E-01    0.343E-02
DAV:  11    -0.838769691489E+03   -0.50445E-03   -0.11911E-04  2025   0.110E-01    0.179E-02
DAV:  12    -0.838770133749E+03   -0.44226E-03   -0.42550E-04  2745   0.114E-01    0.130E-02
DAV:  13    -0.838770300390E+03   -0.16664E-03   -0.58177E-05  1740   0.944E-02    0.121E-02
DAV:  14    -0.838770811338E+03   -0.51095E-03   -0.19477E-04  2235   0.103E-01    0.974E-03
DAV:  15    -0.838771147822E+03   -0.33648E-03   -0.32663E-04  2520   0.994E-02    0.663E-03
DAV:  16    -0.838771246052E+03   -0.98230E-04   -0.44229E-05  1740   0.795E-02    0.541E-03
DAV:  17    -0.838771366631E+03   -0.12058E-03   -0.39688E-05  1785   0.732E-02    0.423E-03
DAV:  18    -0.838771470911E+03   -0.10428E-03   -0.40351E-05  1815   0.683E-02    0.291E-03
DAV:  19    -0.838771530365E+03   -0.59455E-04   -0.36821E-05  1740   0.730E-02 
   1 F= -.83877153E+03 E0= -.83877153E+03  d E =-.200061E-48  mag=     0.0000

  FREE ENERGIE OF THE ION-ELECTRON SYSTEM (eV)
  ---------------------------------------------------
  free  energy   TOTEN  =      -838.7715303654 eV

  energy  without entropy=     -838.7715303654  energy(sigma->0) =     -838.77153037

 dipolmoment           0.000000      0.000000     -0.299900 electrons x Angstroem

 POSITION                                       TOTAL-FORCE (eV/Angst)
 -----------------------------------------------------------------------------------
      3.22037      2.34963     23.30487         0.015962      0.033127      0.051424
      3.13801      3.83592     22.96640         0.043562      0.080728     -0.029408
     -0.12557      9.20094      9.40076        -0.033202     -0.013720     -0.081597
      1.09154      1.00399      8.60440        -0.037049     -0.023627     -0.062397
      1.13531      3.30535     11.23306         0.008192      0.025838     -0.036940
      2.45945     11.80410     11.98321         0.031226      0.014413     -0.012068
      4.44722      4.63223     12.81356         0.004101     -0.068460      0.008576
      5.69492     12.95466     13.65801        -0.014379      0.009185      0.001213
     -1.02079     15.35125     16.56435        -0.007680      0.014965     -0.075972
      1.29492      7.87983     17.40880         0.001671      0.052773      0.002117
      3.28269      0.70797     18.23915         0.069670      0.167928     -0.156579
      4.55519      9.13925     19.04513         0.027313     -0.032188     -0.078723
      4.61909     11.50033     21.59222         0.022557      0.001039      0.067867
      1.16243      2.72148     22.02366        -0.001338      0.120664     -0.005091
      2.58985      3.07465     23.21769        -0.069002     -0.107334     -0.015833
      5.74254     12.64858      9.04902         0.020291      0.004845     -0.080683
      2.28036      7.54700     10.45101         0.013693     -0.042686     -0.026699
      4.56136      8.67283     14.50043         0.060785     -0.001081      0.110622
      1.18077      3.83924     15.72193        -0.006026     -0.007860     -0.075547
      3.46178      4.96506     19.77135         0.591134     -0.404248     -0.046390
      5.65078     15.65734     21.17334        -0.501577     -0.324597     -0.103737
      5.71392      2.29300      7.49854        -0.027549     -0.038435      0.038156
      5.69519     14.50845      7.66344        -0.007188      0.082821     -0.086726
      0.18806     11.01246      7.80382         0.012912     -0.055132     -0.023965
      1.09317      7.14308      8.48509        -0.031879      0.020535     -0.042554
      2.36684      3.37693      8.82753        -0.009257      0.002156      0.010355
      2.29111     15.68168      9.25528         0.039621      0.006870     -0.007004
      3.58616     11.86994      9.51326        -0.126593     -0.034332      0.033402
      4.48670      7.97525      9.94458         0.115358      0.036944     -0.059952
      5.59251      4.48292     10.42169         0.009053      0.006689      0.005081
      6.59956      0.96038     10.86377         0.015093     -0.003924     -0.007525
      0.14419     13.05966     11.09413         0.068880      0.031044      0.112773
      1.23194      9.40552     11.50808        -0.050628      0.079411      0.003973
      2.14142      5.76910     11.96808        -0.002960     -0.089826      0.063025
      3.37270      2.20114     12.17552        -0.005370     -0.007479      0.007691
      3.45334     14.15378     12.73723         0.039152      0.025801     -0.040402
      4.65276     10.52659     13.01306        -0.000615      0.108574     -0.121329
      5.66119      6.92693     13.42259         0.034582     -0.077741     -0.019975
      0.02077      3.23760     13.75529        -0.052788     -0.020368      0.066784
      0.20136     15.34300     14.14824         0.008847     -0.029029      0.023434
      1.24389     11.82874     14.55117         0.014344      0.036710     -0.012279
      2.34485      8.14834     14.93514        -0.135650     -0.020050     -0.001547
      3.39728      4.36373     15.28722         0.114148      0.026677     -0.015502
      4.49824      0.68332     15.67119        -0.024349     -0.072214      0.055210
      4.47277     12.96292     16.07412        -0.005316      0.010754      0.019662
      5.72136      9.27446     16.46707         0.020995      0.009498     -0.079950
      0.08095      5.58514     16.79977        -0.029980      0.090913      0.024172
      1.08937      1.98547     17.20930        -0.016826     -0.145389      0.120833
      1.22079     14.15213     17.48513        -0.071184     -0.041452      0.135669
      2.36943     10.31092     18.04684        -0.043630      0.023708      0.073598
      3.60072      6.74296     18.25428        -0.019017      0.212796     -0.143075
      4.51019      3.10654     18.71428        -0.134404      0.034435      0.163192
      4.52994     15.24625     19.12823         0.019418     -0.049871      0.098170
      5.82048     11.51435     19.34487         0.042033      0.070399      0.029186
      0.13281      8.02714     19.79861         0.028754      0.008761      0.081379
      1.25544      4.53682     20.27778        -0.541419     -0.150027      0.091870
      2.15597      0.64212     20.70910         0.276060      0.105418      0.090803
      2.35505     12.62148     20.96588        -0.005223      0.088132      0.010702
      3.34927      9.14239     21.41575        -0.045231     -0.000487      0.021707
      4.64897      5.36898     21.73727        -0.010297      0.065053      0.192609
      5.55407      1.49961     22.41854         0.249826      0.237056     -0.031213
      5.69812     13.79746     22.55892         0.013947     -0.007763      0.035447
     -0.00871     10.28130     22.72671         0.064207     -0.041377     -0.055136
      4.49660      2.14698      9.77754        -0.013535      0.012677     -0.094597
      2.33706     14.15296     15.11118         0.033639      0.052642     -0.116277
      1.22232     10.36125     20.43754        -0.049884     -0.101282     -0.004032
 -----------------------------------------------------------------------------------
    total drift:                                0.052215     -0.025616     -0.024135
```

For H₂O alone:

```
  FREE ENERGIE OF THE ION-ELECTRON SYSTEM (eV)
  ---------------------------------------------------
  free  energy   TOTEN  =       -15.0643654656 eV

  energy  without entropy=      -15.0643654656  energy(sigma->0) =      -15.06436547
```

So E = −838.7715 − (−822.9426) − (−15.0644) = −0.765 eV, against PET-MAD's −0.873. The largest force on the molecule's atoms is 0.13 eV/Å.

With NH₃:

```
       N       E                     dE             d eps       ncg     rms          rms(c)
DAV:   1    -0.844349186643E+03   -0.84435E+03   -0.12169E+01  4380   0.409E+01    0.895E+00
DAV:   2    -0.843924000575E+03    0.42519E+00   -0.33588E+00  4665   0.292E+01    0.520E+00
DAV:   3    -0.843984377050E+03   -0.60376E-01   -0.55470E-01  4800   0.546E+00    0.461E+00
DAV:   4    -0.843976526590E+03    0.78505E-02   -0.91888E-02  4575   0.327E+00    0.364E+00
DAV:   5    -0.843955960555E+03    0.20566E-01   -0.11508E-01  4545   0.340E+00    0.126E+00
DAV:   6    -0.843967307231E+03   -0.11347E-01   -0.12135E-01  4680   0.199E+00    0.913E-01
DAV:   7    -0.843966271549E+03    0.10357E-02   -0.10864E-02  4770   0.706E-01    0.576E-01
DAV:   8    -0.843964367492E+03    0.19041E-02   -0.33861E-03  4425   0.470E-01    0.320E-01
DAV:   9    -0.843963135138E+03    0.12324E-02   -0.33373E-03  4380   0.409E-01    0.144E-01
DAV:  10    -0.843963181667E+03   -0.46529E-04   -0.13617E-03  4125   0.237E-01    0.604E-02
DAV:  11    -0.843963460323E+03   -0.27866E-03   -0.34265E-04  2400   0.143E-01    0.413E-02
DAV:  12    -0.843964150830E+03   -0.69051E-03   -0.46080E-04  2850   0.204E-01    0.304E-02
DAV:  13    -0.843964614314E+03   -0.46348E-03   -0.71149E-04  2850   0.152E-01    0.228E-02
DAV:  14    -0.843964961678E+03   -0.34736E-03   -0.44155E-04  2355   0.121E-01    0.166E-02
DAV:  15    -0.843965380706E+03   -0.41903E-03   -0.26675E-04  2490   0.973E-02    0.130E-02
DAV:  16    -0.843965725756E+03   -0.34505E-03   -0.67018E-05  1860   0.894E-02    0.829E-03
DAV:  17    -0.843965944451E+03   -0.21870E-03   -0.79016E-05  1815   0.100E-01    0.584E-03
DAV:  18    -0.843966074796E+03   -0.13034E-03   -0.77897E-05  1860   0.871E-02    0.582E-03
DAV:  19    -0.843966202700E+03   -0.12790E-03   -0.81633E-05  1770   0.957E-02    0.488E-03
DAV:  20    -0.843966281070E+03   -0.78370E-04   -0.57452E-05  1800   0.854E-02    0.315E-03
DAV:  21    -0.843966376725E+03   -0.95655E-04   -0.12879E-04  1980   0.836E-02    0.305E-03
DAV:  22    -0.843966391319E+03   -0.14594E-04   -0.44856E-05  1740   0.786E-02
   1 F= -.84396639E+03 E0= -.84396639E+03  d E =-.464354E-70  mag=     0.0000

  FREE ENERGIE OF THE ION-ELECTRON SYSTEM (eV)
  ---------------------------------------------------
  free  energy   TOTEN  =      -843.96639132 eV

  energy  without entropy=     -843.96639132  energy(sigma->0) =     -843.96639132

 dipolmoment           0.000000      0.000000     -0.411806 electrons x Angstroem

 POSITION                                       TOTAL-FORCE (eV/Angst)
 -----------------------------------------------------------------------------------
      2.90866     10.73069     23.93757        -0.108371     -0.040911      0.035969
      3.27064     12.30233     24.15282        -0.037209      0.079381      0.026546
      4.33077     11.15127     24.61673         0.031224     -0.004101      0.104624
     -0.12557      9.20094      9.40076        -0.033527     -0.016131     -0.079258
      1.09154      1.00399      8.60440        -0.036131     -0.023385     -0.063388
      1.13531      3.30535     11.23306         0.011998      0.029513     -0.049149
      2.45945     11.80410     11.98321         0.029054      0.010838     -0.005461
      4.44722      4.63223     12.81356         0.005460     -0.059172     -0.017827
      5.69492     12.95466     13.65801        -0.013611      0.004474      0.013792
     -1.02079     15.35125     16.56435        -0.014310     -0.034003     -0.033049
      1.29492      7.87983     17.40880        -0.013422      0.103451     -0.000536
      3.28269      0.70797     18.23915        -0.016738     -0.046077     -0.018329
      4.57145      9.18936     19.04288        -0.007251      0.003283     -0.026982
      4.44730     11.39278     22.01305         0.076339      0.058303      0.020590
      5.89023      3.31971     20.82146         0.005334     -0.028915      0.080452
      3.66446     11.40510     23.89847         0.061239     -0.050653     -0.094395
      5.74254     12.64858      9.04902         0.022004      0.001777     -0.071462
      2.28036      7.54700     10.45101         0.014422     -0.029537     -0.031173
      4.56136      8.67283     14.50043         0.065891      0.027682      0.121849
      1.18077      3.83924     15.72193        -0.034909     -0.018640     -0.125740
      3.46178      4.96506     19.77135         0.016092      0.053810     -0.030213
      5.65078     15.65734     21.17334         0.005927     -0.077819      0.045452
      5.71392      2.29300      7.49854        -0.027779     -0.033678      0.042460
      5.69519     14.50845      7.66344        -0.006351      0.085646     -0.084852
      0.18806     11.01246      7.80382         0.013573     -0.060101     -0.021714
      1.09317      7.14308      8.48509        -0.029571      0.019615     -0.041394
      2.36684      3.37693      8.82753        -0.006780      0.005732      0.013121
      2.29111     15.68168      9.25528         0.041144      0.012178     -0.003108
      3.58616     11.86994      9.51326        -0.124507     -0.037556      0.032620
      4.48670      7.97525      9.94458         0.113464      0.035004     -0.060448
      5.59251      4.48292     10.42169         0.009655      0.008972      0.008563
      6.59956      0.96038     10.86377         0.013837      0.000910     -0.004610
      0.14419     13.05966     11.09413         0.066904      0.028748      0.105139
      1.23194      9.40552     11.50808        -0.048382      0.070999      0.001212
      2.14142      5.76910     11.96808        -0.001261     -0.097245      0.068241
      3.37270      2.20114     12.17552        -0.005519     -0.004619      0.013538
      3.45334     14.15378     12.73723         0.039361      0.033967     -0.045291
      4.65276     10.52659     13.01306        -0.001459      0.096581     -0.122896
      5.66119      6.92693     13.42259         0.040064     -0.093586     -0.026846
      0.02077      3.23760     13.75529        -0.041528     -0.014266      0.089779
      0.20136     15.34300     14.14824         0.005618     -0.012483      0.005435
      1.24389     11.82874     14.55117         0.011069      0.026213     -0.037285
      2.34485      8.14834     14.93514        -0.138792     -0.031596     -0.002880
      3.39728      4.36373     15.28722         0.127854      0.027476      0.005853
      4.49824      0.68332     15.67119        -0.009486     -0.014085      0.042875
      4.47277     12.96292     16.07412        -0.006155      0.015812      0.003744
      5.72136      9.27446     16.46707         0.017835      0.017750     -0.083237
      0.08095      5.58514     16.79977        -0.038276      0.081827      0.017384
      1.08937      1.98547     17.20930         0.001346     -0.097621      0.124241
      1.22079     14.15213     17.48513        -0.057781     -0.041028      0.060379
      2.36943     10.31092     18.04684        -0.078825     -0.028782     -0.008220
      3.60072      6.74296     18.25428        -0.011828      0.037078     -0.081531
      4.51019      3.10654     18.71428         0.055414     -0.057623      0.025138
      4.52994     15.24625     19.12823        -0.062343     -0.038901     -0.070744
      5.78365     11.48395     19.45862         0.027366      0.059932      0.063252
      0.11744      8.01172     19.78409         0.028335     -0.035162      0.050053
      1.25544      4.53682     20.27778        -0.098413     -0.020700      0.061177
      2.15597      0.64212     20.70910         0.129874      0.041310     -0.020133
      2.32753     12.60360     20.93049        -0.000025      0.008375     -0.011671
      3.33887      9.02738     21.35205        -0.063893      0.007812      0.003323
      4.64897      5.36898     21.73727         0.051091     -0.028081      0.077258
      5.55407      1.49961     22.41854        -0.031097      0.100471      0.043876
      5.69812     13.79746     22.55892         0.046950      0.006634      0.063791
      0.10983     10.17332     22.79825         0.072677     -0.014751     -0.099270
      4.49660      2.14698      9.77754        -0.010127      0.007636     -0.101891
      2.33706     14.15296     15.11118         0.002692     -0.024015     -0.011825
      1.21677     10.34035     20.43107        -0.045454      0.006034      0.115080
 -----------------------------------------------------------------------------------
    total drift:                                0.000595     -0.018200      0.035704
```

For NH₃ alone:

```
  FREE ENERGIE OF THE ION-ELECTRON SYSTEM (eV)
  ---------------------------------------------------
  free  energy   TOTEN  =       -20.1972386413 eV

  energy  without entropy=      -20.1972386413  energy(sigma->0) =      -20.19723864
```

So E = −843.9664 − (−822.9426) − (−20.1972) = −0.827 eV, against PET-MAD's −0.854. The largest force on the molecule's atoms is 0.12 eV/Å.

With CO₂:

```
       N       E                     dE             d eps       ncg     rms          rms(c)
DAV:   1    -0.848537015851E+03   -0.84854E+03   -0.10916E+01  4575   0.322E+01    0.764E+00
DAV:   2    -0.848425489092E+03    0.11153E+00   -0.31117E+00  4995   0.204E+01    0.490E+00
DAV:   3    -0.848454997138E+03   -0.29508E-01   -0.41000E-01  5040   0.415E+00    0.437E+00
DAV:   4    -0.848436222026E+03    0.18775E-01   -0.12236E-01  4635   0.458E+00    0.265E+00
DAV:   5    -0.848431339205E+03    0.48828E-02   -0.13067E-01  4845   0.359E+00    0.115E+00
DAV:   6    -0.848436511290E+03   -0.51721E-02   -0.90414E-02  4935   0.178E+00    0.730E-01
DAV:   7    -0.848435179374E+03    0.13319E-02   -0.10121E-02  5025   0.619E-01    0.427E-01
DAV:   8    -0.848432872254E+03    0.23071E-02   -0.43920E-03  4605   0.503E-01    0.242E-01
DAV:   9    -0.848432015482E+03    0.85677E-03   -0.33653E-03  4665   0.323E-01    0.808E-02
DAV:  10    -0.848432091266E+03   -0.75784E-04   -0.79828E-04  4035   0.212E-01    0.547E-02
DAV:  11    -0.848432290666E+03   -0.19940E-03   -0.30764E-04  2565   0.147E-01    0.392E-02
DAV:  12    -0.848432791302E+03   -0.50064E-03   -0.26490E-04  2625   0.268E-01    0.219E-02
DAV:  13    -0.848432999049E+03   -0.20775E-03   -0.10486E-03  3645   0.121E-01    0.198E-02
DAV:  14    -0.848433161511E+03   -0.16246E-03   -0.38883E-05  2025   0.100E-01    0.167E-02
DAV:  15    -0.848433518583E+03   -0.35707E-03   -0.15150E-04  2505   0.910E-02    0.106E-02
DAV:  16    -0.848433708953E+03   -0.19037E-03   -0.11858E-04  2220   0.925E-02    0.755E-03
DAV:  17    -0.848433798989E+03   -0.90036E-04   -0.59107E-05  1980   0.866E-02    0.550E-03
DAV:  18    -0.848433884329E+03   -0.85340E-04   -0.50874E-05  2025   0.825E-02    0.431E-03
DAV:  19    -0.848433991324E+03   -0.10699E-03   -0.49803E-05  1980   0.736E-02    0.334E-03
DAV:  20    -0.848434059883E+03   -0.68559E-04   -0.47842E-05  2010   0.769E-02    0.285E-03
DAV:  21    -0.848434111994E+03   -0.52111E-04   -0.45742E-05  1980   0.697E-02
   1 F= -.84843411E+03 E0= -.84843411E+03  d E =-.176391E-57  mag=     0.0000

  FREE ENERGIE OF THE ION-ELECTRON SYSTEM (eV)
  ---------------------------------------------------
  free  energy   TOTEN  =      -848.43411199 eV

  energy  without entropy=     -848.43411199  energy(sigma->0) =     -848.43411199

 dipolmoment           0.000000      0.000000     -0.176011 electrons x Angstroem

 POSITION                                       TOTAL-FORCE (eV/Angst)
 -----------------------------------------------------------------------------------
     -0.12557      9.20094      9.40076        -0.034184     -0.015871     -0.076813
      1.09154      1.00399      8.60440        -0.036479     -0.023204     -0.061947
      1.13531      3.30535     11.23306         0.011856      0.029956     -0.048949
      2.45945     11.80410     11.98321         0.028628      0.010777     -0.003506
      4.44722      4.63223     12.81356         0.004977     -0.059226     -0.016267
      5.69492     12.95466     13.65801        -0.013614      0.003973      0.014947
     -1.02079     15.35125     16.56435        -0.013811     -0.032031     -0.034714
      1.29492      7.87983     17.40880        -0.017897      0.104972     -0.000562
      3.28269      0.70797     18.23915        -0.018874     -0.041511     -0.019202
      4.54218      9.19148     19.05282         0.043466      0.008813     -0.049191
      4.50093     11.38559     21.86081         0.061079      0.028354      0.015043
      5.89284      3.31582     20.82187        -0.012006     -0.004184      0.075850
      3.83128     12.04099     24.79112        -0.009269      0.081545      0.093299
      3.90772     12.65939     25.76150         0.001754      0.091863      0.153351
      3.74660     11.40471     23.82102        -0.011375     -0.173123     -0.185134
      5.74254     12.64858      9.04902         0.021186      0.003268     -0.069941
      2.28036      7.54700     10.45101         0.014997     -0.029561     -0.032385
      4.56136      8.67283     14.50043         0.069407      0.029965      0.129023
      1.18077      3.83924     15.72193        -0.036048     -0.017366     -0.125932
      3.46178      4.96506     19.77135         0.023700      0.045603      0.002244
      5.65078     15.65734     21.17334        -0.014168      0.006630      0.026403
      5.71392      2.29300      7.49854        -0.028226     -0.033462      0.042890
      5.69519     14.50845      7.66344        -0.006964      0.084633     -0.084550
      0.18806     11.01246      7.80382         0.013060     -0.060206     -0.022048
      1.09317      7.14308      8.48509        -0.029580      0.019724     -0.042203
      2.36684      3.37693      8.82753        -0.007384      0.005972      0.013350
      2.29111     15.68168      9.25528         0.040611      0.012127     -0.001813
      3.58616     11.86994      9.51326        -0.124819     -0.037853      0.032463
      4.48670      7.97525      9.94458         0.112360      0.034700     -0.060961
      5.59251      4.48292     10.42169         0.008899      0.009138      0.008810
      6.59956      0.96038     10.86377         0.013609      0.000728     -0.003354
      0.14419     13.05966     11.09413         0.066714      0.028634      0.106636
      1.23194      9.40552     11.50808        -0.048800      0.070743      0.000880
      2.14142      5.76910     11.96808        -0.001554     -0.097311      0.068504
      3.37270      2.20114     12.17552        -0.006304     -0.004902      0.015302
      3.45334     14.15378     12.73723         0.038918      0.034428     -0.043387
      4.65276     10.52659     13.01306        -0.002318      0.098484     -0.123696
      5.66119      6.92693     13.42259         0.039752     -0.094874     -0.027273
      0.02077      3.23760     13.75529        -0.041455     -0.014720      0.090843
      0.20136     15.34300     14.14824         0.005550     -0.012774      0.008122
      1.24389     11.82874     14.55117         0.010613      0.027876     -0.034599
      2.34485      8.14834     14.93514        -0.140942     -0.031880     -0.002233
      3.39728      4.36373     15.28722         0.126940      0.026817      0.006687
      4.49824      0.68332     15.67119        -0.010423     -0.015511      0.045150
      4.47277     12.96292     16.07412        -0.007629      0.017566      0.002816
      5.72136      9.27446     16.46707         0.009049      0.011980     -0.090405
      0.08095      5.58514     16.79977        -0.038659      0.081899      0.017909
      1.08937      1.98547     17.20930         0.000786     -0.101289      0.125814
      1.22079     14.15213     17.48513        -0.057030     -0.037792      0.063671
      2.36943     10.31092     18.04684        -0.114450     -0.026004      0.029983
      3.60072      6.74296     18.25428        -0.018074      0.056271     -0.079057
      4.51019      3.10654     18.71428         0.055858     -0.064379      0.021466
      4.52994     15.24625     19.12823        -0.057938     -0.036699     -0.065299
      5.78385     11.50397     19.42115         0.018536      0.049468      0.069489
      0.10282      8.02113     19.78204         0.034193     -0.013372      0.061175
      1.25544      4.53682     20.27778        -0.100826     -0.015261      0.057599
      2.15597      0.64212     20.70910         0.115984      0.030980     -0.016472
      2.34247     12.60528     20.92623        -0.010239      0.029136      0.008714
      3.31129      9.05900     21.37599        -0.011893     -0.021710      0.010361
      4.64897      5.36898     21.73727         0.041610     -0.029073      0.057412
      5.55407      1.49961     22.41854        -0.018127      0.067558      0.027419
      5.69812     13.79746     22.55892         0.044958     -0.051846      0.075252
      0.04948     10.22579     22.77215         0.061624     -0.041694     -0.106423
      4.49660      2.14698      9.77754        -0.010852      0.009112     -0.102660
      2.33706     14.15296     15.11118         0.002129     -0.024065     -0.021294
      1.20037     10.34978     20.43748        -0.030591      0.009059      0.073394
 -----------------------------------------------------------------------------------
    total drift:                                0.036452     -0.017078     -0.147520
```

For CO₂ alone:

```
  FREE ENERGIE OF THE ION-ELECTRON SYSTEM (eV)
  ---------------------------------------------------
  free  energy   TOTEN  =       -25.19039875 eV

  energy  without entropy=      -25.19039875  energy(sigma->0) =      -25.19039875
```

So E = −848.4341 − (−822.9426) − (−25.1904) = −0.301 eV, against PET-MAD's −0.503. The largest force on the molecule's atoms is 0.25 eV/Å.

### Result

| Molecule | PET-MAD (eV) | DFT at that geometry, where checked (eV) | Closest contacts (Å) |
| --- | --- | --- | --- |
| H₂O | −0.87 or lower | −0.76 | O–Li 1.89, H–Li 2.45 |
| NH₃ | −0.85 | −0.83 | N–Li 2.04, H–Li 2.55 |
| CO₂ | −0.50 | −0.30 | O–Li 2.10, C–Li 3.08 |
| CO | −0.36 |  | C–Li 2.31, O–Li 3.44 |
| H₂O, split | 2.09 |  | H–Br 1.44, O–Li 1.74 |

DFT differs from PET-MAD by +0.11, +0.03 and +0.20 eV. The largest in size, 0.20 eV, is taken as PET-MAD's error bar for the molecules that were checked.

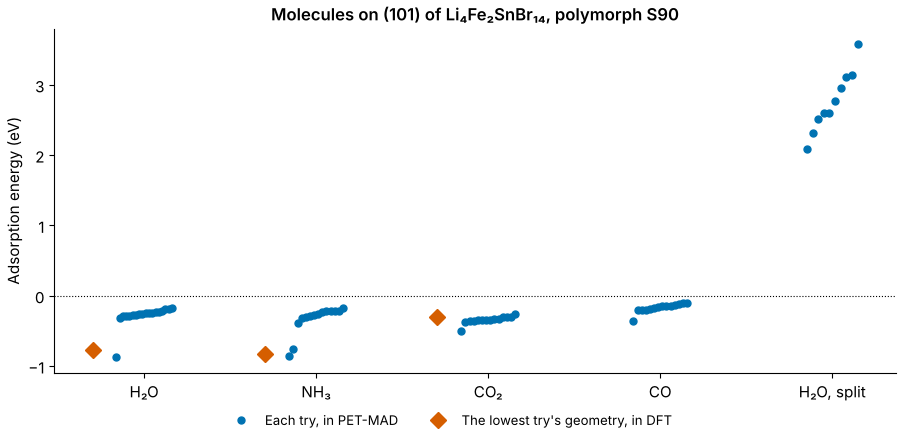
The adsorption energy at the end of each try that counts. Below zero the molecule is bound.

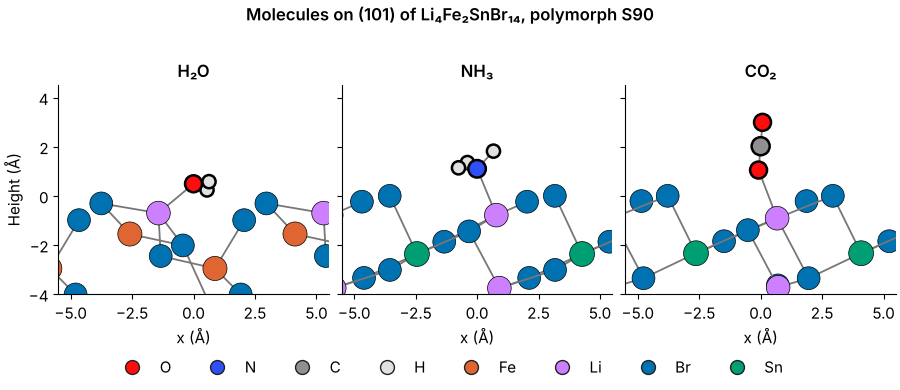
The geometries of the most strongly bound molecules in PET-MAD, seen along y, with a slice of the slab 7.2 Å deep. The molecule's atoms have heavy outlines and are drawn in front, and heights are from the face's outermost atom, which can lie outside the slice.

### Limits

These are static energies at 0 K for one molecule in each cell, with no zero-point energy or entropy. No barrier to splitting was calculated, and a search from random starts can miss the lowest site. Molecules with a spin, such as O₂, were left out, as PET-MAD has none. CO₂ was only started straight, and its lowest try stayed nearly so. Bent and bonded to the face, it might bind far more strongly. The lowest try of H₂O hadn't finished relaxing, so its energy is an upper bound in PET-MAD. Under H₂O an atom of the face moves 2.4 Å.

## Native point defects in polymorph S90 of Li₄Fe₂SnBr₁₄

### The set-up

The host is state S90. Its space group is P-1, with 21 atoms in its smallest cell.

Each defect is put in a supercell of 63 atoms, whose edges are 10.22, 13.30 and 13.89 Å and whose angles are 103.8°, 68.9° and 90.0°. A defect lies 10.22 Å from its nearest image. The supercell's vectors are the rows (−1, 1, 0), (0, 0, −1) and (−2, −1, 0) in the small cell's. The cell is held at the perfect crystal's size and shape, as suits a dilute defect, and all the atoms move, with no symmetry imposed.

The energies are from VASP in r²SCAN+rVV10, with plane waves to 330 eV and lighter PAW datasets than the crystal's own relaxation had, as is usual for supercells. The supercell has one k-point, (0.230, 0.270, 0.333), chosen so that the waves of the shortest lattice vectors are small there, which is meant to average a defect level's dispersion. A second point, (0.147, 0.520, −0.417), is used to measure the error of that choice. VASP's output for the small cell, with these settings, ended as follows.

```
       N       E                     dE             d eps       ncg     rms          rms(c)
...
DAV:  13    -0.265991531418E+03   -0.20281E-01   -0.42636E-02  9315   0.108E+00    0.678E-01
DAV:  14    -0.265992966262E+03   -0.14348E-02   -0.10521E-02  9880   0.985E-01    0.391E-01
DAV:  15    -0.265992798762E+03    0.16750E-03   -0.42673E-03  8805   0.553E-01    0.873E-02
DAV:  16    -0.265993014280E+03   -0.21552E-03   -0.43050E-04  9340   0.922E-02    0.529E-02
DAV:  17    -0.265993061367E+03   -0.47087E-04   -0.15423E-04  9220   0.754E-02    0.399E-02
DAV:  18    -0.265993075818E+03   -0.14450E-04   -0.53041E-05  7160   0.638E-02    0.179E-02
DAV:  19    -0.265993086783E+03   -0.10965E-04   -0.21266E-05  5400   0.245E-02    0.140E-02
DAV:  20    -0.265993089345E+03   -0.25618E-05   -0.76284E-06  4680   0.235E-02
   1 F= -.26599309E+03 E0= -.26599309E+03  d E =-.260844E-28  mag=     0.0000

  free  energy   TOTEN  =      -265.9930893446 eV
  energy  without entropy=     -265.9930893446  energy(sigma->0) =     -265.99308934
```

The perfect supercell's runs took 7 min of wall time on 16 CPU cores. VASP's last iterations for it, and its energy in eV, were these.

```
       N       E                     dE             d eps       ncg     rms          rms(c)
...
DAV:  13    -0.798025303640E+03   -0.57419E-01   -0.48558E-01  1320   0.407E+00    0.261E+00
DAV:  14    -0.798010756236E+03    0.14547E-01   -0.23059E-01  1376   0.327E+00    0.130E+00
DAV:  15    -0.798006899769E+03    0.38565E-02   -0.62900E-02  1272   0.107E+00    0.378E-01
DAV:  16    -0.798009586268E+03   -0.26865E-02   -0.55442E-03  1184   0.341E-01    0.292E-01
DAV:  17    -0.798009730848E+03   -0.14458E-03   -0.84143E-04   784   0.139E-01    0.140E-01
DAV:  18    -0.798009780510E+03   -0.49662E-04   -0.28682E-04   592   0.605E-02
   1 F= -.79800978E+03 E0= -.79800978E+03  d E =-.465790E-31  mag=     0.0000

  free  energy   TOTEN  =      -798.0097805097 eV
  energy  without entropy=     -798.0097805097  energy(sigma->0) =     -798.00978051
```

With the second sampling of k, which measures the error of the first, it gave this.

```
   1 F= -.79801073E+03 E0= -.79801073E+03  d E =-.217007E-27  mag=    -0.0000
```

Its levels round the gap, in eV, were these.

```
 spin component 1
 k-point     1 :       0.2300    0.2700    0.3330
  band No.  band energies     occupation
    193      -0.5338      1.00000
    194      -0.4446      1.00000
    195      -0.4216      1.00000
    196      -0.4141      1.00000
    197      -0.3420      1.00000
    198      -0.3397      1.00000
    199       1.8296      0.00000
    200       1.8826      0.00000
    201       1.8900      0.00000
    202       1.8927      0.00000
    203       1.9087      0.00000
    204       1.9168      0.00000
 spin component 2
 k-point     1 :       0.2300    0.2700    0.3330
  band No.  band energies     occupation
    193      -0.5338      1.00000
    194      -0.4446      1.00000
    195      -0.4217      1.00000
    196      -0.4141      1.00000
    197      -0.3420      1.00000
    198      -0.3397      1.00000
    199       1.8293      0.00000
    200       1.8825      0.00000
    201       1.8897      0.00000
    202       1.8910      0.00000
    203       1.9086      0.00000
    204       1.9147      0.00000
```

It printed this electrostatic potential at each atom, as an electron's energy in eV. Its atoms are Li 1 to 12, Fe 13 to 18, Br 19 to 60 and Sn 61 to 63.

```
       1 -30.6253       2 -30.6251       3 -30.5264       4 -30.5258       5 -30.6253
       6 -30.6250       7 -30.5259       8 -30.5259       9 -30.6250      10 -30.6251
      11 -30.5260      12 -30.5261      13 -55.9592      14 -55.9556      15 -55.9571
      16 -55.9586      17 -55.9553      18 -55.9562      19 -68.9947      20 -68.8670
      21 -68.9947      22 -68.8670      23 -68.8262      24 -68.8266      25 -69.0834
      26 -69.0629      27 -69.0629      28 -69.0825      29 -69.0828      30 -69.0187
      31 -69.0833      32 -69.0184      33 -68.9948      34 -68.8675      35 -68.9949
      36 -68.8673      37 -68.8264      38 -68.8261      39 -69.0830      40 -69.0632
      41 -69.0630      42 -69.0823      43 -69.0824      44 -69.0187      45 -69.0830
      46 -69.0188      47 -68.9946      48 -68.8667      49 -68.9944      50 -68.8671
      51 -68.8266      52 -68.8265      53 -69.0833      54 -69.0631      55 -69.0631
      56 -69.0829      57 -69.0825      58 -69.0190      59 -69.0833      60 -69.0188
      61-112.3417      62-112.3417      63-112.3416
```

With these settings the largest force in the small cell was 0.097 eV/Å, so its atoms were relaxed again, which left 0.009 eV/Å on a 4×4×2 mesh. All the work on the small cell took 7 min of wall time on 60 CPU cores. The perfect supercell's energy is −798.0098 eV, or −12.6668 eV per atom, against −265.9931/21 = −12.6663 from the small cell on that mesh. Defects are compared with the perfect supercell, and the second sampling shows how much of that difference cancels. The ions' moments start with 1 Fe up and 1 Fe down in the cell of 21 atoms, an order taken from the study of its magnetism. A Hubbard term is added, with U − J = 2.2 eV on the d shell of Fe (fitted so that the shell has HSE06's moment), in the crystal and in every phase that holds that element.

A defect's formation energy is

E_f = E_defect − E_perfect + E_corr − Σ n_i μ_i + q (E_v + E_F),

where n_i atoms of element i are added from a reservoir at the chemical potential μ_i, q is the defect's charge, E_v is the top of the valence band, E_F is the Fermi level above it, and E_corr removes what the charge owes to the cell's finite size. The sections that follow find each term.

### The band edges and the screening

These are the small cell's levels, in eV, at the k-points that hold the valence band's top and the conduction band's bottom.

```
 spin component 1
 k-point     1 :       0.0000    0.0000    0.0000
  band No.  band energies     occupation
     63      -0.5491      1.00000
     64      -0.4206      1.00000
     65      -0.3785      1.00000
     66      -0.2589      1.00000
     67       1.8862      0.00000
     68       1.9473      0.00000
     69       1.9911      0.00000

 spin component 1
 k-point    13 :       0.5000    0.0000    0.5000
  band No.  band energies     occupation
     64      -0.5739      1.00000
     65      -0.4456      1.00000
     66      -0.3954      1.00000
     67       1.8248      0.00000
     68       1.8998      0.00000
     69       1.9406      0.00000
     70       2.0266      0.00000
```

In the small cell the valence band's top is at −0.259 eV and the conduction band's bottom at 1.825 eV, from the cell's mean electrostatic potential. That is a gap of 2.08 eV with the Hubbard term, against 1.57 eV with the fuller PAW datasets and cutoff of the crystal's own relaxation and no such term, where the spins were also parallel.

The edges aren't shifted to a hybrid functional's here, so E_v = −0.259 eV and the gap of 2.08 eV are those of r²SCAN+rVV10+U. The calculation of the optical properties, which has its error bar, gave this polymorph an HSE06 gap of 2.93 eV, 0.85 eV wider than the one used here. So a level's distance from an edge may be off by about that much, and the free carriers are probably overcounted.

A charged defect is screened by both the electrons and the relaxed ions, so its correction needs the static permittivity.

The tensor is the one that DFT gave for this polymorph's dielectric response, and its principal values are 6.3, 7.3 and 7.8.

| Static permittivity | x | y | z |
|---|---|---|---|
| x | 6.38 | 0.14 | 0.35 |
| y | 0.14 | 7.28 | −0.23 |
| z | 0.35 | −0.23 | 7.67 |

### The chemical potentials

The potentials must add up to the crystal's energy, and mustn't be so high that another phase would grow instead. From the competing phases that the structure search had relaxed in its learned potential, those that bound this region were picked, with the pure elements, and calculated with the supercells' settings. Each takes the form that that potential puts lowest at 0 K, or a nearly equal one, so molecular elements are solids or lone molecules with no thermal energy. A U suits ions and not metals, so the pure metals that have one, and their alloys, may be far too high, the more so if they ran without moments. That shifts their Δμ and every value against the pure elements, but cancels under any condition that those phases don't bound. A phase whose cell had already been relaxed in DFT, for the crystal's stability, keeps that cell, and only its atoms move.

VASP's last line for each phase is this, with the cell that it's for.

```
Fe2Br6          1 F= -.11029905E+03 E0= -.11029905E+03  d E =-.203588E-17  mag=    10.0000
Fe1Br2          1 F= -.41803994E+02 E0= -.41803994E+02  d E =-.425342E-20  mag=     4.0000
Sn4Br16         1 F= -.32124567E+03 E0= -.32124567E+03  d E =-.287808E-11
Fe1             1 F= -.12582199E+02 E0= -.12580310E+02  d E =-.377688E-02  mag=     2.8250
Li1Br1          1 F= -.18864124E+02 E0= -.18864124E+02  d E =-.187269E-21
Li4             1 F= -.92857318E+01 E0= -.92817744E+01  d E =-.791478E-02
Li2Br6Sn1       1 F= -.11823860E+03 E0= -.11823860E+03  d E =-.101207E-22
Br4             1 F= -.52246917E+02 E0= -.52246917E+02  d E =-.217037E-35
Sn2             1 F= -.48671378E+02 E0= -.48671125E+02  d E =-.505416E-03
```

A phase's energy is its E0 over its atoms, and its formation energy is that less the pure elements' in the same proportions. For the crystal that is −12.6663 − (0.1905 × (−2.3204) + 0.0952 × (−12.5803) + 0.0476 × (−24.3356) + 0.6667 × (−13.0617)) = −1.160 eV per atom.

| Phase | Space group | Energy (eV/atom) | Formation energy (eV/atom) | In the learned potential | Source | Wall time |
|---|---|---|---|---|---|---|
| FeBr₃ | R-3 | −13.7874 | −0.846 | −0.677 | DFT | 6 min on 16 CPU cores, with the cell held |
| FeBr₂ | P-3m1 | −13.9347 | −1.033 | −0.833 | DFT | 17 min on 16 CPU cores, with the cell's relaxation |
| SnBr₄ | P2_1/c | −16.0623 | −0.746 | −0.775 | DFT | 16 min on 60 CPU cores, with the cell's relaxation |
| Fe | Im-3m | −12.5803 | 0.000 | 0.000 | DFT | 3 min on 16 CPU cores, with the cell's relaxation |
| LiBr | Fm-3m | −9.4321 | −1.741 | −1.793 | DFT | 18 s on 16 CPU cores, with the cell held |
| Li | P6_3/mmc | −2.3204 | 0.000 | 0.000 | DFT | 3 min on 16 CPU cores, with the cell's relaxation |
| Li₂SnBr₆ | P-31m | −13.1376 | −1.210 | −1.228 | DFT | 1 min on 16 CPU cores, with the cell held |
| Br | Cmce | −13.0617 | 0.000 | 0.000 | DFT | 4 min on 16 CPU cores, with the cell's relaxation |
| Sn | Fd-3m | −24.3356 | 0.000 | 0.000 | DFT | 3 min on 16 CPU cores, with the cell's relaxation |
| Li₄Fe₂SnBr₁₄ | P-1 | −12.6663 | −1.160 |  | DFT |  |

With these settings the crystal lies 13 meV per atom above a mixture of FeBr₃, LiBr and Li₂SnBr₆, so no chemical potentials make it stable. A choice has to be made, and the one made here is to raise every other phase by those 13 meV per atom. The crystal then just touches that mixture, and the potentials can move only as far as the mixture's own can. This describes a metastable crystal that is kept from splitting, and a potential can exceed its pure element's by that much.

Writing Δμ for a potential less the pure element's, the crystal requires 0.1905 Δμ(Li) + 0.0952 Δμ(Fe) + 0.0476 Δμ(Sn) + 0.6667 Δμ(Br) = −1.160 eV. The region's corners are these, in eV.

| Δμ(Li) | Δμ(Fe) | Δμ(Sn) | Δμ(Br) | Phases that it touches |
|---|---|---|---|---|
| −3.47 | −3.37 | −3.91 | 0.01 | FeBr₃, LiBr, Li₂SnBr₆, Br |
| −3.18 | −2.52 | −2.78 | −0.27 | FeBr₃, FeBr₂, LiBr, Li₂SnBr₆ |

Two conditions are followed in full, each the mean of the corners at one extreme. Br-rich, where the crystal touches FeBr₃, LiBr, Li₂SnBr₆ and Br, has Δμ = −3.47 eV for Li, −3.37 eV for Fe, −3.91 eV for Sn and 0.01 eV for Br. Br-poor, where the crystal touches FeBr₃, FeBr₂, LiBr and Li₂SnBr₆, has Δμ = −3.18 eV for Li, −2.52 eV for Fe, −2.78 eV for Sn and −0.27 eV for Br.

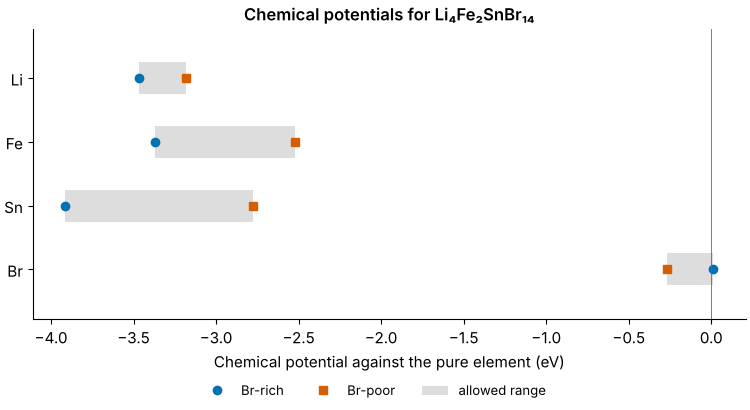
The range over which each element's chemical potential can vary, and its values under the two conditions that are used. The ranges aren't independent, since the potentials must add up to the crystal's own energy.

### Choosing each defect's site

The small cell has 11 distinct sites, and the widest corners of the atoms' Voronoi cells give 8 distinct voids. Its vectors are (6.665, −0.002, −0.005), (−1.119, 6.625, −0.002) and (−2.187, −2.577, 12.863) Å.

| Site | Fractional coordinates | In the small cell | Nearest atom (Å) |
|---|---|---|---|
| Li1 | 0.277 0.131 0.793 | 2 |  |
| Li2 | 0.130 0.568 0.641 | 2 |  |
| Fe1 | 0.260 0.253 0.125 | 2 |  |
| Sn1 | 0.000 0.000 0.500 | 1 |  |
| Br1 | 0.932 0.228 0.176 | 2 |  |
| Br2 | 0.355 0.934 0.112 | 2 |  |
| Br3 | 0.218 0.358 0.966 | 2 |  |
| Br4 | 0.932 0.207 0.672 | 2 |  |
| Br5 | 0.788 0.657 0.532 | 2 |  |
| Br6 | 0.663 0.076 0.393 | 2 |  |
| Br7 | 0.499 0.494 0.748 | 2 |  |
| void 1 | 0.587 0.298 0.566 | 2 | 2.71 |
| void 2 | 0.129 0.603 0.149 | 2 | 2.63 |
| void 3 | 0.301 0.130 0.304 | 2 | 2.62 |
| void 4 | 0.605 0.287 0.059 | 2 | 2.58 |
| void 5 | 0.969 0.983 0.025 | 2 | 2.45 |
| void 6 | 0.537 0.390 0.413 | 2 | 2.39 |
| void 7 | 0.394 0.829 0.275 | 2 | 2.38 |
| void 8 | 0.339 0.033 0.446 | 2 | 2.37 |

Every vacancy, interstitial and antisite was first relaxed, shaken and neutral, in the potential PET-OMat, with the far atoms held, and the lowest site of each kind went on to DFT. Cations and anions were put on one another's sites only where their electronegativities are close. Such a potential knows no charge states, so a charged defect may prefer another site. The table gives the energy that it returned for each, in eV, with a star where the relaxation hadn't ended. The perfect supercell's was −211.250.

| Defect | Sites | Chosen |
|---|---|---|
| Li vacancy | Li1 −206.042; Li2 −205.955 | Li1 |
| Li interstitial | void 1 −215.652; void 2 −215.578; void 3 −215.511; void 4 −215.734; void 5 −215.353; void 6 −215.413; void 7 −215.506; void 8 −215.310 | void 4 |
| Li-on-Fe antisite | Fe1 −204.473 | Fe1 |
| Li-on-Sn antisite | Sn1 −206.739 | Sn1 |
| Fe vacancy | Fe1 −199.441* | Fe1 |
| Fe interstitial | void 1 −218.940; void 2 −219.279; void 3 −219.271; void 4 −219.587; void 5 −219.508; void 6 −218.727; void 7 −218.873; void 8 −219.116 | void 4 |
| Fe-on-Li antisite | Li1 −215.136; Li2 −215.191 | Li2 |
| Fe-on-Sn antisite | Sn1 −214.056 | Sn1 |
| Sn vacancy | Sn1 −201.263 | Sn1 |
| Sn interstitial | void 1 −215.158; void 2 −215.342; void 3 −214.942; void 4 −215.523; void 5 −214.726; void 6 −214.683*; void 7 −214.791*; void 8 −214.457 | void 4 |
| Sn-on-Li antisite | Li1 −211.690; Li2 −211.424 | Li1 |
| Sn-on-Fe antisite | Fe1 −207.313 | Fe1 |
| Br vacancy | Br1 −208.806; Br2 −208.570; Br3 −208.669; Br4 −208.612; Br5 −208.629; Br6 −208.601; Br7 −208.574 | Br1 |
| Br interstitial | void 1 −210.417; void 2 −211.166; void 3 −210.876; void 4 −211.154; void 5 −211.431; void 6 −211.293; void 7 −211.477; void 8 −210.991 | void 7 |

Together these 51 relaxations took 44 s of wall time on 60 CPU cores.

### How a charged supercell is read

A charged supercell has a neutralising background, and its charge meets its own images. The correction is that of Kumagai and Oba: the energy of a point charge's lattice in the permittivity above is taken away, and so is q times the constant by which the potential at the far atoms differs from that point charge's. The scatter about that constant, to which strain, shifted layers and any carrier held far from the defect also add, goes into the error bar. One thing is added to their method. A host atom whose potential misses the far atoms' median by over 1.5 V, and five times their median miss, has usually changed its charge or its bonds. So it and its nearest neighbours aren't counted among the far atoms.

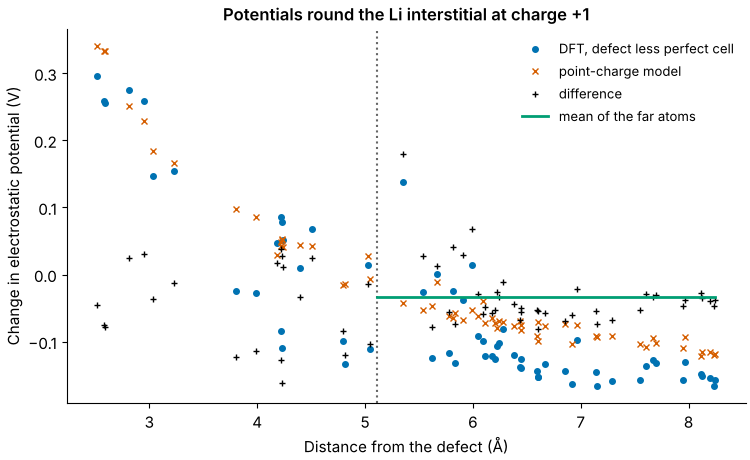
The change in potential at each atom round the Li interstitial at charge +1, against that of a screened point charge. Beyond the dotted line, at 5.11 Å, the difference averages −0.033 V and scatters by 0.046 V.

Each defect's orbitals are measured from the perfect supercell's highest filled level, −0.340 eV, after aligning the two cells' mean potentials. Those well inside its gap, which ends at 2.17 eV on this scale, are listed, with the last filled and first empty ones. That highest level isn't E_v, since the supercell's one k-point misses the true band edges. In the same functional those lie at 0.08 and 2.16 eV on this scale. Atoms are numbered as in each supercell.

An orbital spans 1/Σw² atoms, where w are its shares in the atoms' spheres. The perfect supercell's highest filled and lowest empty orbitals span 19.6 and 4.1. A carrier counts as gone to a band if its orbital spans over 40% as many atoms as that band's, and lies no more than 0.35 eV into the gap from it. If the orbital closely resembles the band's own, twice that depth is allowed. An orbital that spans at most 12 atoms, and is centred within 3.2 Å of the defect, always counts as the defect's own. So does one that is mostly on a single ion, or whose band's edge is itself a level of single ions.

### The defects, one by one

Each energy's error bar adds these in quadrature, in this order: its change with the second sampling of k, the charge times the scatter of the far atoms' potentials, and the energy that the optimiser still expected to gain, or that of the last three steps where a large force was left. The sum goes up to the next 0.01 eV, unless it's within 0.003 eV of the one below, and is never under 0.01 eV. In VASP's lines F is the free energy and E0 the energy without smearing, which is the one used, and the count of steps starts again whenever the program did. Each defect's first charges were guessed from its ions' nominal charges or valence electrons, and go up to three steps towards neutral or just past it. The cheaper defects at least got a further charge where the last was stable and wouldn't repel another carrier, or lost a carrier to a band, and some a second start where two charges had relaxed to different structures. Where a cation can lose or gain a lone pair, a charge two away from the nominal one was also started that way, though its carriers may have ended elsewhere, as its orbitals show. A transition level's error bar is found in the same way, from the difference of its two states' changes with k and from their other parts, over the change of charge.

The nominal charges, +1 for Li, +3 for Fe, +4 for Sn and −1 for Br, balance the formula and choose the charges and dopants that are tried. They needn't be the ions' real ones.

#### The Li vacancy, on site Li1

##### Charge +1

VASP printed this energy after each step of the relaxation, in eV, and then these last iterations.

```
   1 F= -.79007840E+03 E0= -.79007779E+03  d E =-.123256E-02  mag=     2.0000
   1 F= -.79067386E+03 E0= -.79067294E+03  d E =-.185824E-02  mag=     1.9998
   1 F= -.79075095E+03 E0= -.79074577E+03  d E =-.103646E-01  mag=     0.1335
   1 F= -.79080400E+03 E0= -.79080034E+03  d E =-.732792E-02  mag=     0.0220
   1 F= -.79082114E+03 E0= -.79081812E+03  d E =-.604730E-02  mag=     0.0024
   1 F= -.79083107E+03 E0= -.79082921E+03  d E =-.371796E-02  mag=     0.0011
   1 F= -.79084164E+03 E0= -.79084042E+03  d E =-.244362E-02  mag=     0.0017
   1 F= -.79078302E+03 E0= -.79078285E+03  d E =-.329421E-03  mag=    -1.9985
   1 F= -.79085828E+03 E0= -.79085818E+03  d E =-.203091E-03  mag=    -0.0057
   1 F= -.79080224E+03 E0= -.79080196E+03  d E =-.560761E-03  mag=    -1.9956
   1 F= -.79087236E+03 E0= -.79087223E+03  d E =-.256423E-03  mag=    -0.0033
   1 F= -.79084381E+03 E0= -.79084330E+03  d E =-.102852E-02  mag=    -0.0028
   1 F= -.79088780E+03 E0= -.79088758E+03  d E =-.436837E-03  mag=    -0.0080
   1 F= -.79084529E+03 E0= -.79084429E+03  d E =-.199970E-02  mag=    -0.0009
   1 F= -.79089808E+03 E0= -.79089757E+03  d E =-.101132E-02  mag=    -0.0079
   1 F= -.79089716E+03 E0= -.79089625E+03  d E =-.181238E-02  mag=    -0.0021
   1 F= -.79090349E+03 E0= -.79090273E+03  d E =-.150835E-02  mag=    -0.0029

       N       E                     dE             d eps       ncg     rms          rms(c)
...
DAV:   6    -0.790907346034E+03   -0.35467E-02   -0.33396E-02   904   0.353E-01    0.577E-01
DAV:   7    -0.790904387631E+03    0.29584E-02   -0.99608E-03   868   0.251E-01    0.628E-01
DAV:   8    -0.790903562976E+03    0.82465E-03   -0.89421E-03  1120   0.233E-01    0.304E-01
DAV:   9    -0.790903582678E+03   -0.19702E-04   -0.24337E-03   892   0.132E-01    0.153E-01
DAV:  10    -0.790903471963E+03    0.11071E-03   -0.15597E-03   888   0.750E-02    0.863E-02
DAV:  11    -0.790903486057E+03   -0.14093E-04   -0.44878E-04   688   0.504E-02
   1 F= -.79090349E+03 E0= -.79090273E+03  d E =-.150835E-02  mag=    -0.0029

  free  energy   TOTEN  =      -790.90348606 eV
  energy  without entropy=     -790.90197771  energy(sigma->0) =     -790.90273188
```

It has 2 holes more than the nominal charges would give. It started from the perfect crystal's positions, with the bonds round one or two ions bent to hold the extra charge, slightly shaken. In 17 steps F fell by 0.83 eV, E0 ended at −790.9027 eV, and the largest force ended at 0.074 eV/Å. The cell's moment is 0.00 μB, against 0.00 without the defect. The relaxation and the second sampling of k took 60 min of wall time on 16 CPU cores.

Its atoms are Li 1 to 11, Fe 12 to 17, Br 18 to 59 and Sn 60 to 62. These are the relaxed atoms nearest to the defect, and any others that moved far, with the moments that VASP found in their spheres.

| Atom | From the defect (Å) | Offset x, y, z (Å) | Moved (Å) | Moment (μB) |
|---|---|---|---|---|
| Br49 | 2.54 | 2.27 −0.72 0.89 | 0.35 | −0.04 |
| Br34 | 2.66 | −1.06 −2.40 0.45 | 0.07 | −0.14 |
| Br50 | 2.73 | −0.57 1.24 2.37 | 0.51 | −0.21 |
| Br38 | 2.74 | −2.10 0.82 −1.57 | 0.04 | 0.06 |
| Br42 | 2.79 | 1.07 −0.90 −2.42 | 0.06 | 0.19 |
| Br57 | 2.90 | 1.17 2.55 −0.73 | 0.15 | −0.19 |
| Li7 | 3.81 | −0.06 −3.32 −1.87 | 0.08 | 0.00 |
| Sn62 | 3.91 | −1.09 −0.10 −3.76 | 0.02 | −0.01 |
| Li10 | 4.01 | −1.15 3.28 −2.00 | 0.06 | 0.00 |
| Br51 | 4.37 | 1.95 2.57 2.94 | 0.40 | −0.42 |
| Fe13 | 4.42 | −3.30 −2.74 1.06 | 0.05 | −3.97 |
| Fe15 | 4.46 | 3.37 −2.76 0.96 | 0.11 | −3.96 |
| Fe16 | 4.47 | −0.91 −0.02 4.37 | 0.11 | 3.97 |
| Br35 | 4.53 | −4.31 −0.64 1.24 | 0.05 | −0.15 |

These pairs are much closer than any of their kind in the perfect crystal: Br–Br at 2.91 Å.

VASP's levels round the last filled one were these, in eV.

```
 spin component 1
 k-point     1 :       0.2300    0.2700    0.3330
  band No.  band energies     occupation
    192      -0.5729      1.00000
    193      -0.5537      1.00000
    194      -0.5072      1.00000
    195      -0.4974      1.00000
    196      -0.4667      1.00000
    197      -0.4015      0.99849
    198       0.1094      0.00000
    199       1.6491      0.00000
    200       1.6779      0.00000
    201       1.7060      0.00000
    202       1.7319      0.00000
    203       1.8021      0.00000
 spin component 2
 k-point     1 :       0.2300    0.2700    0.3330
  band No.  band energies     occupation
    192      -0.5555      1.00000
    193      -0.5203      1.00000
    194      -0.4990      1.00000
    195      -0.4431      1.00000
    196      -0.4243      1.00000
    197      -0.3885      0.97955
    198      -0.3311      0.02196
    199       1.5875      0.00000
    200       1.6366      0.00000
    201       1.6499      0.00000
    202       1.7082      0.00000
    203       1.7384      0.00000
```

The mean potential at the atoms differs from the perfect cell's so that +0.093 eV is added to each, and the perfect cell's highest filled level, −0.340 eV, is taken away. The shares are from VASP's projections on the atoms.

| Spin | Band | Level (eV) | Filling | Atoms spanned | Largest shares |
|---|---|---|---|---|---|
| up | 197 | 0.03 | 1.00 | 14.2 | Br34 16%, Br23 13%, Br36 9% |
| up | 198 | 0.54 | 0.00 | 3.1 | Br50 42%, Br51 37%, Fe17 6% |
| down | 197 | 0.04 | 0.98 | 16.3 | Br23 13%, Br34 11%, Br49 10% |
| down | 198 | 0.10 | 0.02 | 8.5 | Br42 25%, Br49 19%, Br38 8% |
| down | 199 | 2.02 | 0.00 | 1.4 | Fe16 84%, Br50 4%, Br32 4% |

VASP's potentials at the atoms were these, in eV.

```
       1 -30.6264       2 -30.7451       3 -30.5108       4 -30.5141       5 -30.6316
       6 -30.6662       7 -30.5108       8 -30.5480       9 -30.8231      10 -30.4213
      11 -30.4884      12 -56.0489      13 -55.9163      14 -56.0197      15 -56.0121
      16 -56.2159      17 -56.1756      18 -69.0796      19 -68.9696      20 -69.2416
      21 -69.0871      22 -68.9625      23 -68.8888      24 -69.0675      25 -69.0391
      26 -69.0486      27 -69.1059      28 -69.0806      29 -69.0070      30 -69.0903
      31 -69.0483      32 -69.2095      33 -69.0524      34 -68.8517      35 -68.8726
      36 -68.9004      37 -68.9416      38 -69.0627      39 -69.0655      40 -69.0825
      41 -69.0945      42 -69.3955      43 -69.1488      44 -69.1394      45 -69.0570
      46 -69.0539      47 -68.9490      48 -69.0568      49 -69.1923      50 -69.9773
      51 -70.0489      52 -69.0683      53 -69.0610      54 -69.0361      55 -69.0743
      56 -69.0636      57 -69.1383      58 -69.0815      59 -69.2345      60-112.3084
      61-112.3230      62-112.2935
```

The point-charge model gives +0.240 eV for the images. Beyond 5.11 Å the 41 far atoms' potentials differ from the model's by +0.133 V, with a scatter of 0.076 V. So E_corr = 0.240 − (+1)(0.133) = +0.107 eV.

E_defect − E_perfect = −790.9027 − (−798.0098) = 7.107 eV.

With the second sampling of k the same atoms gave this.

```
   1 F= -.79090466E+03 E0= -.79090366E+03  d E =-.199915E-02  mag=     0.0000
```

There the difference is −790.9037 − (−798.0107) = 7.107 eV. The error bar is √(0.000² + 0.076² + 0.003²), which is rounded to 0.08 eV.

Against the pure elements, with E_F = 0, E_f = 7.107 + (0.107) + (−2.320) + (+1)(−0.259) = 4.63 ± 0.08 eV. It becomes 4.63 + (−3.47) = 1.17 eV when Br-rich and 4.63 + (−3.18) = 1.45 eV when Br-poor.

##### Charge 0

VASP printed this energy after each step of the relaxation, in eV, and then these last iterations.

```
   1 F= -.79105737E+03 E0= -.79105513E+03  d E =-.447892E-02  mag=     1.0000
   1 F= -.79122336E+03 E0= -.79122081E+03  d E =-.791223E+03  mag=     0.9984
   2 F= -.79124347E+03 E0= -.79124117E+03  d E =-.791243E+03  mag=     1.0006
   3 F= -.79125325E+03 E0= -.79125125E+03  d E =-.791253E+03  mag=     1.0005
   4 F= -.79125998E+03 E0= -.79125764E+03  d E =-.791260E+03  mag=     1.0014
   5 F= -.79123028E+03 E0= -.79122707E+03  d E =-.791230E+03  mag=     0.9995
   6 F= -.79126353E+03 E0= -.79126064E+03  d E =-.791264E+03  mag=     1.0005
   7 F= -.79126447E+03 E0= -.79126148E+03  d E =-.791264E+03  mag=     0.9999
   8 F= -.79126468E+03 E0= -.79126132E+03  d E =-.791265E+03  mag=     0.9999
   9 F= -.79126549E+03 E0= -.79126214E+03  d E =-.791265E+03  mag=     1.0000
  10 F= -.79125758E+03 E0= -.79125443E+03  d E =-.791258E+03  mag=     0.9998
  11 F= -.79126513E+03 E0= -.79126197E+03  d E =-.791265E+03  mag=     1.0000
  12 F= -.79124972E+03 E0= -.79124609E+03  d E =-.791250E+03  mag=     0.9998
   1 F= -.79124977E+03 E0= -.79124616E+03  d E =-.722583E-02  mag=     1.0000

       N       E                     dE             d eps       ncg     rms          rms(c)
DAV:   1    -0.791249781729E+03   -0.79125E+03   -0.24833E-04   576   0.751E-02    0.611E-02
DAV:   2    -0.791249770344E+03    0.11385E-04   -0.14825E-04   544   0.778E-02    0.372E-02
DAV:   3    -0.791249770745E+03   -0.40076E-06   -0.38700E-05   512   0.236E-02    0.159E-02
DAV:   4    -0.791249768090E+03    0.26549E-05   -0.11668E-05   512   0.146E-02
   1 F= -.79124977E+03 E0= -.79124616E+03  d E =-.722583E-02  mag=     1.0000

  free  energy   TOTEN  =      -791.2497680903 eV
  energy  without entropy=     -791.2425422636  energy(sigma->0) =     -791.24615518
```

It has 1 hole more than the nominal charges would give. It started from PET-OMat's structure, with the bonds round one or two ions bent to hold the extra charge, slightly shaken. In 14 steps F fell by 0.19 eV, E0 ended at −791.2462 eV, and the largest force ended at 0.237 eV/Å. The cell's moment is 1.00 μB, against 0.00 without the defect. The relaxation and the second sampling of k took 16 min of wall time on 16 CPU cores.

Its atoms are Li 1 to 11, Fe 12 to 17, Br 18 to 59 and Sn 60 to 62. These are the relaxed atoms nearest to the defect, and any others that moved far, with the moments that VASP found in their spheres.

| Atom | From the defect (Å) | Offset x, y, z (Å) | Moved (Å) | Moment (μB) |
|---|---|---|---|---|
| Br50 | 2.57 | −0.90 1.03 2.17 | 0.15 | 0.31 |
| Br49 | 2.66 | 2.30 −0.69 1.16 | 0.07 | −0.12 |
| Br34 | 2.68 | −1.07 −2.41 0.43 | 0.05 | −0.12 |
| Br38 | 2.80 | −2.14 0.83 −1.60 | 0.05 | 0.04 |
| Br42 | 2.83 | 1.05 −0.89 −2.47 | 0.08 | 0.03 |
| Br57 | 2.84 | 1.17 2.51 −0.64 | 0.05 | −0.14 |
| Li7 | 3.78 | −0.01 −3.25 −1.92 | 0.09 | 0.00 |
| Sn62 | 3.90 | −1.05 −0.10 −3.76 | 0.02 | 0.00 |
| Li10 | 3.96 | −1.14 3.25 −1.96 | 0.04 | 0.00 |
| Fe16 | 4.35 | −0.94 −0.02 4.25 | 0.06 | 3.98 |
| Fe13 | 4.42 | −3.31 −2.73 1.05 | 0.03 | −3.96 |
| Fe15 | 4.44 | 3.33 −2.74 1.05 | 0.01 | −3.97 |
| Br35 | 4.53 | −4.32 −0.63 1.24 | 0.06 | −0.11 |
| Fe17 | 4.55 | 2.17 3.88 0.96 | 0.10 | −3.97 |

VASP's levels round the last filled one were these, in eV.

```
 spin component 1
 k-point     1 :       0.2300    0.2700    0.3330
  band No.  band energies     occupation
    193      -0.5549      1.00000
    194      -0.5189      1.00000
    195      -0.5011      1.00000
    196      -0.4623      1.00000
    197      -0.4553      1.00000
    198      -0.4177      1.00000
    199       1.7728      0.00000
    200       1.7959      0.00000
    201       1.8124      0.00000
    202       1.8245      0.00000
    203       1.8436      0.00000
    204       1.8598      0.00000
 spin component 2
 k-point     1 :       0.2300    0.2700    0.3330
  band No.  band energies     occupation
    192      -0.5506      1.00000
    193      -0.5187      1.00000
    194      -0.4914      1.00000
    195      -0.4342      1.00000
    196      -0.4108      0.99999
    197      -0.3627      0.82747
    198      -0.3360      0.17253
    199       1.7287      0.00000
    200       1.7726      0.00000
    201       1.7859      0.00000
    202       1.7973      0.00000
    203       1.8084      0.00000
```

The mean potential at the atoms differs from the perfect cell's so that +0.074 eV is added to each, and the perfect cell's highest filled level, −0.340 eV, is taken away. The shares are from VASP's projections on the atoms.

| Spin | Band | Level (eV) | Filling | Atoms spanned | Largest shares |
|---|---|---|---|---|---|
| up | 198 | 0.00 | 1.00 | 15.8 | Br33 15%, Br23 12%, Br34 10% |
| up | 199 | 2.19 | 0.00 | 2.9 | Fe17 54%, Fe13 19%, Fe15 11% |
| down | 197 | 0.05 | 0.83 | 10.4 | Br42 22%, Br38 16%, Br49 11% |
| down | 198 | 0.08 | 0.17 | 12.9 | Br50 18%, Br51 12%, Br49 11% |

Some of these orbitals are only partly filled, so a further distortion or another spin state could lower the energy.

E_defect − E_perfect = −791.2462 − (−798.0098) = 6.764 eV.

With the second sampling of k the same atoms gave this.

```
   1 F= -.79125607E+03 E0= -.79125342E+03  d E =-.530797E-02  mag=     1.0000
```

There the difference is −791.2534 − (−798.0107) = 6.757 eV. The error bar is √(0.006² + 0.022²), which is rounded to 0.02 eV.

Against the pure elements, with E_F = 0, E_f = 6.764 + (−2.320) = 4.44 ± 0.02 eV. It becomes 4.44 + (−3.47) = 0.97 eV when Br-rich and 4.44 + (−3.18) = 1.26 eV when Br-poor.

##### Charge −1

VASP printed this energy after each step of the relaxation, in eV, and then these last iterations.

```
   1 F= -.79145723E+03 E0= -.79145723E+03  d E =-.255396E-21  mag=    -0.0000
   1 F= -.79154714E+03 E0= -.79154714E+03  d E =-.791547E+03  mag=    -0.0000
   2 F= -.79156421E+03 E0= -.79156421E+03  d E =-.791564E+03  mag=    -0.0000
   3 F= -.79157336E+03 E0= -.79157336E+03  d E =-.791573E+03  mag=    -0.0000
   4 F= -.79157642E+03 E0= -.79157642E+03  d E =-.791576E+03  mag=    -0.0000
   5 F= -.79157664E+03 E0= -.79157664E+03  d E =-.791577E+03  mag=    -0.0000
   6 F= -.79157817E+03 E0= -.79157817E+03  d E =-.791578E+03  mag=    -0.0000
   7 F= -.79153835E+03 E0= -.79153835E+03  d E =-.791538E+03  mag=    -0.0000
   8 F= -.79157919E+03 E0= -.79157919E+03  d E =-.791579E+03  mag=     0.0000
   9 F= -.79158044E+03 E0= -.79158044E+03  d E =-.791580E+03  mag=    -0.0000
  10 F= -.79157386E+03 E0= -.79157386E+03  d E =-.791574E+03  mag=     0.0000
  11 F= -.79158021E+03 E0= -.79158021E+03  d E =-.791580E+03  mag=     0.0000
  12 F= -.79157978E+03 E0= -.79157978E+03  d E =-.791580E+03  mag=     0.0000
   1 F= -.79158117E+03 E0= -.79158117E+03  d E =-.269930E-21  mag=     0.0000

       N       E                     dE             d eps       ncg     rms          rms(c)
...
DAV:   4    -0.791581517287E+03    0.32775E-01   -0.16068E-01   896   0.766E-01    0.713E-01
DAV:   5    -0.791582670622E+03   -0.11533E-02   -0.49285E-02  1128   0.446E-01    0.637E-01
DAV:   6    -0.791582341856E+03    0.32877E-03   -0.24552E-03  1184   0.183E-01    0.381E-01
DAV:   7    -0.791581480069E+03    0.86179E-03   -0.17079E-03   956   0.117E-01    0.190E-01
DAV:   8    -0.791581228813E+03    0.25126E-03   -0.15976E-03   944   0.100E-01    0.859E-02
DAV:   9    -0.791581168579E+03    0.60234E-04   -0.24107E-04   552   0.546E-02
   1 F= -.79158117E+03 E0= -.79158117E+03  d E =-.269930E-21  mag=     0.0000

  free  energy   TOTEN  =      -791.5811685789 eV
  energy  without entropy=     -791.5811685789  energy(sigma->0) =     -791.58116858
```

At this charge every ion could keep its nominal one. It started from the perfect crystal's positions, slightly shaken. In 14 steps F fell by 0.12 eV, E0 ended at −791.5812 eV, and the largest force ended at 0.047 eV/Å. The cell's moment is 0.00 μB, against 0.00 without the defect. The relaxation and the second sampling of k took 27 min of wall time on 16 CPU cores.

Its atoms are Li 1 to 11, Fe 12 to 17, Br 18 to 59 and Sn 60 to 62. These are the relaxed atoms nearest to the defect, and any others that moved far, with the moments that VASP found in their spheres.

| Atom | From the defect (Å) | Offset x, y, z (Å) | Moved (Å) | Moment (μB) |
|---|---|---|---|---|
| Br50 | 2.63 | −0.98 1.02 2.22 | 0.07 | 0.23 |
| Br49 | 2.67 | 2.30 −0.70 1.18 | 0.06 | −0.23 |
| Br34 | 2.71 | −1.09 −2.44 0.41 | 0.03 | −0.17 |
| Br38 | 2.81 | −2.16 0.84 −1.60 | 0.06 | 0.00 |
| Br42 | 2.83 | 1.06 −0.90 −2.46 | 0.08 | −0.01 |
| Br57 | 2.87 | 1.19 2.54 −0.59 | 0.04 | −0.17 |
| Li7 | 3.76 | −0.01 −3.25 −1.89 | 0.11 | 0.00 |
| Sn62 | 3.87 | −1.04 −0.11 −3.72 | 0.05 | 0.00 |
| Li10 | 3.91 | −1.11 3.22 −1.92 | 0.09 | 0.00 |
| Fe16 | 4.36 | −0.97 −0.02 4.25 | 0.04 | 3.97 |
| Fe13 | 4.44 | −3.32 −2.75 1.03 | 0.02 | −3.98 |
| Fe15 | 4.44 | 3.34 −2.73 1.04 | 0.02 | −3.97 |
| Br35 | 4.57 | −4.36 −0.67 1.22 | 0.01 | −0.16 |
| Fe17 | 4.60 | 2.21 3.90 1.01 | 0.04 | −3.98 |

VASP's levels round the last filled one were these, in eV.

```
 spin component 1
 k-point     1 :       0.2300    0.2700    0.3330
  band No.  band energies     occupation
    193      -0.4929      1.00000
    194      -0.4455      1.00000
    195      -0.3878      1.00000
    196      -0.3542      1.00000
    197      -0.3391      1.00000
    198      -0.3192      1.00000
    199       1.8519      0.00000
    200       1.8647      0.00000
    201       1.9067      0.00000
    202       1.9130      0.00000
    203       1.9308      0.00000
    204       1.9452      0.00000
 spin component 2
 k-point     1 :       0.2300    0.2700    0.3330
  band No.  band energies     occupation
    193      -0.4846      1.00000
    194      -0.4571      1.00000
    195      -0.3893      1.00000
    196      -0.3381      1.00000
    197      -0.3171      1.00000
    198      -0.2907      1.00000
    199       1.7212      0.00000
    200       1.7586      0.00000
    201       1.7686      0.00000
    202       1.7846      0.00000
    203       1.7974      0.00000
    204       1.8087      0.00000
```

The mean potential at the atoms differs from the perfect cell's so that +0.050 eV is added to each, and the perfect cell's highest filled level, −0.340 eV, is taken away. The shares are from VASP's projections on the atoms.

| Spin | Band | Level (eV) | Filling | Atoms spanned | Largest shares |
|---|---|---|---|---|---|
| up | 198 | 0.07 | 1.00 | 10.9 | Br50 24%, Br49 11%, Br51 7% |
| up | 199 | 2.24 | 0.00 | 2.2 | Fe17 66%, Fe13 12%, Fe15 5% |
| down | 198 | 0.10 | 1.00 | 12.3 | Br50 18%, Br49 15%, Br51 9% |
| down | 199 | 2.11 | 0.00 | 2.7 | Fe12 53%, Fe14 29%, Br31 3% |

VASP's potentials at the atoms were these, in eV.

```
       1 -30.7491       2 -30.6521       3 -30.6839       4 -30.6355       5 -30.7340
       6 -30.7217       7 -30.5447       8 -30.6113       9 -30.7712      10 -30.5592
      11 -30.6893      12 -56.0836      13 -55.9028      14 -56.0631      15 -55.8316
      16 -55.8397      17 -55.9560      18 -69.1414      19 -69.0074      20 -69.0819
      21 -68.9465      22 -68.9810      23 -68.8463      24 -69.2060      25 -69.0563
      26 -69.2066      27 -69.2287      28 -69.2208      29 -69.0748      30 -69.2326
      31 -69.1632      32 -69.0044      33 -68.8272      34 -68.7937      35 -68.8614
      36 -68.9587      37 -68.8161      38 -68.8460      39 -69.1792      40 -69.1836
      41 -69.0585      42 -68.8515      43 -69.0016      44 -69.0636      45 -69.1474
      46 -69.1548      47 -69.0341      48 -69.0025      49 -68.6683      50 -68.6329
      51 -68.8728      52 -69.2205      53 -69.2137      54 -69.0559      55 -69.2159
      56 -69.2064      57 -68.8978      58 -69.2189      59 -69.0621      60-112.4950
      61-112.5015      62-112.2950
```

The point-charge model gives +0.240 eV for the images. Beyond 5.11 Å the 41 far atoms' potentials differ from the model's by +0.028 V, with a scatter of 0.046 V. So E_corr = 0.240 − (−1)(0.028) = +0.268 eV.

E_defect − E_perfect = −791.5812 − (−798.0098) = 6.429 eV.

With the second sampling of k the same atoms gave this.

```
   1 F= -.79158257E+03 E0= -.79158257E+03  d E =-.361980E-12  mag=    -0.0000
```

There the difference is −791.5826 − (−798.0107) = 6.428 eV. The error bar is √(0.000² + 0.046² + 0.002²), which is rounded to 0.05 eV.

Against the pure elements, with E_F = 0, E_f = 6.429 + (0.268) + (−2.320) + (−1)(−0.259) = 4.64 ± 0.05 eV. It becomes 4.64 + (−3.47) = 1.17 eV when Br-rich and 4.64 + (−3.18) = 1.45 eV when Br-poor.

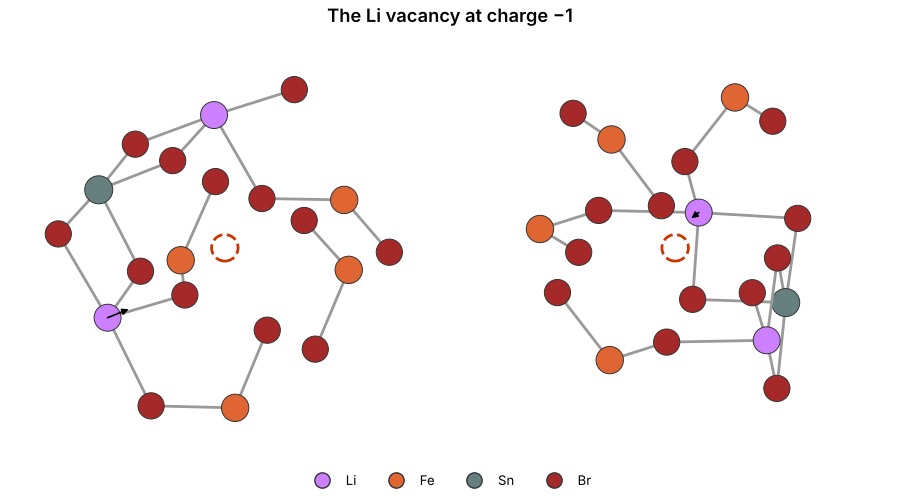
The relaxed atoms within 4.8 Å of the Li vacancy at charge −1, in two views. The dashed ring is the site that was emptied. An arrow starts at an atom's new place and shows the move that brought it there, 6 times enlarged, where that is over 0.1 Å.

##### Its transition levels

Its lowest states cross where E_F = (4.64 − (4.44))/1 = 0.19 eV, from 0 to −1.

#### The Li interstitial, from void 4

##### Charge +1

VASP printed this energy after each step of the relaxation, in eV, and then these last iterations.

```
   1 F= -.80404042E+03 E0= -.80404042E+03  d E =-.141322E-14  mag=    -0.0000
   1 F= -.80407770E+03 E0= -.80407770E+03  d E =-.804078E+03  mag=    -0.0000
   2 F= -.80408635E+03 E0= -.80408635E+03  d E =-.804086E+03  mag=    -0.0000
   3 F= -.80408962E+03 E0= -.80408962E+03  d E =-.804090E+03  mag=    -0.0000
   4 F= -.80409362E+03 E0= -.80409362E+03  d E =-.804094E+03  mag=    -0.0000
   5 F= -.80409543E+03 E0= -.80409543E+03  d E =-.804095E+03  mag=     0.0000
   6 F= -.80409530E+03 E0= -.80409530E+03  d E =-.804095E+03  mag=     0.0000
   7 F= -.80409852E+03 E0= -.80409852E+03  d E =-.804099E+03  mag=     0.0000
   8 F= -.80409978E+03 E0= -.80409978E+03  d E =-.804100E+03  mag=     0.0000
   9 F= -.80410026E+03 E0= -.80410026E+03  d E =-.804100E+03  mag=     0.0000
  10 F= -.80409836E+03 E0= -.80409836E+03  d E =-.804098E+03  mag=     0.0000
  11 F= -.80409931E+03 E0= -.80409931E+03  d E =-.804099E+03  mag=    -0.0000
  12 F= -.80405882E+03 E0= -.80405882E+03  d E =-.804059E+03  mag=     0.0000
   1 F= -.80409956E+03 E0= -.80409956E+03  d E =-.866677E-13  mag=    -0.0000

       N       E                     dE             d eps       ncg     rms          rms(c)
...
DAV:   9    -0.804103994989E+03   -0.91173E-03   -0.47431E-02  1024   0.513E-01    0.598E-01
DAV:  10    -0.804102236562E+03    0.17584E-02   -0.49610E-03  1256   0.294E-01    0.315E-01
DAV:  11    -0.804100643303E+03    0.15933E-02   -0.23982E-03  1200   0.174E-01    0.196E-01
DAV:  12    -0.804099553387E+03    0.10899E-02   -0.43191E-03  1204   0.235E-01    0.129E-01
DAV:  13    -0.804099596455E+03   -0.43068E-04   -0.40481E-03  1096   0.158E-01    0.124E-01
DAV:  14    -0.804099562784E+03    0.33672E-04   -0.47956E-04   732   0.586E-02
   1 F= -.80409956E+03 E0= -.80409956E+03  d E =-.866677E-13  mag=    -0.0000

  free  energy   TOTEN  =      -804.0995627836 eV
  energy  without entropy=     -804.0995627836  energy(sigma->0) =     -804.09956278
```

At this charge every ion could keep its nominal one. It started from PET-OMat's structure, slightly shaken. In 14 steps F fell by 0.06 eV, E0 ended at −804.0996 eV, and the largest force ended at 0.060 eV/Å. The cell's moment is 0.00 μB, against 0.00 without the defect. The relaxation and the second sampling of k took 35 min of wall time on 16 CPU cores.

Its atoms are Li 1 to 13, Fe 14 to 19, Br 20 to 61 and Sn 62 to 64. These are the relaxed atoms nearest to the defect, and any others that moved far, with the moments that VASP found in their spheres.

| Atom | From the defect (Å) | Offset x, y, z (Å) | Moved (Å) | Moment (μB) |
|---|---|---|---|---|
| Li13 (the defect's) | 0.00 | 0.00 0.00 0.00 |  | 0.00 |
| Br51 | 2.52 | 0.72 −1.00 −2.20 | 0.20 | −0.13 |
| Br53 | 2.58 | 0.67 2.49 −0.08 | 0.10 | −0.12 |
| Br48 | 2.59 | 1.79 −0.72 1.73 | 0.06 | 0.10 |
| Br52 | 2.81 | −2.56 0.69 −0.94 | 0.14 | 0.16 |
| Br35 | 2.95 | −1.53 −2.38 0.83 | 0.12 | 0.17 |
| Fe18 | 3.03 | −2.78 −0.43 1.14 | 0.18 | 3.97 |
| Br61 | 3.22 | −1.58 0.93 2.65 | 0.05 | 0.15 |
| Li9 | 3.80 | −1.73 −0.40 −3.36 | 0.17 | 0.00 |
| Li6 | 3.99 | 0.69 −3.24 2.22 | 0.17 | 0.00 |
| Br24 | 4.19 | 4.00 0.71 −1.03 | 0.02 | 0.18 |
| Li10 | 4.22 | −0.40 3.60 2.18 | 0.14 | 0.00 |
| Fe17 | 4.23 | 1.76 −3.15 −2.20 | 0.10 | −3.99 |
| Li12 | 4.23 | 0.74 0.20 4.16 | 0.12 | 0.00 |

These pairs are much closer than any of their kind in the perfect crystal: Fe–Li at 3.03 Å.

VASP's levels round the last filled one were these, in eV.

```
 spin component 1
 k-point     1 :       0.2300    0.2700    0.3330
  band No.  band energies     occupation
    193      -0.4622      1.00000
    194      -0.4292      1.00000
    195      -0.4030      1.00000
    196      -0.3820      1.00000
    197      -0.3316      1.00000
    198      -0.3225      1.00000
    199       1.7674      0.00000
    200       1.8059      0.00000
    201       1.8237      0.00000
    202       1.8447      0.00000
    203       1.8611      0.00000
    204       1.8729      0.00000
 spin component 2
 k-point     1 :       0.2300    0.2700    0.3330
  band No.  band energies     occupation
    193      -0.4737      1.00000
    194      -0.4260      1.00000
    195      -0.4162      1.00000
    196      -0.3738      1.00000
    197      -0.3452      1.00000
    198      -0.3000      1.00000
    199       1.7070      0.00000
    200       1.7370      0.00000
    201       1.7465      0.00000
    202       1.7912      0.00000
    203       1.8008      0.00000
    204       1.8364      0.00000
```

The mean potential at the atoms differs from the perfect cell's so that −0.053 eV is added to each, and the perfect cell's highest filled level, −0.340 eV, is taken away. The shares are from VASP's projections on the atoms.

| Spin | Band | Level (eV) | Filling | Atoms spanned | Largest shares |
|---|---|---|---|---|---|
| up | 198 | −0.04 | 1.00 | 13.8 | Br21 20%, Br38 11%, Br37 7% |
| up | 199 | 2.05 | 0.00 | 2.4 | Fe17 59%, Fe19 23%, Br51 5% |
| down | 198 | −0.01 | 1.00 | 12.6 | Br38 20%, Br23 9%, Br39 8% |
| down | 199 | 1.99 | 0.00 | 1.8 | Fe18 75%, Br34 6%, Fe14 6% |
| down | 200 | 2.02 | 0.00 | 1.8 | Fe18 74%, Fe14 13%, Br52 4% |
| down | 201 | 2.03 | 0.00 | 1.7 | Fe18 76%, Br61 6%, Br35 5% |

VASP's potentials at the atoms were these, in eV.

```
       1 -30.5343       2 -30.4797       3 -30.3606       4 -30.3683       5 -30.4938
       6 -30.5972       7 -30.3733       8 -30.3666       9 -30.5998      10 -30.5402
      11 -30.3736      12 -30.4172      13 -30.6926      14 -56.0111      15 -55.8496
      16 -55.8600      17 -56.0449      18 -56.1018      19 -56.0345      20 -68.8923
      21 -68.7504      22 -68.9693      23 -68.8815      24 -68.8737      25 -68.7009
      26 -68.9294      27 -68.9141      28 -68.9375      29 -68.9437      30 -68.9164
      31 -68.8816      32 -68.9492      33 -68.9940      34 -69.1328      35 -69.1261
      36 -68.8964      37 -68.7468      38 -68.7042      39 -68.8945      40 -68.9617
      41 -68.9351      42 -68.9059      43 -68.9311      44 -68.9507      45 -68.9802
      46 -68.9385      47 -68.9380      48 -69.2502      49 -68.8809      50 -68.9953
      51 -69.1625      52 -69.1022      53 -69.0846      54 -68.9581      55 -68.9258
      56 -68.9291      57 -68.9724      58 -68.9515      59 -69.0286      60 -68.9840
      61 -69.1730      62-112.1981      63-112.1783      64-112.1849
```

The point-charge model gives +0.240 eV for the images. Beyond 5.11 Å the 42 far atoms' potentials differ from the model's by −0.033 V, with a scatter of 0.046 V. So E_corr = 0.240 − (+1)(−0.033) = +0.274 eV.

E_defect − E_perfect = −804.0996 − (−798.0098) = −6.090 eV.

With the second sampling of k the same atoms gave this.

```
   1 F= -.80409747E+03 E0= -.80409747E+03  d E =-.114168E-11  mag=    -0.0000
```

There the difference is −804.0975 − (−798.0107) = −6.087 eV. The error bar is √(0.003² + 0.046² + 0.007²), which is rounded to 0.05 eV.

Against the pure elements, with E_F = 0, E_f = −6.090 + (0.274) − (−2.320) + (+1)(−0.259) = −3.75 ± 0.05 eV. It becomes −3.75 − (−3.47) = −0.29 eV when Br-rich and −3.75 − (−3.18) = −0.57 eV when Br-poor.

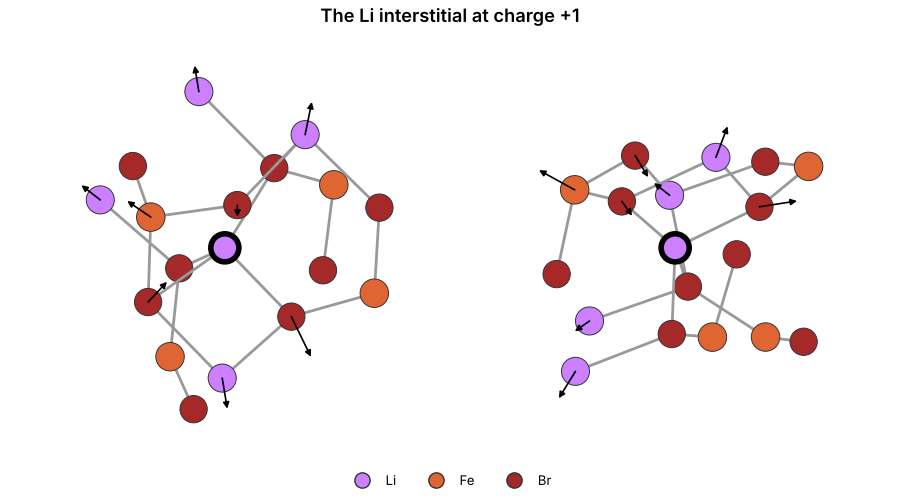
The relaxed atoms within 4.6 Å of the Li interstitial at charge +1, in two views. The defect's own atom has a thick black ring. An arrow starts at an atom's new place and shows the move that brought it there, 6 times enlarged, where that is over 0.1 Å.

##### Charge 0

VASP printed this energy after each step of the relaxation, in eV, and then these last iterations.

```
   1 F= -.80244471E+03 E0= -.80244471E+03  d E =-.475440E-15  mag=    -0.9975
   1 F= -.80281811E+03 E0= -.80281811E+03  d E =-.802818E+03  mag=    -1.0000
   2 F= -.80289797E+03 E0= -.80289797E+03  d E =-.802898E+03  mag=    -1.0000
   3 F= -.80293222E+03 E0= -.80293222E+03  d E =-.802932E+03  mag=    -1.0000
   4 F= -.80294918E+03 E0= -.80294918E+03  d E =-.802949E+03  mag=    -1.0000
   5 F= -.80295725E+03 E0= -.80295725E+03  d E =-.802957E+03  mag=    -1.0000
   6 F= -.80295665E+03 E0= -.80295665E+03  d E =-.802957E+03  mag=    -1.0000
   7 F= -.80295906E+03 E0= -.80295906E+03  d E =-.802959E+03  mag=    -1.0000
   8 F= -.80292764E+03 E0= -.80292764E+03  d E =-.802928E+03  mag=    -1.0000
   9 F= -.80296058E+03 E0= -.80296058E+03  d E =-.802961E+03  mag=    -1.0000
  10 F= -.80296273E+03 E0= -.80296273E+03  d E =-.802963E+03  mag=    -1.0000
  11 F= -.80295148E+03 E0= -.80295148E+03  d E =-.802951E+03  mag=    -1.0000
  12 F= -.80296336E+03 E0= -.80296336E+03  d E =-.802963E+03  mag=    -1.0000
  13 F= -.80296399E+03 E0= -.80296399E+03  d E =-.802964E+03  mag=    -1.0000
  14 F= -.80296353E+03 E0= -.80296353E+03  d E =-.802964E+03  mag=    -1.0000
   1 F= -.80296409E+03 E0= -.80296409E+03  d E =-.270829E-24  mag=    -1.0000

       N       E                     dE             d eps       ncg     rms          rms(c)
...
DAV:   4    -0.802967441842E+03    0.25893E-01   -0.11145E-01   884   0.639E-01    0.791E-01
DAV:   5    -0.802965625735E+03    0.18161E-02   -0.38590E-02  1108   0.417E-01    0.528E-01
DAV:   6    -0.802965246136E+03    0.37960E-03   -0.39858E-03  1200   0.222E-01    0.345E-01
DAV:   7    -0.802964590213E+03    0.65592E-03   -0.17033E-03   976   0.126E-01    0.122E-01
DAV:   8    -0.802964150232E+03    0.43998E-03   -0.19337E-03   872   0.993E-02    0.930E-02
DAV:   9    -0.802964094549E+03    0.55684E-04   -0.43935E-04   644   0.574E-02
   1 F= -.80296409E+03 E0= -.80296409E+03  d E =-.270829E-24  mag=    -1.0000

  free  energy   TOTEN  =      -802.9640945486 eV
  energy  without entropy=     -802.9640945486  energy(sigma->0) =     -802.96409455
```

It has 1 electron more than the nominal charges would give. It started from PET-OMat's structure, with the bonds round one or two ions bent to hold the extra charge, slightly shaken. In 16 steps F fell by 0.52 eV, E0 ended at −802.9641 eV, and the largest force ended at 0.039 eV/Å. The cell's moment is −1.00 μB, against 0.00 without the defect. The relaxation and the second sampling of k took 31 min of wall time on 16 CPU cores.

Its atoms are Li 1 to 13, Fe 14 to 19, Br 20 to 61 and Sn 62 to 64. These are the relaxed atoms nearest to the defect, and any others that moved far, with the moments that VASP found in their spheres.

| Atom | From the defect (Å) | Offset x, y, z (Å) | Moved (Å) | Moment (μB) |
|---|---|---|---|---|
| Li13 (the defect's) | 0.00 | 0.00 0.00 0.00 |  | 0.00 |
| Br51 | 2.61 | 0.97 −0.95 −2.23 | 0.19 | −0.14 |
| Br52 | 2.65 | −2.30 0.73 −1.10 | 0.18 | 0.04 |
| Br53 | 2.68 | 0.91 2.51 −0.19 | 0.10 | −0.14 |
| Br48 | 2.69 | 2.03 −0.66 1.63 | 0.08 | 0.11 |
| Br35 | 2.75 | −1.22 −2.36 0.71 | 0.22 | 0.05 |
| Fe18 | 2.91 | −2.68 −0.44 1.05 | 0.28 | 3.64 |
| Br61 | 3.01 | −1.27 1.01 2.54 | 0.14 | 0.04 |
| Li9 | 3.67 | −1.56 −0.32 −3.30 | 0.11 | 0.00 |
| Li6 | 3.87 | 0.79 −3.17 2.06 | 0.15 | 0.00 |
| Li10 | 4.06 | −0.29 3.45 2.12 | 0.15 | 0.00 |
| Li12 | 4.08 | 0.79 0.27 3.99 | 0.13 | 0.00 |
| Fe17 | 4.31 | 1.97 −3.09 −2.26 | 0.11 | −3.98 |
| Fe19 | 4.34 | 0.80 3.59 −2.30 | 0.06 | −3.98 |

These pairs are much closer than any of their kind in the perfect crystal: Fe–Li at 2.91 Å.

VASP's levels round the last filled one were these, in eV.

```
 spin component 1
 k-point     1 :       0.2300    0.2700    0.3330
  band No.  band energies     occupation
    193      -0.3853      1.00000
    194      -0.3630      1.00000
    195      -0.2696      1.00000
    196      -0.2132      1.00000
    197      -0.1053      1.00000
    198      -0.0564      1.00000
    199       1.7619      0.00000
    200       1.7974      0.00000
    201       1.8106      0.00000
    202       1.8278      0.00000
    203       1.8482      0.00000
    204       1.8523      0.00000
 spin component 2
 k-point     1 :       0.2300    0.2700    0.3330
  band No.  band energies     occupation
    194      -0.4140      1.00000
    195      -0.3790      1.00000
    196      -0.3620      1.00000
    197      -0.3357      1.00000
    198      -0.2954      1.00000
    199       0.9396      1.00000
    200       1.8324      0.00000
    201       1.8641      0.00000
    202       1.8835      0.00000
    203       1.9224      0.00000
    204       1.9530      0.00000
    205       1.9746      0.00000
```

The mean potential at the atoms differs from the perfect cell's so that −0.106 eV is added to each, and the perfect cell's highest filled level, −0.340 eV, is taken away. The shares are from VASP's projections on the atoms.

| Spin | Band | Level (eV) | Filling | Atoms spanned | Largest shares |
|---|---|---|---|---|---|
| up | 197 | 0.13 | 1.00 | 7.2 | Br35 24%, Fe18 18%, Br61 18% |
| up | 198 | 0.18 | 1.00 | 6.5 | Br52 29%, Br35 19%, Fe18 16% |
| up | 199 | 2.00 | 0.00 | 2.8 | Fe17 52%, Fe19 28%, Fe15 5% |
| up | 200 | 2.03 | 0.00 | 3 | Fe17 44%, Fe19 38%, Br59 3% |
| up | 201 | 2.04 | 0.00 | 2.5 | Fe19 58%, Fe17 24%, Br53 4% |
| up | 202 | 2.06 | 0.00 | 3.1 | Fe19 43%, Fe17 37%, Fe15 5% |
| down | 199 | 1.17 | 1.00 | 1.4 | Fe18 84%, Br52 5%, Br61 3% |
| down | 200 | 2.07 | 0.00 | 1.6 | Fe14 79%, Fe16 6%, Br33 5% |

E_defect − E_perfect = −802.9641 − (−798.0098) = −4.954 eV.

With the second sampling of k the same atoms gave this.

```
   1 F= -.80295901E+03 E0= -.80295901E+03  d E =-.216196E-11  mag=    -0.9953
```

There the difference is −802.9590 − (−798.0107) = −4.948 eV. The error bar is √(0.006² + 0.001²), which is rounded to 0.01 eV.

Against the pure elements, with E_F = 0, E_f = −4.954 − (−2.320) = −2.63 ± 0.01 eV. It becomes −2.63 − (−3.47) = 0.84 eV when Br-rich and −2.63 − (−3.18) = 0.55 eV when Br-poor.

##### Its transition levels

Its lowest states cross where E_F = (−2.63 − (−3.75))/1 = 1.12 eV, from +1 to 0. This leaves out charge −1, for which no run reached a usable energy, and which could add a level or replace one.

#### The Li-on-Fe antisite, on site Fe1

##### Charge +1, from the atoms of charge 0

VASP printed this energy after each step of the relaxation, in eV, and then these last iterations.

```
   1 F= -.78555916E+03 E0= -.78555485E+03  d E =-.861425E-02  mag=    -2.0000
   1 F= -.78558906E+03 E0= -.78558498E+03  d E =-.785589E+03  mag=    -2.0000
   2 F= -.78562121E+03 E0= -.78561747E+03  d E =-.785621E+03  mag=    -2.0000
   3 F= -.78567648E+03 E0= -.78567225E+03  d E =-.785676E+03  mag=    -2.0000
   4 F= -.78554711E+03 E0= -.78554153E+03  d E =-.785547E+03  mag=    -2.1597
   5 F= -.78572642E+03 E0= -.78572194E+03  d E =-.785726E+03  mag=    -2.0000
   6 F= -.78574257E+03 E0= -.78573822E+03  d E =-.785743E+03  mag=    -2.0000
   7 F= -.78574987E+03 E0= -.78574567E+03  d E =-.785750E+03  mag=    -2.0000
   8 F= -.78575223E+03 E0= -.78574817E+03  d E =-.785752E+03  mag=    -2.0000
   9 F= -.78575399E+03 E0= -.78575010E+03  d E =-.785754E+03  mag=    -2.0000
  10 F= -.78575535E+03 E0= -.78575157E+03  d E =-.785755E+03  mag=    -2.0000
  11 F= -.78575581E+03 E0= -.78575220E+03  d E =-.785756E+03  mag=    -2.0000
  12 F= -.78575709E+03 E0= -.78575352E+03  d E =-.785757E+03  mag=    -2.0000
  13 F= -.78572474E+03 E0= -.78572114E+03  d E =-.785725E+03  mag=    -2.0000
  14 F= -.78575754E+03 E0= -.78575390E+03  d E =-.785758E+03  mag=    -2.0000
  15 F= -.78575788E+03 E0= -.78575419E+03  d E =-.785758E+03  mag=    -2.0000
   1 F= -.78575615E+03 E0= -.78575241E+03  d E =-.747626E-02  mag=    -2.0000

       N       E                     dE             d eps       ncg     rms          rms(c)
DAV:   1    -0.785756156245E+03   -0.78576E+03   -0.27774E-04   552   0.655E-02    0.506E-02
DAV:   2    -0.785756151667E+03    0.45777E-05   -0.12930E-04   472   0.407E-02    0.354E-02
DAV:   3    -0.785756153663E+03   -0.19952E-05   -0.90280E-05   440   0.211E-02    0.406E-02
DAV:   4    -0.785756145657E+03    0.80059E-05   -0.98943E-05   440   0.222E-02
   1 F= -.78575615E+03 E0= -.78575241E+03  d E =-.747626E-02  mag=    -2.0000

  free  energy   TOTEN  =      -785.75614566 eV
  energy  without entropy=     -785.74866940  energy(sigma->0) =     -785.75240753
```

It has 3 holes more than the nominal charges would give. It started from an earlier relaxed structure of charge 0, whose atoms had ended in other places. In 17 steps F fell by 0.20 eV, E0 ended at −785.7524 eV, and the largest force ended at 0.082 eV/Å. The cell's moment is −2.00 μB, against 0.00 without the defect. The relaxation and the second sampling of k took 94 min of wall time on 16 CPU cores.

Its atoms are Li 1 to 13, Fe 14 to 18, Br 19 to 60 and Sn 61 to 63. These are the relaxed atoms nearest to the defect, and any others that moved far, with the moments that VASP found in their spheres.

| Atom | From the defect (Å) | Offset x, y, z (Å) | Moved (Å) | Moment (μB) |
|---|---|---|---|---|
| Li13 (the defect's) | 0.00 | 0.00 0.00 0.00 | 0.09 | 0.00 |
| Br60 | 2.44 | 1.13 1.42 1.64 | 0.19 | 0.15 |
| Br33 | 2.48 | −2.36 −0.37 0.67 | 0.09 | 0.24 |
| Br51 | 2.54 | 0.18 1.32 −2.17 | 0.39 | 0.42 |
| Br34 | 2.55 | 1.32 −2.10 −0.56 | 0.52 | 0.44 |
| Br52 | 4.01 | 2.74 2.52 −1.49 | 0.57 | 0.16 |
| Br50 | 4.14 | 3.02 −1.00 −2.65 | 0.60 | 0.13 |
| Br38 | 4.28 | −3.25 2.54 −1.15 | 0.38 | −0.14 |
| Li12 | 4.42 | 3.20 0.64 2.98 | 0.10 | 0.00 |
| Br47 | 4.44 | 4.38 −0.30 0.69 | 0.11 | 0.14 |
| Br56 | 4.45 | 2.21 −1.88 3.37 | 0.03 | 0.01 |
| Br55 | 4.46 | −1.27 −0.28 4.27 | 0.10 | 0.04 |
| Li6 | 4.48 | 3.35 −2.80 1.01 | 0.11 | 0.00 |
| Li10 | 4.49 | 2.00 3.81 1.27 | 0.30 | 0.00 |

These pairs are much closer than any of their kind in the perfect crystal: Br–Br at 2.91 Å and Br–Br at 2.91 Å.

VASP's levels round the last filled one were these, in eV.

```
 spin component 1
 k-point     1 :       0.2300    0.2700    0.3330
  band No.  band energies     occupation
    188      -0.5564      1.00000
    189      -0.5368      1.00000
    190      -0.4927      1.00000
    191      -0.4485      1.00000
    192      -0.4381      1.00000
    193      -0.4081      1.00000
    194       1.5666      0.00000
    195       1.5804      0.00000
    196       1.5970      0.00000
    197       1.6321      0.00000
    198       1.6394      0.00000
    199       1.6694      0.00000
 spin component 2
 k-point     1 :       0.2300    0.2700    0.3330
  band No.  band energies     occupation
    190      -0.5465      1.00000
    191      -0.5093      1.00000
    192      -0.4802      1.00000
    193      -0.4636      1.00000
    194      -0.4255      1.00000
    195      -0.2926      0.81789
    196      -0.2670      0.18211
    197       0.4845      0.00000
    198       0.5150      0.00000
    199       1.8684      0.00000
    200       1.9113      0.00000
    201       1.9287      0.00000
```

The mean potential at the atoms differs from the perfect cell's so that +0.065 eV is added to each, and the perfect cell's highest filled level, −0.340 eV, is taken away. The shares are from VASP's projections on the atoms.

| Spin | Band | Level (eV) | Filling | Atoms spanned | Largest shares |
|---|---|---|---|---|---|
| up | 193 | 0.00 | 1.00 | 14.4 | Br48 19%, Br23 9%, Br37 7% |
| up | 194 | 1.97 | 0.00 | 2.5 | Fe18 57%, Fe17 27%, Br58 3% |
| up | 195 | 1.98 | 0.00 | 2.1 | Fe17 66%, Fe18 18%, Br50 4% |
| up | 196 | 2.00 | 0.00 | 2.8 | Fe18 46%, Fe17 39%, Br21 3% |
| up | 197 | 2.04 | 0.00 | 2.8 | Fe18 51%, Fe17 29%, Br58 4% |
| up | 198 | 2.04 | 0.00 | 2.9 | Fe17 48%, Fe18 33%, Fe15 3% |
| down | 195 | 0.11 | 0.82 | 5.9 | Br60 37%, Br33 13%, Br31 4% |
| down | 196 | 0.14 | 0.18 | 6.1 | Br33 36%, Br60 15%, Br55 6% |
| down | 197 | 0.89 | 0.00 | 4.3 | Br51 33%, Br34 23%, Br52 22% |
| down | 198 | 0.92 | 0.00 | 4.4 | Br34 34%, Br51 22%, Br50 21% |

Some of these orbitals are only partly filled, so a further distortion or another spin state could lower the energy.

VASP's potentials at the atoms were these, in eV.

```
       1 -30.6544       2 -30.4642       3 -30.4910       4 -30.4962       5 -30.6372
       6 -30.6158       7 -30.5111       8 -30.3800       9 -30.7748      10 -30.4734
      11 -30.5347      12 -30.2497      13 -29.9173      14 -55.9273      15 -56.0269
      16 -55.9657      17 -56.2205      18 -56.2179      19 -68.9844      20 -68.8847
      21 -69.2303      22 -69.0798      23 -68.8422      24 -68.8807      25 -69.0551
      26 -69.0698      27 -69.0003      28 -69.0328      29 -69.0566      30 -69.0872
      31 -68.9973      32 -68.9835      33 -68.8664      34 -69.4172      35 -69.0803
      36 -69.0536      37 -68.8311      38 -69.1660      39 -69.1322      40 -69.0280
      41 -69.0330      42 -69.0506      43 -69.1102      44 -69.1879      45 -69.1232
      46 -69.0190      47 -68.9723      48 -68.8511      49 -69.2208      50 -69.9462
      51 -69.4568      52 -69.9288      53 -69.0621      54 -69.0496      55 -69.1792
      56 -69.0291      57 -69.0630      58 -69.2717      59 -69.0441      60 -68.4411
      61-112.2868      62-112.2775      63-112.3565
```

The point-charge model gives +0.240 eV for the images. Beyond 5.11 Å the 39 far atoms' potentials differ from the model's by +0.113 V, with a scatter of 0.095 V. So E_corr = 0.240 − (+1)(0.113) = +0.128 eV.

E_defect − E_perfect = −785.7524 − (−798.0098) = 12.257 eV.

With the second sampling of k the same atoms gave this.

```
   1 F= -.78575163E+03 E0= -.78575088E+03  d E =-.148374E-02  mag=    -2.0000
```

There the difference is −785.7509 − (−798.0107) = 12.260 eV. The error bar is √(0.002² + 0.095² + 0.004²), which is rounded to 0.10 eV.

Against the pure elements, with E_F = 0, E_f = 12.257 + (0.128) − (−2.320) + (−12.580) + (+1)(−0.259) = 1.87 ± 0.10 eV. It becomes 1.87 − (−3.47) + (−3.37) = 1.96 eV when Br-rich and 1.87 − (−3.18) + (−2.52) = 2.53 eV when Br-poor.

##### Charge +1, another start

VASP printed this energy after each step of the relaxation, in eV, and then these last iterations.

```
   1 F= -.78390801E+03 E0= -.78390801E+03  d E =-.231905E-16  mag=    -1.9999
   1 F= -.78471230E+03 E0= -.78471219E+03  d E =-.220892E-03  mag=    -5.9905
   1 F= -.78491545E+03 E0= -.78491522E+03  d E =-.464386E-03  mag=    -3.9982
   1 F= -.78514679E+03 E0= -.78514672E+03  d E =-.137244E-03  mag=    -4.0010
   1 F= -.78525293E+03 E0= -.78525256E+03  d E =-.758118E-03  mag=    -4.0021
   1 F= -.78531587E+03 E0= -.78531560E+03  d E =-.541089E-03  mag=    -3.9879
   1 F= -.78535178E+03 E0= -.78535167E+03  d E =-.206684E-03  mag=    -4.0002
   1 F= -.78538185E+03 E0= -.78538183E+03  d E =-.302207E-04  mag=    -3.9987
   1 F= -.78539957E+03 E0= -.78539956E+03  d E =-.920596E-05  mag=    -4.0002
   1 F= -.78541391E+03 E0= -.78541391E+03  d E =-.475795E-05  mag=    -4.0004
   1 F= -.78542966E+03 E0= -.78542966E+03  d E =-.414522E-05  mag=    -4.0003
   1 F= -.78545261E+03 E0= -.78545261E+03  d E =-.230222E-05  mag=    -4.0204
   1 F= -.78547411E+03 E0= -.78547410E+03  d E =-.539692E-05  mag=    -4.0046
   1 F= -.78549987E+03 E0= -.78549987E+03  d E =-.114692E-04  mag=    -4.0005
   1 F= -.78550564E+03 E0= -.78550563E+03  d E =-.143298E-04  mag=    -4.0002
   1 F= -.78551313E+03 E0= -.78551312E+03  d E =-.166837E-04  mag=    -4.0054

       N       E                     dE             d eps       ncg     rms          rms(c)
...
DAV:   8    -0.785511857040E+03    0.11978E-01   -0.58253E-02  1040   0.643E-01    0.408E-01
DAV:   9    -0.785513899227E+03   -0.20422E-02   -0.35381E-02   888   0.327E-01    0.308E-01
DAV:  10    -0.785513658026E+03    0.24120E-03   -0.18372E-03  1088   0.120E-01    0.243E-01
DAV:  11    -0.785513228772E+03    0.42925E-03   -0.11728E-03   848   0.859E-02    0.144E-01
DAV:  12    -0.785513100778E+03    0.12799E-03   -0.10360E-03   928   0.922E-02    0.765E-02
DAV:  13    -0.785513129079E+03   -0.28301E-04   -0.58061E-04   736   0.579E-02
   1 F= -.78551313E+03 E0= -.78551312E+03  d E =-.166837E-04  mag=    -4.0054

  free  energy   TOTEN  =      -785.51312908 eV
  energy  without entropy=     -785.51311240  energy(sigma->0) =     -785.51312074
```

It has 3 holes more than the nominal charges would give. It started from the perfect crystal's positions, with the bonds round one or two ions bent to hold the extra charge, slightly shaken. In 16 steps F fell by 1.61 eV, E0 ended at −785.5131 eV, and the largest force ended at 0.071 eV/Å. The cell's moment is −4.00 μB, against 0.00 without the defect. The relaxation and the second sampling of k took 66 min of wall time on 16 CPU cores.

Its atoms are Li 1 to 13, Fe 14 to 18, Br 19 to 60 and Sn 61 to 63. These are the relaxed atoms nearest to the defect, and any others that moved far, with the moments that VASP found in their spheres.

| Atom | From the defect (Å) | Offset x, y, z (Å) | Moved (Å) | Moment (μB) |
|---|---|---|---|---|
| Li13 (the defect's) | 0.00 | 0.00 0.00 0.00 | 0.57 | 0.00 |
| Br60 | 2.42 | 1.01 1.76 1.32 | 0.39 | 0.28 |
| Br34 | 2.44 | 1.04 −2.04 −0.85 | 0.49 | 0.43 |
| Br33 | 2.46 | −2.46 −0.05 0.00 | 0.30 | −0.26 |
| Br51 | 2.47 | −0.72 1.12 −2.08 | 0.52 | −0.36 |
| Br56 | 3.95 | 2.00 −1.65 2.98 | 0.08 | 0.01 |
| Br50 | 4.01 | 2.56 −0.66 −3.01 | 0.63 | 0.12 |
| Li6 | 4.09 | 3.13 −2.55 0.67 | 0.16 | 0.00 |
| Li12 | 4.15 | 3.13 0.86 2.59 | 0.15 | 0.00 |
| Br47 | 4.16 | 4.15 −0.11 0.31 | 0.14 | 0.13 |
| Br45 | 4.20 | −1.44 −3.31 2.15 | 0.15 | 0.01 |
| Br52 | 4.23 | 2.73 2.88 −1.47 | 0.23 | −0.05 |
| Br55 | 4.23 | −1.45 −0.04 3.98 | 0.10 | 0.01 |
| Li2 | 4.43 | −3.62 −2.50 0.52 | 0.15 | 0.00 |

These pairs are much closer than any of their kind in the perfect crystal: Br–Br at 2.96 Å and Br–Br at 2.98 Å.

VASP's levels round the last filled one were these, in eV.

```
 spin component 1
 k-point     1 :       0.2300    0.2700    0.3330
  band No.  band energies     occupation
    187      -0.5458      1.00000
    188      -0.5010      1.00000
    189      -0.4794      1.00000
    190      -0.4646      1.00000
    191      -0.4263      1.00000
    192      -0.3749      1.00000
    193       0.5914      0.00000
    194       1.6401      0.00000
    195       1.6572      0.00000
    196       1.6856      0.00000
    197       1.7091      0.00000
    198       1.7170      0.00000
 spin component 2
 k-point     1 :       0.2300    0.2700    0.3330
  band No.  band energies     occupation
    191      -0.5412      1.00000
    192      -0.5193      1.00000
    193      -0.4806      1.00000
    194      -0.4493      1.00000
    195      -0.3997      1.00000
    196      -0.3508      0.99985
    197      -0.2487      0.00015
    198       0.4140      0.00000
    199       1.8512      0.00000
    200       1.8872      0.00000
    201       1.9010      0.00000
    202       1.9142      0.00000
```

The mean potential at the atoms differs from the perfect cell's so that +0.074 eV is added to each, and the perfect cell's highest filled level, −0.340 eV, is taken away. The shares are from VASP's projections on the atoms.

| Spin | Band | Level (eV) | Filling | Atoms spanned | Largest shares |
|---|---|---|---|---|---|
| up | 192 | 0.04 | 1.00 | 9.7 | Br38 20%, Br51 20%, Br37 8% |
| up | 193 | 1.01 | 0.00 | 2.4 | Br51 52%, Br33 38% |
| up | 194 | 2.05 | 0.00 | 2.8 | Fe18 50%, Fe17 33%, Br58 4% |
| down | 196 | 0.06 | 1.00 | 10.3 | Br51 20%, Br38 19%, Br33 8% |
| down | 197 | 0.17 | 0.00 | 6.2 | Br60 36%, Br52 13%, Br54 8% |
| down | 198 | 0.83 | 0.00 | 2.4 | Br34 56%, Br50 33% |

VASP's potentials at the atoms were these, in eV.

```
       1 -30.6212       2 -30.6144       3 -30.5954       4 -30.4948       5 -30.5554
       6 -30.5041       7 -30.5080       8 -30.5816       9 -30.9238      10 -30.4538
      11 -30.5982      12 -30.3634      13 -29.8358      14 -55.9652      15 -55.9929
      16 -55.9728      17 -56.1227      18 -56.1765      19 -69.0176      20 -68.8949
      21 -69.1958      22 -69.0929      23 -68.8606      24 -68.8658      25 -69.0970
      26 -69.0826      27 -69.0865      28 -69.0748      29 -69.1298      30 -69.0604
      31 -69.0422      32 -68.9969      33 -69.0118      34 -69.3710      35 -69.0602
      36 -68.9207      37 -68.8313      38 -68.9801      39 -69.1149      40 -69.0804
      41 -69.0458      42 -69.1498      43 -69.0950      44 -69.0956      45 -69.1179
      46 -69.0583      47 -69.0270      48 -68.9305      49 -69.1380      50 -69.8384
      51 -69.0935      52 -69.3172      53 -69.1088      54 -69.2052      55 -69.1345
      56 -69.0709      57 -69.1089      58 -69.2506      59 -69.1233      60 -69.0501
      61-112.3601      62-112.3178      63-112.3743
```

The point-charge model gives +0.240 eV for the images. Beyond 5.11 Å the 41 far atoms' potentials differ from the model's by +0.126 V, with a scatter of 0.072 V. So E_corr = 0.240 − (+1)(0.126) = +0.115 eV.

E_defect − E_perfect = −785.5131 − (−798.0098) = 12.497 eV.

With the second sampling of k the same atoms gave this.

```
   1 F= -.78547318E+03 E0= -.78547271E+03  d E =-.939917E-03  mag=    -4.0010
```

There the difference is −785.4727 − (−798.0107) = 12.538 eV. The error bar is √(0.041² + 0.072² + 0.004²), which is rounded to 0.09 eV.

Against the pure elements, with E_F = 0, E_f = 12.497 + (0.115) − (−2.320) + (−12.580) + (+1)(−0.259) = 2.09 ± 0.09 eV. It becomes 2.09 − (−3.47) + (−3.37) = 2.19 eV when Br-rich and 2.09 − (−3.18) + (−2.52) = 2.76 eV when Br-poor. The first start shown for this charge has a formation energy lower by 0.226 eV, and that one counts.

##### Charge 0, from the atoms of charge +1

VASP printed this energy after each step of the relaxation, in eV, and then these last iterations.

```
   1 F= -.78554605E+03 E0= -.78554598E+03  d E =-.152362E-03  mag=    -2.9997
   1 F= -.78565201E+03 E0= -.78565201E+03  d E =-.785652E+03  mag=    -3.0000
   2 F= -.78570628E+03 E0= -.78570628E+03  d E =-.785706E+03  mag=    -3.0000
   3 F= -.78573774E+03 E0= -.78573774E+03  d E =-.785738E+03  mag=    -3.0000
   4 F= -.78575532E+03 E0= -.78575532E+03  d E =-.785755E+03  mag=    -3.0000
   5 F= -.78576181E+03 E0= -.78576181E+03  d E =-.785762E+03  mag=    -3.0000
   6 F= -.78576986E+03 E0= -.78576986E+03  d E =-.785770E+03  mag=    -3.0000
   7 F= -.78577490E+03 E0= -.78577490E+03  d E =-.785775E+03  mag=    -3.0000
   8 F= -.78578297E+03 E0= -.78578297E+03  d E =-.785783E+03  mag=    -3.0000
   9 F= -.78578616E+03 E0= -.78578616E+03  d E =-.785786E+03  mag=    -3.0000
  10 F= -.78580534E+03 E0= -.78580534E+03  d E =-.785805E+03  mag=    -3.0000
  11 F= -.78582658E+03 E0= -.78582658E+03  d E =-.785827E+03  mag=    -3.0000
  12 F= -.78584727E+03 E0= -.78584727E+03  d E =-.785847E+03  mag=    -3.0000
  13 F= -.78584174E+03 E0= -.78584174E+03  d E =-.785842E+03  mag=    -3.0000
  14 F= -.78586630E+03 E0= -.78586630E+03  d E =-.785866E+03  mag=    -3.0000
  15 F= -.78588139E+03 E0= -.78588139E+03  d E =-.785881E+03  mag=    -3.0000
  16 F= -.78591962E+03 E0= -.78591962E+03  d E =-.785920E+03  mag=    -3.0000
  17 F= -.78592488E+03 E0= -.78592488E+03  d E =-.785925E+03  mag=    -3.0000
  18 F= -.78592779E+03 E0= -.78592779E+03  d E =-.785928E+03  mag=    -3.0000
  19 F= -.78593168E+03 E0= -.78593168E+03  d E =-.785932E+03  mag=    -3.0000
  20 F= -.78593320E+03 E0= -.78593320E+03  d E =-.785933E+03  mag=    -3.0000
  21 F= -.78593290E+03 E0= -.78593290E+03  d E =-.785933E+03  mag=    -3.0000
   1 F= -.78593392E+03 E0= -.78593392E+03  d E =-.611811E-15  mag=    -3.0000

       N       E                     dE             d eps       ncg     rms          rms(c)
...
DAV:   3    -0.785950319881E+03    0.47848E-01   -0.60247E-02   888   0.555E-01    0.876E-01
DAV:   4    -0.785933448491E+03    0.16871E-01   -0.85601E-02   864   0.572E-01    0.297E-01
DAV:   5    -0.785934795189E+03   -0.13467E-02   -0.21790E-02  1016   0.314E-01    0.366E-01
DAV:   6    -0.785934526630E+03    0.26856E-03   -0.83094E-04   816   0.889E-02    0.204E-01
DAV:   7    -0.785934012994E+03    0.51364E-03   -0.98335E-04   792   0.866E-02    0.972E-02
DAV:   8    -0.785933920360E+03    0.92635E-04   -0.82786E-04   848   0.722E-02
   1 F= -.78593392E+03 E0= -.78593392E+03  d E =-.611811E-15  mag=    -3.0000

  free  energy   TOTEN  =      -785.93392036 eV
  energy  without entropy=     -785.93392036  energy(sigma->0) =     -785.93392036
```

It has 2 holes more than the nominal charges would give. It started from an earlier relaxed structure of charge +1, whose atoms had ended in other places. In 23 steps F fell by 0.39 eV, E0 ended at −785.9339 eV, and the largest force ended at 0.053 eV/Å. The cell's moment is −3.00 μB, against 0.00 without the defect. The relaxation and the second sampling of k took 41 min of wall time on 16 CPU cores.

Its atoms are Li 1 to 13, Fe 14 to 18, Br 19 to 60 and Sn 61 to 63. These are the relaxed atoms nearest to the defect, and any others that moved far, with the moments that VASP found in their spheres.

| Atom | From the defect (Å) | Offset x, y, z (Å) | Moved (Å) | Moment (μB) |
|---|---|---|---|---|
| Li13 (the defect's) | 0.00 | 0.00 0.00 0.00 | 0.16 | 0.00 |
| Br60 | 2.41 | 1.10 1.41 1.60 | 0.19 | 0.00 |
| Br33 | 2.43 | −2.34 −0.41 0.50 | 0.09 | 0.01 |
| Br34 | 2.57 | 1.33 −2.10 −0.64 | 0.51 | 0.44 |
| Br51 | 2.58 | 0.18 1.31 −2.21 | 0.38 | 0.42 |
| Br52 | 4.04 | 2.75 2.53 −1.54 | 0.53 | 0.13 |
| Br50 | 4.21 | 3.01 −0.97 −2.78 | 0.55 | 0.11 |
| Li8 | 4.24 | −3.29 0.48 2.63 | 0.27 | 0.00 |
| Li12 | 4.29 | 3.13 0.64 2.87 | 0.17 | 0.00 |
| Br38 | 4.35 | −3.27 2.57 −1.31 | 0.33 | −0.19 |
| Li10 | 4.36 | 2.00 3.70 1.17 | 0.33 | 0.00 |
| Li2 | 4.37 | −3.37 −2.64 0.86 | 0.15 | 0.00 |
| Br56 | 4.37 | 2.20 −1.90 3.26 | 0.05 | 0.01 |
| Br55 | 4.42 | −1.23 −0.32 4.23 | 0.05 | 0.00 |

These pairs are much closer than any of their kind in the perfect crystal: Br–Br at 2.93 Å and Br–Br at 2.95 Å.

VASP's levels round the last filled one were these, in eV.

```
 spin component 1
 k-point     1 :       0.2300    0.2700    0.3330
  band No.  band energies     occupation
    188      -0.4713      1.00000
    189      -0.4366      1.00000
    190      -0.3583      1.00000
    191      -0.3202      1.00000
    192      -0.1187      1.00000
    193      -0.0720      1.00000
    194       1.5764      0.00000
    195       1.5999      0.00000
    196       1.6054      0.00000
    197       1.6332      0.00000
    198       1.6647      0.00000
    199       1.6844      0.00000
 spin component 2
 k-point     1 :       0.2300    0.2700    0.3330
  band No.  band energies     occupation
    191      -0.4803      1.00000
    192      -0.4498      1.00000
    193      -0.3809      1.00000
    194      -0.2879      1.00000
    195      -0.0870      1.00000
    196      -0.0322      1.00000
    197       0.4370      0.00000
    198       0.4916      0.00000
    199       1.8589      0.00000
    200       1.8919      0.00000
    201       1.9068      0.00000
    202       1.9186      0.00000
```

The mean potential at the atoms differs from the perfect cell's so that +0.041 eV is added to each, and the perfect cell's highest filled level, −0.340 eV, is taken away. The shares are from VASP's projections on the atoms.

| Spin | Band | Level (eV) | Filling | Atoms spanned | Largest shares |
|---|---|---|---|---|---|
| up | 192 | 0.26 | 1.00 | 3.6 | Br33 48%, Br60 20%, Br55 5% |
| up | 193 | 0.31 | 1.00 | 3.2 | Br60 51%, Br33 23%, Br47 4% |
| up | 194 | 1.96 | 0.00 | 2.2 | Fe18 64%, Fe17 19%, Br58 4% |
| up | 195 | 1.98 | 0.00 | 2.7 | Fe17 54%, Fe18 29%, Br50 3% |
| up | 196 | 1.99 | 0.00 | 2.9 | Fe18 43%, Fe17 40%, Br50 3% |
| up | 197 | 2.01 | 0.00 | 2.1 | Fe18 67%, Fe17 15%, Br58 5% |
| up | 198 | 2.05 | 0.00 | 2.9 | Fe18 49%, Fe17 32%, Br52 3% |
| up | 199 | 2.07 | 0.00 | 2.8 | Fe18 50%, Fe17 31%, Br22 4% |
| down | 195 | 0.29 | 1.00 | 2.9 | Br60 57%, Br33 11%, Br54 3% |
| down | 196 | 0.35 | 1.00 | 2.9 | Br33 57%, Br60 14%, Br38 5% |
| down | 197 | 0.82 | 0.00 | 2.9 | Br34 51%, Br50 29%, Br51 7% |
| down | 198 | 0.87 | 0.00 | 2.9 | Br51 50%, Br52 30%, Br34 7% |

E_defect − E_perfect = −785.9339 − (−798.0098) = 12.076 eV.

With the second sampling of k the same atoms gave this.

```
   1 F= -.78591819E+03 E0= -.78591819E+03  d E =-.149454E-13  mag=    -2.9998
```

There the difference is −785.9182 − (−798.0107) = 12.093 eV. The error bar is √(0.017² + 0.004²), which is rounded to 0.02 eV.

Against the pure elements, with E_F = 0, E_f = 12.076 − (−2.320) + (−12.580) = 1.82 ± 0.02 eV. It becomes 1.82 − (−3.47) + (−3.37) = 1.91 eV when Br-rich and 1.82 − (−3.18) + (−2.52) = 2.48 eV when Br-poor.

##### Charge 0, another start

VASP printed this energy after each step of the relaxation, in eV, and then these last iterations.

```
   1 F= -.78527176E+03 E0= -.78527176E+03  d E =-.236673E-06  mag=    -3.0007
   1 F= -.78559550E+03 E0= -.78559550E+03  d E =-.785596E+03  mag=    -2.9980
   2 F= -.78572879E+03 E0= -.78572879E+03  d E =-.785729E+03  mag=    -3.0006
   3 F= -.78580524E+03 E0= -.78580524E+03  d E =-.785805E+03  mag=    -2.9992
   4 F= -.78583334E+03 E0= -.78583333E+03  d E =-.785833E+03  mag=    -3.0001
   5 F= -.78584530E+03 E0= -.78584530E+03  d E =-.785845E+03  mag=    -3.0000
   6 F= -.78585169E+03 E0= -.78585168E+03  d E =-.785852E+03  mag=    -2.9994
   7 F= -.78585420E+03 E0= -.78585417E+03  d E =-.785854E+03  mag=    -3.0008
   8 F= -.78585550E+03 E0= -.78585546E+03  d E =-.785855E+03  mag=    -3.0005
   9 F= -.78585772E+03 E0= -.78585767E+03  d E =-.785858E+03  mag=    -2.9995
  10 F= -.78585216E+03 E0= -.78585212E+03  d E =-.785852E+03  mag=    -3.0000
  11 F= -.78585878E+03 E0= -.78585872E+03  d E =-.785859E+03  mag=    -3.0005
  12 F= -.78585888E+03 E0= -.78585881E+03  d E =-.785859E+03  mag=    -2.9999
  13 F= -.78585883E+03 E0= -.78585877E+03  d E =-.785859E+03  mag=    -3.0001
  14 F= -.78585795E+03 E0= -.78585788E+03  d E =-.785858E+03  mag=    -3.0003
   1 F= -.78586000E+03 E0= -.78585993E+03  d E =-.144997E-03  mag=    -3.0000

       N       E                     dE             d eps       ncg     rms          rms(c)
...
DAV:   4    -0.785858755716E+03    0.17009E-01   -0.10313E-01   864   0.613E-01    0.427E-01
DAV:   5    -0.785860702572E+03   -0.19469E-02   -0.25704E-02  1048   0.334E-01    0.495E-01
DAV:   6    -0.785860637843E+03    0.64729E-04   -0.12743E-03   872   0.954E-02    0.331E-01
DAV:   7    -0.785860052417E+03    0.58543E-03   -0.21643E-03   912   0.114E-01    0.181E-01
DAV:   8    -0.785860078372E+03   -0.25955E-04   -0.16689E-03   840   0.822E-02    0.135E-01
DAV:   9    -0.785860001946E+03    0.76427E-04   -0.41789E-04   480   0.471E-02
   1 F= -.78586000E+03 E0= -.78585993E+03  d E =-.144997E-03  mag=    -3.0000

  free  energy   TOTEN  =      -785.8600019455 eV
  energy  without entropy=     -785.8598569487  energy(sigma->0) =     -785.85992945
```

It has 2 holes more than the nominal charges would give. It started from PET-OMat's structure, with the bonds round one or two ions bent to hold the extra charge, slightly shaken. In 16 steps F fell by 0.59 eV, E0 ended at −785.8599 eV, and the largest force ended at 0.045 eV/Å. The cell's moment is −3.00 μB, against 0.00 without the defect. The relaxation and the second sampling of k took 33 min of wall time on 16 CPU cores.

Its atoms are Li 1 to 13, Fe 14 to 18, Br 19 to 60 and Sn 61 to 63. These are the relaxed atoms nearest to the defect, and any others that moved far, with the moments that VASP found in their spheres.

| Atom | From the defect (Å) | Offset x, y, z (Å) | Moved (Å) | Moment (μB) |
|---|---|---|---|---|
| Li13 (the defect's) | 0.00 | 0.00 0.00 0.00 | 0.13 | 0.00 |
| Br60 | 2.41 | 1.06 1.37 1.68 | 0.17 | 0.04 |
| Br33 | 2.47 | −2.36 −0.44 0.59 | 0.06 | 0.14 |
| Br34 | 2.49 | 1.01 −2.26 −0.24 | 0.11 | 0.35 |
| Br51 | 2.52 | 0.20 1.25 −2.18 | 0.42 | 0.42 |
| Br52 | 3.99 | 2.73 2.50 −1.48 | 0.54 | 0.14 |
| Li12 | 4.31 | 3.12 0.57 2.92 | 0.17 | 0.00 |
| Br47 | 4.34 | 4.28 −0.34 0.59 | 0.05 | 0.14 |
| Li10 | 4.34 | 1.95 3.67 1.26 | 0.34 | 0.00 |
| Li8 | 4.38 | −3.35 0.44 2.78 | 0.18 | 0.00 |
| Li6 | 4.38 | 3.21 −2.82 0.97 | 0.05 | 0.00 |
| Br56 | 4.46 | 2.18 −1.94 3.38 | 0.04 | 0.01 |
| Li2 | 4.47 | −3.41 −2.72 0.96 | 0.12 | 0.00 |
| Br50 | 4.47 | 3.18 −0.80 −3.05 | 0.11 | −0.13 |

These pairs are much closer than any of their kind in the perfect crystal: Br–Br at 2.91 Å.

VASP's levels round the last filled one were these, in eV.

```
 spin component 1
 k-point     1 :       0.2300    0.2700    0.3330
  band No.  band energies     occupation
    188      -0.5192      1.00000
    189      -0.5087      1.00000
    190      -0.4577      1.00000
    191      -0.4352      1.00000
    192      -0.3791      1.00000
    193      -0.2544      1.00000
    194       1.5714      0.00000
    195       1.6162      0.00000
    196       1.6314      0.00000
    197       1.6715      0.00000
    198       1.7071      0.00000
    199       1.7532      0.00000
 spin component 2
 k-point     1 :       0.2300    0.2700    0.3330
  band No.  band energies     occupation
    191      -0.4997      1.00000
    192      -0.4732      1.00000
    193      -0.4208      1.00000
    194      -0.3625      1.00000
    195      -0.2554      1.00000
    196      -0.1799      0.99842
    197      -0.0964      0.00158
    198       0.5191      0.00000
    199       1.8387      0.00000
    200       1.8640      0.00000
    201       1.8868      0.00000
    202       1.9004      0.00000
```

The mean potential at the atoms differs from the perfect cell's so that +0.047 eV is added to each, and the perfect cell's highest filled level, −0.340 eV, is taken away. The shares are from VASP's projections on the atoms.

| Spin | Band | Level (eV) | Filling | Atoms spanned | Largest shares |
|---|---|---|---|---|---|
| up | 193 | 0.13 | 1.00 | 3 | Br60 57%, Br47 7%, Br31 4% |
| up | 194 | 1.96 | 0.00 | 1.5 | Fe18 83%, Br52 5%, Br58 4% |
| up | 195 | 2.00 | 0.00 | 1.8 | Fe18 73%, Br58 6%, Br22 6% |
| up | 196 | 2.02 | 0.00 | 1.5 | Fe18 83%, Fe17 4%, Br52 3% |
| up | 197 | 2.06 | 0.00 | 1.8 | Fe18 73%, Fe17 6%, Br22 5% |
| down | 195 | 0.13 | 1.00 | 5.2 | Br33 41%, Br34 11%, Br36 7% |
| down | 196 | 0.21 | 1.00 | 3 | Br60 56%, Br34 9%, Br54 3% |
| down | 197 | 0.29 | 0.00 | 3.7 | Br34 47%, Br33 19%, Br50 5% |
| down | 198 | 0.91 | 0.00 | 2.3 | Br51 56%, Br52 35% |

E_defect − E_perfect = −785.8599 − (−798.0098) = 12.150 eV.

With the second sampling of k the same atoms gave this.

```
   1 F= -.78585617E+03 E0= -.78585617E+03  d E =-.216337E-05  mag=    -3.0002
```

There the difference is −785.8562 − (−798.0107) = 12.155 eV. The error bar is √(0.005² + 0.005²), which is rounded to 0.01 eV.

Against the pure elements, with E_F = 0, E_f = 12.150 − (−2.320) + (−12.580) = 1.89 ± 0.01 eV. It becomes 1.89 − (−3.47) + (−3.37) = 1.99 eV when Br-rich and 1.89 − (−3.18) + (−2.52) = 2.56 eV when Br-poor. The first start shown for this charge has a formation energy lower by 0.074 eV, and that one counts.

##### Charge −2

VASP printed this energy after each step of the relaxation, in eV, and then these last iterations.

```
   1 F= -.78475114E+03 E0= -.78475114E+03  d E =-.493583E-28  mag=    -5.0000
   1 F= -.78511287E+03 E0= -.78511287E+03  d E =-.785113E+03  mag=    -4.9991
   2 F= -.78531834E+03 E0= -.78531834E+03  d E =-.785318E+03  mag=    -5.0000
   3 F= -.78540152E+03 E0= -.78540152E+03  d E =-.785402E+03  mag=    -5.0006
   4 F= -.78542066E+03 E0= -.78542066E+03  d E =-.785421E+03  mag=    -4.9995
   5 F= -.78543375E+03 E0= -.78543375E+03  d E =-.785434E+03  mag=    -5.0001
   6 F= -.78543962E+03 E0= -.78543962E+03  d E =-.785440E+03  mag=    -4.9998
   7 F= -.78539555E+03 E0= -.78539555E+03  d E =-.785396E+03  mag=    -4.9996
   8 F= -.78544126E+03 E0= -.78544126E+03  d E =-.785441E+03  mag=    -5.0000
   9 F= -.78544479E+03 E0= -.78544479E+03  d E =-.785445E+03  mag=    -5.0003
  10 F= -.78543858E+03 E0= -.78543858E+03  d E =-.785439E+03  mag=    -5.0003
  11 F= -.78544568E+03 E0= -.78544568E+03  d E =-.785446E+03  mag=    -4.9997
  12 F= -.78544284E+03 E0= -.78544284E+03  d E =-.785443E+03  mag=    -5.0001
  13 F= -.78544694E+03 E0= -.78544694E+03  d E =-.785447E+03  mag=    -5.0001
  14 F= -.78544736E+03 E0= -.78544736E+03  d E =-.785447E+03  mag=    -5.0005
  15 F= -.78544627E+03 E0= -.78544627E+03  d E =-.785446E+03  mag=    -4.9996
  16 F= -.78544769E+03 E0= -.78544769E+03  d E =-.785448E+03  mag=    -5.0000
   1 F= -.78544659E+03 E0= -.78544659E+03  d E =-.116200E-35  mag=    -5.0000

       N       E                     dE             d eps       ncg     rms          rms(c)
...
DAV:   4    -0.785448612858E+03    0.45541E-01   -0.21371E-01   880   0.861E-01    0.945E-01
DAV:   5    -0.785449051840E+03   -0.43898E-03   -0.63238E-02  1080   0.525E-01    0.693E-01
DAV:   6    -0.785448423348E+03    0.62849E-03   -0.38651E-03  1168   0.249E-01    0.319E-01
DAV:   7    -0.785446830237E+03    0.15931E-02   -0.38754E-03   904   0.153E-01    0.143E-01
DAV:   8    -0.785446664801E+03    0.16544E-03   -0.18703E-03   912   0.936E-02    0.905E-02
DAV:   9    -0.785446591076E+03    0.73725E-04   -0.10610E-04   448   0.386E-02
   1 F= -.78544659E+03 E0= -.78544659E+03  d E =-.116200E-35  mag=    -5.0000

  free  energy   TOTEN  =      -785.4465910759 eV
  energy  without entropy=     -785.4465910759  energy(sigma->0) =     -785.44659108
```

At this charge every ion could keep its nominal one. It started from the perfect crystal's positions, slightly shaken. In 18 steps F fell by 0.70 eV, E0 ended at −785.4466 eV, and the largest force ended at 0.081 eV/Å. The cell's moment is −5.00 μB, against 0.00 without the defect. The relaxation and the second sampling of k took 32 min of wall time on 16 CPU cores.

Its atoms are Li 1 to 13, Fe 14 to 18, Br 19 to 60 and Sn 61 to 63. These are the relaxed atoms nearest to the defect, and any others that moved far, with the moments that VASP found in their spheres.

| Atom | From the defect (Å) | Offset x, y, z (Å) | Moved (Å) | Moment (μB) |
|---|---|---|---|---|
| Li13 (the defect's) | 0.00 | 0.00 0.00 0.00 | 0.11 | 0.00 |
| Br34 | 2.43 | 0.99 −2.22 −0.04 | 0.15 | 0.00 |
| Br51 | 2.44 | −0.12 1.18 −2.14 | 0.19 | −0.02 |
| Br60 | 2.52 | 1.06 1.44 1.77 | 0.11 | 0.00 |
| Br33 | 2.54 | −2.41 −0.23 0.75 | 0.10 | −0.01 |
| Li9 | 4.11 | 0.83 0.09 −4.02 | 0.18 | 0.00 |
| Li2 | 4.25 | −3.28 −2.47 1.07 | 0.30 | 0.00 |
| Li6 | 4.25 | 3.08 −2.76 0.96 | 0.26 | 0.00 |
| Li12 | 4.32 | 3.07 0.65 2.97 | 0.27 | 0.00 |
| Li10 | 4.33 | 2.01 3.64 1.19 | 0.29 | 0.00 |
| Br52 | 4.38 | 3.17 2.81 −1.14 | 0.05 | −0.19 |
| Br47 | 4.40 | 4.33 −0.28 0.71 | 0.02 | 0.14 |
| Li8 | 4.42 | −3.30 0.53 2.89 | 0.22 | 0.00 |
| Br50 | 4.43 | 3.23 −0.64 −2.96 | 0.02 | −0.18 |

VASP's levels round the last filled one were these, in eV.

```
 spin component 1
 k-point     1 :       0.2300    0.2700    0.3330
  band No.  band energies     occupation
    188       0.0278      1.00000
    189       0.0781      1.00000
    190       0.2927      1.00000
    191       0.4086      1.00000
    192       0.5761      1.00000
    193       0.6121      1.00000
    194       1.6716      0.00000
    195       1.7051      0.00000
    196       1.7370      0.00000
    197       1.7404      0.00000
    198       1.7593      0.00000
    199       1.7737      0.00000
 spin component 2
 k-point     1 :       0.2300    0.2700    0.3330
  band No.  band energies     occupation
    193       0.0374      1.00000
    194       0.0761      1.00000
    195       0.3240      1.00000
    196       0.4183      1.00000
    197       0.5732      1.00000
    198       0.6146      1.00000
    199       1.7441      0.00000
    200       1.7545      0.00000
    201       1.7791      0.00000
    202       1.7891      0.00000
    203       1.8087      0.00000
    204       1.8152      0.00000
```

The mean potential at the atoms differs from the perfect cell's so that +0.015 eV is added to each, and the perfect cell's highest filled level, −0.340 eV, is taken away. The shares are from VASP's projections on the atoms.

| Spin | Band | Level (eV) | Filling | Atoms spanned | Largest shares |
|---|---|---|---|---|---|
| up | 188 | 0.38 | 1.00 | 5.9 | Br51 25%, Br33 25%, Br60 17% |
| up | 189 | 0.43 | 1.00 | 4.9 | Br51 32%, Br33 30%, Br60 9% |
| up | 190 | 0.65 | 1.00 | 3.6 | Br51 37%, Br34 36%, Br33 5% |
| up | 191 | 0.76 | 1.00 | 2.5 | Br34 60%, Br51 16%, Br60 6% |
| up | 192 | 0.93 | 1.00 | 2.1 | Br51 66%, Br34 16% |
| up | 193 | 0.97 | 1.00 | 2.6 | Br34 54%, Br51 29% |
| up | 194 | 2.03 | 0.00 | 3 | Fe18 46%, Fe15 35%, Fe17 5% |
| up | 195 | 2.06 | 0.00 | 3.2 | Fe18 46%, Fe15 31%, Sn62 3% |
| down | 193 | 0.39 | 1.00 | 6.1 | Br60 24%, Br33 23%, Br51 20% |
| down | 194 | 0.43 | 1.00 | 4.1 | Br51 34%, Br33 34%, Br60 7% |
| down | 195 | 0.68 | 1.00 | 3.7 | Br34 42%, Br51 29%, Br60 5% |
| down | 196 | 0.77 | 1.00 | 3.1 | Br34 52%, Br51 23%, Br60 5% |
| down | 197 | 0.93 | 1.00 | 2.4 | Br51 61%, Br34 22%, Br52 4% |
| down | 198 | 0.97 | 1.00 | 2.8 | Br34 49%, Br51 34%, Br38 3% |
| down | 199 | 2.10 | 0.00 | 3.5 | Fe16 40%, Fe14 34%, Sn62 4% |

VASP's potentials at the atoms were these, in eV.

```
       1 -30.8604       2 -30.3726       3 -30.7961       4 -30.8010       5 -30.8729
       6 -30.1771       7 -30.7719       8 -30.2805       9 -30.1431      10 -30.4882
      11 -30.7591      12 -30.3954      13 -28.6797      14 -56.0322      15 -56.0869
      16 -56.0594      17 -55.9700      18 -56.0883      19 -69.1783      20 -69.0202
      21 -69.2342      22 -69.1129      23 -69.0096      24 -69.0145      25 -69.3656
      26 -69.2588      27 -69.2194      28 -69.3262      29 -69.3548      30 -69.2684
      31 -69.2956      32 -69.1753      33 -67.5553      34 -66.9880      35 -69.1408
      36 -69.0476      37 -68.9755      38 -68.8731      39 -69.2523      40 -69.2052
      41 -69.3538      42 -69.1903      43 -69.2410      44 -69.2014      45 -69.2510
      46 -69.0842      47 -69.1000      48 -69.0179      49 -69.1235      50 -68.9397
      51 -66.9836      52 -68.9965      53 -69.2847      54 -69.3002      55 -69.1943
      56 -69.2153      57 -69.2878      58 -69.1533      59 -69.1936      60 -67.6445
      61-112.5242      62-112.6439      63-112.5150
```

The point-charge model gives +0.962 eV for the images. Beyond 5.11 Å the 39 far atoms' potentials differ from the model's by +0.027 V, with a scatter of 0.038 V. So E_corr = 0.962 − (−2)(0.027) = +1.016 eV.

E_defect − E_perfect = −785.4466 − (−798.0098) = 12.563 eV.

With the second sampling of k the same atoms gave this.

```
   1 F= -.78544656E+03 E0= -.78544656E+03  d E =-.649333E-36  mag=    -5.0000
```

There the difference is −785.4466 − (−798.0107) = 12.564 eV. The error bar is √(0.001² + 0.076² + 0.003²), which is rounded to 0.08 eV.

Against the pure elements, with E_F = 0, E_f = 12.563 + (1.016) − (−2.320) + (−12.580) + (−2)(−0.259) = 3.84 ± 0.08 eV. It becomes 3.84 − (−3.47) + (−3.37) = 3.94 eV when Br-rich and 3.84 − (−3.18) + (−2.52) = 4.50 eV when Br-poor.

##### Its transition levels

Its lowest states cross where E_F = (3.84 − (1.82))/2 = 1.01 eV, from 0 to −2. This leaves out charge −1, for which no run reached a usable energy, and which could add a level or replace one.

#### The Li-on-Sn antisite, on site Sn1

##### Charge 0

VASP printed this energy after each step of the relaxation, in eV, and then these last iterations.

```
   1 F= -.77197564E+03 E0= -.77197564E+03  d E =-.561131E-32  mag=     3.0011
   1 F= -.77267266E+03 E0= -.77267266E+03  d E =-.772673E+03  mag=     2.9993
   2 F= -.77289584E+03 E0= -.77289584E+03  d E =-.772896E+03  mag=     2.9999
   3 F= -.77295370E+03 E0= -.77295370E+03  d E =-.772954E+03  mag=     3.0002
   4 F= -.77298213E+03 E0= -.77298213E+03  d E =-.772982E+03  mag=     2.9988
   5 F= -.77299406E+03 E0= -.77299406E+03  d E =-.772994E+03  mag=     2.9994
   6 F= -.77299755E+03 E0= -.77299755E+03  d E =-.772998E+03  mag=     3.0006
   7 F= -.77300019E+03 E0= -.77300019E+03  d E =-.773000E+03  mag=     3.0000
   8 F= -.77299676E+03 E0= -.77299676E+03  d E =-.772997E+03  mag=     3.0001
   9 F= -.77300020E+03 E0= -.77300020E+03  d E =-.773000E+03  mag=     3.0003
  10 F= -.77295522E+03 E0= -.77295522E+03  d E =-.772955E+03  mag=     2.9995
  11 F= -.77300195E+03 E0= -.77300195E+03  d E =-.773002E+03  mag=     3.0001
  12 F= -.77300314E+03 E0= -.77300314E+03  d E =-.773003E+03  mag=     3.0000
  13 F= -.77299419E+03 E0= -.77299419E+03  d E =-.772994E+03  mag=     2.9999
   1 F= -.77299426E+03 E0= -.77299426E+03  d E =-.463446E-28  mag=     3.0000

       N       E                     dE             d eps       ncg     rms          rms(c)
DAV:   1    -0.772994309286E+03   -0.77299E+03   -0.55481E-04   696   0.148E-01    0.107E-01
DAV:   2    -0.772994277592E+03    0.31693E-04   -0.55064E-04   656   0.144E-01    0.755E-02
DAV:   3    -0.772994273740E+03    0.38529E-05   -0.11279E-04   480   0.459E-02    0.279E-02
DAV:   4    -0.772994263243E+03    0.10497E-04   -0.26015E-05   464   0.210E-02
   1 F= -.77299426E+03 E0= -.77299426E+03  d E =-.463446E-28  mag=     3.0000

  free  energy   TOTEN  =      -772.9942632431 eV
  energy  without entropy=     -772.9942632431  energy(sigma->0) =     -772.99426324
```

It has 3 holes more than the nominal charges would give. It started from PET-OMat's structure, with the bonds round one or two ions bent to hold the extra charge, slightly shaken. In 15 steps F fell by 1.02 eV, E0 ended at −772.9943 eV, and the largest force ended at 0.221 eV/Å. The cell's moment is 3.00 μB, against 0.00 without the defect. The relaxation and the second sampling of k took 29 min of wall time on 16 CPU cores.

Its atoms are Li 1 to 13, Fe 14 to 19, Br 20 to 61 and Sn 62 to 63. These are the relaxed atoms nearest to the defect, and any others that moved far, with the moments that VASP found in their spheres.

| Atom | From the defect (Å) | Offset x, y, z (Å) | Moved (Å) | Moment (μB) |
|---|---|---|---|---|
| Li13 (the defect's) | 0.00 | 0.00 0.00 0.00 | 0.03 | 0.00 |
| Br43 | 2.56 | −1.90 0.57 −1.62 | 0.39 | 0.36 |
| Br56 | 2.56 | 0.92 2.39 −0.02 | 0.41 | 0.35 |
| Br27 | 2.57 | −0.68 −2.39 0.65 | 0.46 | 0.36 |
| Br46 | 2.57 | 0.69 −0.71 −2.38 | 0.48 | 0.36 |
| Br40 | 2.58 | −0.88 1.22 2.09 | 0.37 | 0.35 |
| Br44 | 2.58 | 1.91 −1.10 1.33 | 0.38 | 0.35 |
| Li8 | 3.69 | −1.02 3.12 −1.69 | 0.15 | 0.00 |
| Li4 | 3.73 | 0.14 −3.30 −1.73 | 0.13 | 0.00 |
| Li9 | 3.79 | 1.03 0.09 3.65 | 0.16 | 0.00 |
| Li11 | 4.20 | −0.10 3.69 2.02 | 0.34 | 0.00 |
| Li7 | 4.23 | 1.26 −3.49 2.02 | 0.38 | 0.00 |
| Li2 | 4.25 | −1.14 0.04 −4.09 | 0.39 | 0.00 |
| Br30 | 4.76 | −4.48 −0.85 1.35 | 0.12 | 0.00 |

These pairs are much closer than any of their kind in the perfect crystal: Br–Br at 2.98 Å, Br–Br at 2.99 Å and Br–Br at 3.01 Å.

VASP's levels round the last filled one were these, in eV.

```
 spin component 1
 k-point     1 :       0.2300    0.2700    0.3330
  band No.  band energies     occupation
    188      -0.6276      1.00000
    189      -0.5981      1.00000
    190      -0.5673      1.00000
    191      -0.5375      1.00000
    192      -0.4989      1.00000
    193      -0.4739      1.00000
    194       1.6387      0.00000
    195       1.6807      0.00000
    196       1.7034      0.00000
    197       1.7143      0.00000
    198       1.7292      0.00000
    199       1.7404      0.00000
 spin component 2
 k-point     1 :       0.2300    0.2700    0.3330
  band No.  band energies     occupation
    185      -0.6497      1.00000
    186      -0.6083      1.00000
    187      -0.5879      1.00000
    188      -0.5725      1.00000
    189      -0.5116      1.00000
    190      -0.4816      1.00000
    191       0.3945      0.00000
    192       0.4939      0.00000
    193       0.5172      0.00000
    194       1.6664      0.00000
    195       1.7114      0.00000
    196       1.7262      0.00000
```

The mean potential at the atoms differs from the perfect cell's so that +0.169 eV is added to each, and the perfect cell's highest filled level, −0.340 eV, is taken away. The shares are from VASP's projections on the atoms.

| Spin | Band | Level (eV) | Filling | Atoms spanned | Largest shares |
|---|---|---|---|---|---|
| up | 193 | 0.03 | 1.00 | 17.8 | Br35 11%, Br24 11%, Br25 10% |
| up | 194 | 2.15 | 0.00 | 3 | Fe17 51%, Fe15 24%, Fe19 10% |
| down | 190 | 0.03 | 1.00 | 14.6 | Br52 17%, Br53 12%, Br34 8% |
| down | 191 | 0.90 | 0.00 | 2.4 | Br40 46%, Br56 46% |
| down | 192 | 1.00 | 0.00 | 4.3 | Br44 30%, Br27 28%, Br43 18% |
| down | 193 | 1.03 | 0.00 | 4.4 | Br46 29%, Br43 28%, Br27 18% |

E_defect − E_perfect = −772.9943 − (−798.0098) = 25.016 eV.

With the second sampling of k the same atoms gave this.

```
   1 F= -.77299242E+03 E0= -.77299242E+03  d E =-.138994E-14  mag=     3.0000
```

There the difference is −772.9924 − (−798.0107) = 25.018 eV. The error bar is √(0.003² + 0.015²), which is rounded to 0.02 eV.

Against the pure elements, with E_F = 0, E_f = 25.016 − (−2.320) + (−24.336) = 3.00 ± 0.02 eV. It becomes 3.00 − (−3.47) + (−3.91) = 2.56 eV when Br-rich and 3.00 − (−3.18) + (−2.78) = 3.41 eV when Br-poor.

##### Charge −1

VASP printed this energy after each step of the relaxation, in eV, and then these last iterations.

```
   1 F= -.77219832E+03 E0= -.77219832E+03  d E =-.110195E-09  mag=     2.0009
   1 F= -.77264604E+03 E0= -.77264604E+03  d E =-.772646E+03  mag=     2.0009
   2 F= -.77278799E+03 E0= -.77278799E+03  d E =-.772788E+03  mag=     2.0001
   3 F= -.77281938E+03 E0= -.77281938E+03  d E =-.772819E+03  mag=     2.0002
   4 F= -.77285237E+03 E0= -.77285237E+03  d E =-.772852E+03  mag=     2.0004
   5 F= -.77287268E+03 E0= -.77287268E+03  d E =-.772873E+03  mag=     1.9998
   6 F= -.77288146E+03 E0= -.77288146E+03  d E =-.772881E+03  mag=     2.0001
   7 F= -.77288701E+03 E0= -.77288701E+03  d E =-.772887E+03  mag=     2.0000
   8 F= -.77288771E+03 E0= -.77288771E+03  d E =-.772888E+03  mag=     2.0000
   9 F= -.77289010E+03 E0= -.77289010E+03  d E =-.772890E+03  mag=     2.0002
  10 F= -.77284505E+03 E0= -.77284505E+03  d E =-.772845E+03  mag=     2.0000
  11 F= -.77289171E+03 E0= -.77289171E+03  d E =-.772892E+03  mag=     1.9998
  12 F= -.77289323E+03 E0= -.77289323E+03  d E =-.772893E+03  mag=     2.0001
  13 F= -.77289167E+03 E0= -.77289167E+03  d E =-.772892E+03  mag=     1.9998
  14 F= -.77289453E+03 E0= -.77289453E+03  d E =-.772895E+03  mag=     2.0001
  15 F= -.77288892E+03 E0= -.77288892E+03  d E =-.772889E+03  mag=     2.0000
  16 F= -.77289573E+03 E0= -.77289573E+03  d E =-.772896E+03  mag=     1.9999
   1 F= -.77289645E+03 E0= -.77289645E+03  d E =-.615477E-15  mag=     2.0000

       N       E                     dE             d eps       ncg     rms          rms(c)
...
DAV:   3    -0.772926399586E+03    0.94948E-01   -0.12112E-01   944   0.884E-01    0.143E+00
DAV:   4    -0.772897838872E+03    0.28561E-01   -0.13693E-01   840   0.708E-01    0.654E-01
DAV:   5    -0.772897949716E+03   -0.11084E-03   -0.38566E-02  1104   0.424E-01    0.540E-01
DAV:   6    -0.772897382344E+03    0.56737E-03   -0.21334E-03  1144   0.146E-01    0.270E-01
DAV:   7    -0.772896529575E+03    0.85277E-03   -0.19165E-03   920   0.121E-01    0.928E-02
DAV:   8    -0.772896445221E+03    0.84354E-04   -0.11744E-03   872   0.775E-02
   1 F= -.77289645E+03 E0= -.77289645E+03  d E =-.615477E-15  mag=     2.0000

  free  energy   TOTEN  =      -772.8964452210 eV
  energy  without entropy=     -772.8964452210  energy(sigma->0) =     -772.89644522
```

It has 2 holes more than the nominal charges would give. It started from the perfect crystal's positions, with the bonds round one or two ions bent to hold the extra charge, slightly shaken. In 18 steps F fell by 0.70 eV, E0 ended at −772.8964 eV, and the largest force ended at 0.052 eV/Å. The cell's moment is 2.00 μB, against 0.00 without the defect. The relaxation and the second sampling of k took 35 min of wall time on 16 CPU cores.

Its atoms are Li 1 to 13, Fe 14 to 19, Br 20 to 61 and Sn 62 to 63. These are the relaxed atoms nearest to the defect, and any others that moved far, with the moments that VASP found in their spheres.

| Atom | From the defect (Å) | Offset x, y, z (Å) | Moved (Å) | Moment (μB) |
|---|---|---|---|---|
| Li13 (the defect's) | 0.00 | 0.00 0.00 0.00 | 0.00 | 0.00 |
| Br44 | 2.59 | 1.91 −0.65 1.64 | 0.35 | 0.34 |
| Br46 | 2.60 | 0.65 −0.77 −2.39 | 0.47 | 0.36 |
| Br40 | 2.60 | −0.66 0.78 2.39 | 0.46 | 0.35 |
| Br43 | 2.60 | −1.91 0.63 −1.65 | 0.35 | 0.36 |
| Br56 | 2.70 | 1.15 2.41 −0.41 | 0.07 | 0.01 |
| Br27 | 2.71 | −1.15 −2.41 0.41 | 0.08 | 0.01 |
| Li7 | 3.61 | 0.81 −3.08 1.71 | 0.29 | 0.00 |
| Li8 | 3.62 | −0.81 3.07 −1.73 | 0.29 | 0.00 |
| Li11 | 3.65 | 0.10 3.25 1.66 | 0.28 | 0.00 |
| Li4 | 3.66 | −0.11 −3.25 −1.67 | 0.29 | 0.00 |
| Li9 | 4.21 | 1.16 −0.04 4.05 | 0.33 | 0.00 |
| Li2 | 4.23 | −1.17 0.04 −4.06 | 0.34 | 0.00 |
| Br30 | 4.76 | −4.51 −0.74 1.32 | 0.09 | 0.00 |

These pairs are much closer than any of their kind in the perfect crystal: Br–Br at 3.01 Å and Br–Br at 3.03 Å.

VASP's levels round the last filled one were these, in eV.

```
 spin component 1
 k-point     1 :       0.2300    0.2700    0.3330
  band No.  band energies     occupation
    188      -0.3766      1.00000
    189      -0.3275      1.00000
    190      -0.3079      1.00000
    191      -0.2889      1.00000
    192      -0.1718      1.00000
    193      -0.1129      1.00000
    194       1.5939      0.00000
    195       1.6447      0.00000
    196       1.6536      0.00000
    197       1.6628      0.00000
    198       1.6693      0.00000
    199       1.6853      0.00000
 spin component 2
 k-point     1 :       0.2300    0.2700    0.3330
  band No.  band energies     occupation
    186      -0.3593      1.00000
    187      -0.3383      1.00000
    188      -0.2873      1.00000
    189      -0.2483      1.00000
    190      -0.1344      1.00000
    191      -0.0567      1.00000
    192       0.4562      0.00000
    193       0.5009      0.00000
    194       1.5926      0.00000
    195       1.6413      0.00000
    196       1.6500      0.00000
    197       1.6615      0.00000
```

The mean potential at the atoms differs from the perfect cell's so that +0.139 eV is added to each, and the perfect cell's highest filled level, −0.340 eV, is taken away. The shares are from VASP's projections on the atoms.

| Spin | Band | Level (eV) | Filling | Atoms spanned | Largest shares |
|---|---|---|---|---|---|
| up | 188 | 0.10 | 1.00 | 5.3 | Br56 37%, Br27 20%, Br43 4% |
| up | 189 | 0.15 | 1.00 | 4.6 | Br27 35%, Br56 29%, Br44 5% |
| up | 190 | 0.17 | 1.00 | 5.2 | Br27 35%, Br56 25%, Br44 5% |
| up | 191 | 0.19 | 1.00 | 4.9 | Br27 33%, Br56 29%, Br46 7% |
| up | 192 | 0.31 | 1.00 | 4.6 | Br56 33%, Br27 31%, Br46 5% |
| up | 193 | 0.37 | 1.00 | 3.8 | Br27 38%, Br56 34%, Br46 3% |
| up | 194 | 2.07 | 0.00 | 3.5 | Fe15 43%, Fe17 29%, Fe19 13% |
| down | 186 | 0.12 | 1.00 | 4.9 | Br56 36%, Br27 27%, Br44 4% |
| down | 187 | 0.14 | 1.00 | 5.7 | Br27 30%, Br56 28%, Br59 3% |
| down | 188 | 0.19 | 1.00 | 4.6 | Br56 34%, Br27 30%, Br44 7% |
| down | 189 | 0.23 | 1.00 | 5 | Br27 34%, Br56 27%, Br40 8% |
| down | 190 | 0.34 | 1.00 | 4.6 | Br56 38%, Br27 24%, Br40 6% |
| down | 191 | 0.42 | 1.00 | 3.8 | Br27 43%, Br56 28%, Br44 5% |
| down | 192 | 0.93 | 0.00 | 4.3 | Br40 31%, Br44 30%, Br46 15% |
| down | 193 | 0.98 | 0.00 | 4.1 | Br46 31%, Br43 31%, Br40 15% |

VASP's potentials at the atoms were these, in eV.

```
       1 -30.8554       2 -30.5430       3 -30.7968       4 -30.3816       5 -30.9083
       6 -30.9140       7 -30.3204       8 -30.3418       9 -30.5392      10 -30.8579
      11 -30.3817      12 -30.8051      13 -29.9273      14 -56.1296      15 -56.2010
      16 -56.1855      17 -56.1828      18 -56.2058      19 -56.1285      20 -69.2159
      21 -69.1503      22 -69.2448      23 -69.1175      24 -69.0689      25 -69.1450
      26 -69.2688      27 -67.6238      28 -69.2548      29 -69.2464      30 -69.2863
      31 -69.2633      32 -69.2937      33 -69.1749      34 -69.2716      35 -69.1856
      36 -69.2661      37 -69.2036      38 -69.1107      39 -69.1232      40 -69.2205
      41 -69.2370      42 -69.2384      43 -69.2137      44 -69.1891      45 -69.2603
      46 -69.2282      47 -69.2741      48 -69.2551      49 -69.1250      50 -69.2212
      51 -69.1506      52 -69.1418      53 -69.0770      54 -69.2905      55 -69.2520
      56 -67.6315      57 -69.2892      58 -69.2437      59 -69.1681      60 -69.2726
      61 -69.2672      62-112.5603      63-112.5564
```

The point-charge model gives +0.240 eV for the images. Beyond 5.11 Å the 42 far atoms' potentials differ from the model's by +0.164 V, with a scatter of 0.050 V. So E_corr = 0.240 − (−1)(0.164) = +0.404 eV.

E_defect − E_perfect = −772.8964 − (−798.0098) = 25.113 eV.

With the second sampling of k the same atoms gave this.

```
   1 F= -.77291711E+03 E0= -.77291711E+03  d E =-.419660E-17  mag=     2.0000
```

There the difference is −772.9171 − (−798.0107) = 25.094 eV. The error bar is √(0.020² + 0.050² + 0.001²), which is rounded to 0.06 eV.

Against the pure elements, with E_F = 0, E_f = 25.113 + (0.404) − (−2.320) + (−24.336) + (−1)(−0.259) = 3.76 ± 0.06 eV. It becomes 3.76 − (−3.47) + (−3.91) = 3.32 eV when Br-rich and 3.76 − (−3.18) + (−2.78) = 4.17 eV when Br-poor.

##### Charge −2

VASP printed this energy after each step of the relaxation, in eV, and then these last iterations.

```
   1 F= -.77178991E+03 E0= -.77178860E+03  d E =-.262274E-02  mag=     0.9975
   1 F= -.77240069E+03 E0= -.77239854E+03  d E =-.772401E+03  mag=     1.0003
   2 F= -.77265149E+03 E0= -.77264963E+03  d E =-.772651E+03  mag=     1.0026
   3 F= -.77269176E+03 E0= -.77268992E+03  d E =-.772692E+03  mag=     1.0010
   4 F= -.77273100E+03 E0= -.77272907E+03  d E =-.772731E+03  mag=     0.9993
   5 F= -.77274035E+03 E0= -.77273869E+03  d E =-.772740E+03  mag=     1.0013
   6 F= -.77274533E+03 E0= -.77274391E+03  d E =-.772745E+03  mag=     0.9998
   7 F= -.77274497E+03 E0= -.77274380E+03  d E =-.772745E+03  mag=     1.0009
   8 F= -.77275219E+03 E0= -.77275108E+03  d E =-.772752E+03  mag=     1.0003
   9 F= -.77274332E+03 E0= -.77274251E+03  d E =-.772743E+03  mag=     1.0003
  10 F= -.77275923E+03 E0= -.77275854E+03  d E =-.772759E+03  mag=     1.0010
  11 F= -.77276844E+03 E0= -.77276816E+03  d E =-.772768E+03  mag=     1.0001
  12 F= -.77277954E+03 E0= -.77277954E+03  d E =-.772780E+03  mag=     1.0003
  13 F= -.77279569E+03 E0= -.77279569E+03  d E =-.772796E+03  mag=     1.0001
  14 F= -.77282480E+03 E0= -.77282480E+03  d E =-.772825E+03  mag=     0.9999
  15 F= -.77282931E+03 E0= -.77282931E+03  d E =-.772829E+03  mag=     1.0000
  16 F= -.77283308E+03 E0= -.77283308E+03  d E =-.772833E+03  mag=     1.0002
  17 F= -.77283397E+03 E0= -.77283397E+03  d E =-.772834E+03  mag=     1.0004
  18 F= -.77283300E+03 E0= -.77283300E+03  d E =-.772833E+03  mag=     1.0004
   1 F= -.77283423E+03 E0= -.77283423E+03  d E =-.964666E-12  mag=     1.0000

       N       E                     dE             d eps       ncg     rms          rms(c)
...
DAV:   4    -0.772837824654E+03    0.22706E-01   -0.99973E-02   880   0.604E-01    0.473E-01
DAV:   5    -0.772836290885E+03    0.15338E-02   -0.30664E-02  1112   0.374E-01    0.364E-01
DAV:   6    -0.772835394925E+03    0.89596E-03   -0.29467E-03  1144   0.168E-01    0.235E-01
DAV:   7    -0.772834576803E+03    0.81812E-03   -0.11052E-03   912   0.127E-01    0.937E-02
DAV:   8    -0.772834289814E+03    0.28699E-03   -0.17753E-03   856   0.944E-02    0.641E-02
DAV:   9    -0.772834231549E+03    0.58265E-04   -0.29837E-04   520   0.487E-02
   1 F= -.77283423E+03 E0= -.77283423E+03  d E =-.964666E-12  mag=     1.0000

  free  energy   TOTEN  =      -772.8342315487 eV
  energy  without entropy=     -772.8342315487  energy(sigma->0) =     -772.83423155
```

It has 1 hole more than the nominal charges would give. It started from the perfect crystal's positions, with the bonds round one or two ions bent to hold the extra charge, slightly shaken. In 20 steps F fell by 1.04 eV, E0 ended at −772.8342 eV, and the largest force ended at 0.069 eV/Å. The cell's moment is 1.00 μB, against 0.00 without the defect. The relaxation and the second sampling of k took 39 min of wall time on 16 CPU cores.

Its atoms are Li 1 to 13, Fe 14 to 19, Br 20 to 61 and Sn 62 to 63. These are the relaxed atoms nearest to the defect, and any others that moved far, with the moments that VASP found in their spheres.

| Atom | From the defect (Å) | Offset x, y, z (Å) | Moved (Å) | Moment (μB) |
|---|---|---|---|---|
| Li13 (the defect's) | 0.00 | 0.00 0.00 0.00 | 0.40 | 0.00 |
| Br44 | 2.52 | 2.09 −0.89 1.10 | 0.19 | −0.01 |
| Br40 | 2.54 | −1.17 0.98 2.03 | 0.19 | 0.00 |
| Br56 | 2.74 | 1.10 2.41 −0.71 | 0.18 | 0.00 |
| Br27 | 2.78 | −1.26 −2.47 0.11 | 0.12 | 0.01 |
| Br43 | 2.83 | −1.97 0.61 −1.94 | 0.37 | 0.36 |
| Br46 | 2.84 | 0.54 −0.78 −2.68 | 0.42 | 0.36 |
| Li9 | 3.21 | 0.88 0.02 3.08 | 0.33 | 0.00 |
| Li7 | 3.39 | 0.83 −3.01 1.31 | 0.28 | 0.00 |
| Li11 | 3.39 | −0.17 3.13 1.30 | 0.30 | 0.00 |
| Li8 | 3.73 | −0.85 3.02 −2.02 | 0.42 | 0.00 |
| Li4 | 3.78 | −0.20 −3.23 −1.95 | 0.33 | 0.00 |
| Br59 | 4.44 | 2.17 2.64 2.83 | 0.10 | −0.17 |
| Li2 | 4.54 | −1.26 0.01 −4.36 | 0.26 | 0.00 |

These pairs are much closer than any of their kind in the perfect crystal: Br–Br at 2.96 Å.

VASP's levels round the last filled one were these, in eV.

```
 spin component 1
 k-point     1 :       0.2300    0.2700    0.3330
  band No.  band energies     occupation
    188      -0.2308      1.00000
    189      -0.1788      1.00000
    190      -0.1316      1.00000
    191       0.0286      1.00000
    192       0.0605      1.00000
    193       0.1332      1.00000
    194       1.5657      0.00000
    195       1.5971      0.00000
    196       1.6255      0.00000
    197       1.6366      0.00000
    198       1.6426      0.00000
    199       1.6620      0.00000
 spin component 2
 k-point     1 :       0.2300    0.2700    0.3330
  band No.  band energies     occupation
    187      -0.1748      1.00000
    188      -0.1580      1.00000
    189      -0.1246      1.00000
    190       0.0395      1.00000
    191       0.0748      1.00000
    192       0.1426      1.00000
    193       0.6871      0.00000
    194       1.5168      0.00000
    195       1.5610      0.00000
    196       1.5661      0.00000
    197       1.5796      0.00000
    198       1.5909      0.00000
```

The mean potential at the atoms differs from the perfect cell's so that +0.117 eV is added to each, and the perfect cell's highest filled level, −0.340 eV, is taken away. The shares are from VASP's projections on the atoms.

| Spin | Band | Level (eV) | Filling | Atoms spanned | Largest shares |
|---|---|---|---|---|---|
| up | 188 | 0.23 | 1.00 | 4.2 | Br56 46%, Br44 12%, Br27 8% |
| up | 189 | 0.28 | 1.00 | 4.2 | Br27 46%, Br56 12%, Br44 6% |
| up | 190 | 0.32 | 1.00 | 5.9 | Br27 28%, Br40 23%, Br44 14% |
| up | 191 | 0.49 | 1.00 | 5.7 | Br44 26%, Br40 22%, Br56 18% |
| up | 192 | 0.52 | 1.00 | 5.2 | Br40 28%, Br44 22%, Br56 21% |
| up | 193 | 0.59 | 1.00 | 4.9 | Br27 30%, Br56 25%, Br44 19% |
| up | 194 | 2.02 | 0.00 | 2.6 | Fe19 58%, Fe15 23%, Br23 4% |
| up | 195 | 2.05 | 0.00 | 2.4 | Fe19 61%, Fe15 18%, Br22 4% |
| down | 187 | 0.28 | 1.00 | 3.8 | Br56 48%, Br44 16%, Br46 5% |
| down | 188 | 0.30 | 1.00 | 3.8 | Br27 49%, Br44 13%, Br56 6% |
| down | 189 | 0.33 | 1.00 | 5.8 | Br40 26%, Br27 26%, Br56 15% |
| down | 190 | 0.50 | 1.00 | 5.3 | Br44 30%, Br40 25%, Br56 16% |
| down | 191 | 0.53 | 1.00 | 5.5 | Br40 26%, Br56 23%, Br44 19% |
| down | 192 | 0.60 | 1.00 | 4.8 | Br27 33%, Br56 23%, Br44 18% |
| down | 193 | 1.14 | 0.00 | 2.3 | Br46 47%, Br43 46% |
| down | 194 | 1.97 | 0.00 | 3.6 | Fe16 36%, Fe14 35%, Fe18 14% |
| down | 195 | 2.02 | 0.00 | 3.2 | Fe16 42%, Fe14 36%, Fe18 5% |
| down | 196 | 2.02 | 0.00 | 3.3 | Fe14 47%, Fe16 26%, Fe18 10% |
| down | 197 | 2.04 | 0.00 | 3.7 | Fe14 36%, Fe16 36%, Fe18 10% |
| down | 198 | 2.05 | 0.00 | 3.3 | Fe14 40%, Fe16 37%, Fe18 7% |

VASP's potentials at the atoms were these, in eV.

```
       1 -30.9225       2 -30.6384       3 -30.9091       4 -30.4407       5 -30.9649
       6 -30.9808       7 -29.9984       8 -30.3461       9 -30.1379      10 -31.0003
      11 -30.0254      12 -30.9165      13 -29.5293      14 -56.2564      15 -56.1989
      16 -56.2708      17 -56.0917      18 -56.1941      19 -56.2208      20 -69.3462
      21 -69.2585      22 -69.3679      23 -69.2389      24 -69.2134      25 -69.1888
      26 -69.3171      27 -67.5353      28 -69.3444      29 -69.3490      30 -69.3643
      31 -69.3473      32 -69.3967      33 -69.3109      34 -69.2881      35 -69.2014
      36 -69.2092      37 -69.1931      38 -69.2235      39 -69.0881      40 -67.6107
      41 -69.2676      42 -69.3207      43 -69.1470      44 -67.5843      45 -69.1414
      46 -69.1641      47 -69.3496      48 -69.4062      49 -69.2703      50 -69.1565
      51 -69.0153      52 -69.0976      53 -69.2111      54 -69.3479      55 -69.3752
      56 -67.5460      57 -69.3547      58 -69.2860      59 -69.2517      60 -69.3389
      61 -69.3559      62-112.6436      63-112.6568
```

The point-charge model gives +0.962 eV for the images. Beyond 5.11 Å the 44 far atoms' potentials differ from the model's by +0.153 V, with a scatter of 0.059 V. So E_corr = 0.962 − (−2)(0.153) = +1.267 eV.

E_defect − E_perfect = −772.8342 − (−798.0098) = 25.176 eV.

With the second sampling of k the same atoms gave this.

```
   1 F= -.77284602E+03 E0= -.77284602E+03  d E =-.351181E-20  mag=     1.0000
```

There the difference is −772.8460 − (−798.0107) = 25.165 eV. The error bar is √(0.011² + 0.117² + 0.004²), which is rounded to 0.12 eV.

Against the pure elements, with E_F = 0, E_f = 25.176 + (1.267) − (−2.320) + (−24.336) + (−2)(−0.259) = 4.95 ± 0.12 eV. It becomes 4.95 − (−3.47) + (−3.91) = 4.50 eV when Br-rich and 4.95 − (−3.18) + (−2.78) = 5.35 eV when Br-poor.

##### Charge −3

VASP printed this energy after each step of the relaxation, in eV, and then these last iterations.

```
   1 F= -.77140942E+03 E0= -.77140942E+03  d E =-.544417E-22  mag=    -0.0000
   1 F= -.77198313E+03 E0= -.77198313E+03  d E =-.771983E+03  mag=    -0.0000
   2 F= -.77237468E+03 E0= -.77237468E+03  d E =-.772375E+03  mag=     0.0000
   3 F= -.77246241E+03 E0= -.77246241E+03  d E =-.772462E+03  mag=     0.0000
   4 F= -.77254267E+03 E0= -.77254267E+03  d E =-.772543E+03  mag=     0.0000
   5 F= -.77256655E+03 E0= -.77256655E+03  d E =-.772567E+03  mag=     0.0000
   6 F= -.77257426E+03 E0= -.77257426E+03  d E =-.772574E+03  mag=     0.0000
   7 F= -.77257793E+03 E0= -.77257793E+03  d E =-.772578E+03  mag=     0.0000
   8 F= -.77257813E+03 E0= -.77257813E+03  d E =-.772578E+03  mag=     0.0000
   9 F= -.77257726E+03 E0= -.77257726E+03  d E =-.772577E+03  mag=     0.0000
  10 F= -.77257851E+03 E0= -.77257851E+03  d E =-.772579E+03  mag=     0.0000
  11 F= -.77257572E+03 E0= -.77257572E+03  d E =-.772576E+03  mag=     0.0000
  12 F= -.77257999E+03 E0= -.77257999E+03  d E =-.772580E+03  mag=     0.0000
  13 F= -.77257899E+03 E0= -.77257899E+03  d E =-.772579E+03  mag=     0.0000
   1 F= -.77258113E+03 E0= -.77258113E+03  d E =-.952594E-25  mag=     0.0000

       N       E                     dE             d eps       ncg     rms          rms(c)
...
DAV:   4    -0.772584141834E+03    0.38411E-01   -0.17662E-01   848   0.801E-01    0.901E-01
DAV:   5    -0.772582721365E+03    0.14205E-02   -0.54919E-02  1080   0.501E-01    0.591E-01
DAV:   6    -0.772582307627E+03    0.41374E-03   -0.48999E-03  1136   0.214E-01    0.354E-01
DAV:   7    -0.772581530175E+03    0.77745E-03   -0.23132E-03  1016   0.126E-01    0.124E-01
DAV:   8    -0.772581197094E+03    0.33308E-03   -0.15506E-03   864   0.858E-02    0.867E-02
DAV:   9    -0.772581128477E+03    0.68616E-04   -0.33351E-04   584   0.504E-02
   1 F= -.77258113E+03 E0= -.77258113E+03  d E =-.952594E-25  mag=     0.0000

  free  energy   TOTEN  =      -772.5811284774 eV
  energy  without entropy=     -772.5811284774  energy(sigma->0) =     -772.58112848
```

At this charge every ion could keep its nominal one. It started from the perfect crystal's positions, slightly shaken. In 15 steps F fell by 1.17 eV, E0 ended at −772.5811 eV, and the largest force ended at 0.039 eV/Å. The cell's moment is 0.00 μB, against 0.00 without the defect. The relaxation and the second sampling of k took 30 min of wall time on 16 CPU cores.

Its atoms are Li 1 to 13, Fe 14 to 19, Br 20 to 61 and Sn 62 to 63. These are the relaxed atoms nearest to the defect, and any others that moved far, with the moments that VASP found in their spheres.

| Atom | From the defect (Å) | Offset x, y, z (Å) | Moved (Å) | Moment (μB) |
|---|---|---|---|---|
| Li13 (the defect's) | 0.00 | 0.00 0.00 0.00 | 0.00 | 0.00 |
| Br43 | 2.71 | −2.15 0.84 −1.42 | 0.10 | 0.02 |
| Br44 | 2.71 | 2.15 −0.84 1.43 | 0.09 | −0.02 |
| Br46 | 2.76 | 1.08 −1.01 −2.33 | 0.14 | 0.01 |
| Br40 | 2.76 | −1.08 1.00 2.34 | 0.14 | −0.01 |
| Br56 | 2.78 | 1.19 2.48 −0.41 | 0.15 | −0.01 |
| Br27 | 2.78 | −1.19 −2.48 0.42 | 0.16 | 0.01 |
| Li8 | 3.47 | −0.89 2.94 −1.62 | 0.38 | 0.00 |
| Li7 | 3.47 | 0.89 −2.94 1.63 | 0.38 | 0.00 |
| Li2 | 3.50 | −0.93 −0.04 −3.37 | 0.42 | 0.00 |
| Li4 | 3.50 | 0.07 −3.12 −1.59 | 0.36 | 0.00 |
| Li11 | 3.50 | −0.07 3.11 1.60 | 0.36 | 0.00 |
| Li9 | 3.50 | 0.92 0.04 3.38 | 0.43 | 0.00 |
| Br33 | 4.73 | −2.29 −2.66 −3.17 | 0.07 | 0.17 |

VASP's levels round the last filled one were these, in eV.

```
 spin component 1
 k-point     1 :       0.2300    0.2700    0.3330
  band No.  band energies     occupation
    188      -0.0254      1.00000
    189       0.0966      1.00000
    190       0.1404      1.00000
    191       0.1585      1.00000
    192       0.2294      1.00000
    193       0.2681      1.00000
    194       1.4505      0.00000
    195       1.4734      0.00000
    196       1.5047      0.00000
    197       1.5225      0.00000
    198       1.5392      0.00000
    199       1.5950      0.00000
 spin component 2
 k-point     1 :       0.2300    0.2700    0.3330
  band No.  band energies     occupation
    188      -0.0254      1.00000
    189       0.0965      1.00000
    190       0.1406      1.00000
    191       0.1585      1.00000
    192       0.2294      1.00000
    193       0.2682      1.00000
    194       1.4490      0.00000
    195       1.4720      0.00000
    196       1.5036      0.00000
    197       1.5207      0.00000
    198       1.5375      0.00000
    199       1.5950      0.00000
```

The mean potential at the atoms differs from the perfect cell's so that +0.090 eV is added to each, and the perfect cell's highest filled level, −0.340 eV, is taken away. The shares are from VASP's projections on the atoms.

| Spin | Band | Level (eV) | Filling | Atoms spanned | Largest shares |
|---|---|---|---|---|---|
| up | 188 | 0.41 | 1.00 | 7.4 | Br46 22%, Br40 21%, Br44 12% |
| up | 189 | 0.53 | 1.00 | 8 | Br43 17%, Br44 15%, Br27 14% |
| up | 190 | 0.57 | 1.00 | 7 | Br27 20%, Br43 19%, Br56 19% |
| up | 191 | 0.59 | 1.00 | 7 | Br46 23%, Br40 20%, Br43 12% |
| up | 192 | 0.66 | 1.00 | 5.2 | Br56 28%, Br27 27%, Br40 15% |
| up | 193 | 0.70 | 1.00 | 5.3 | Br44 27%, Br43 26%, Br40 15% |
| up | 194 | 1.88 | 0.00 | 1.7 | Fe19 77%, Br23 5%, Fe15 5% |
| up | 195 | 1.90 | 0.00 | 1.7 | Fe19 76%, Br22 6%, Br53 5% |
| up | 196 | 1.94 | 0.00 | 1.6 | Fe19 78%, Fe15 5%, Br22 4% |
| up | 197 | 1.95 | 0.00 | 1.7 | Fe19 77%, Fe17 5%, Br53 4% |
| up | 198 | 1.97 | 0.00 | 1.7 | Fe19 75%, Fe15 5%, Br53 4% |
| up | 199 | 2.03 | 0.00 | 2.2 | Fe15 65%, Fe17 12%, Fe19 6% |
| down | 188 | 0.41 | 1.00 | 7.4 | Br40 22%, Br46 21%, Br43 12% |
| down | 189 | 0.53 | 1.00 | 8 | Br44 16%, Br43 15%, Br56 15% |
| down | 190 | 0.57 | 1.00 | 7 | Br56 20%, Br44 19%, Br27 19% |
| down | 191 | 0.59 | 1.00 | 7 | Br46 22%, Br40 21%, Br43 13% |
| down | 192 | 0.66 | 1.00 | 5.2 | Br27 28%, Br56 27%, Br40 14% |
| down | 193 | 0.70 | 1.00 | 5.3 | Br44 27%, Br43 26%, Br40 17% |
| down | 194 | 1.88 | 0.00 | 1.7 | Fe14 77%, Br49 5%, Fe18 5% |
| down | 195 | 1.90 | 0.00 | 1.7 | Fe14 77%, Br48 6%, Br24 5% |
| down | 196 | 1.93 | 0.00 | 1.6 | Fe14 77%, Fe18 4%, Br48 4% |
| down | 197 | 1.95 | 0.00 | 1.7 | Fe14 76%, Fe16 6%, Br24 4% |
| down | 198 | 1.97 | 0.00 | 1.7 | Fe14 75%, Fe18 5%, Br24 4% |
| down | 199 | 2.03 | 0.00 | 2.3 | Fe18 64%, Fe16 12%, Fe14 6% |

VASP's potentials at the atoms were these, in eV.

```
       1 -31.0664       2 -30.1001       3 -31.0163       4 -30.0338       5 -31.0531
       6 -31.0513       7 -29.9994       8 -30.0002       9 -30.0940      10 -31.0682
      11 -30.0285      12 -31.0155      13 -29.4547      14 -56.3429      15 -56.1982
      16 -56.1737      17 -56.1705      18 -56.1983      19 -56.3417      20 -69.2767
      21 -69.1213      22 -69.5059      23 -69.3929      24 -69.3473      25 -69.1391
      26 -69.3853      27 -67.5024      28 -69.4594      29 -69.3826      30 -69.4382
      31 -69.4358      32 -69.4557      33 -69.3853      34 -69.2692      35 -69.2365
      36 -69.2682      37 -69.2324      38 -69.2145      39 -69.2080      40 -67.5346
      41 -69.3457      42 -69.3458      43 -67.5177      44 -67.5164      45 -69.2222
      46 -67.5388      47 -69.2287      48 -69.5070      49 -69.3945      50 -69.2781
      51 -69.1221      52 -69.1337      53 -69.3468      54 -69.4558      55 -69.4587
      56 -67.5034      57 -69.4369      58 -69.3804      59 -69.3827      60 -69.3852
      61 -69.4357      62-112.7315      63-112.7327
```

The point-charge model gives +2.163 eV for the images. Beyond 5.11 Å the 42 far atoms' potentials differ from the model's by +0.131 V, with a scatter of 0.061 V. So E_corr = 2.163 − (−3)(0.131) = +2.558 eV.

E_defect − E_perfect = −772.5811 − (−798.0098) = 25.429 eV.

With the second sampling of k the same atoms gave this.

```
   1 F= -.77258632E+03 E0= -.77258632E+03  d E =-.283160E-28  mag=     0.0000
```

There the difference is −772.5863 − (−798.0107) = 25.424 eV. The error bar is √(0.004² + 0.184² + 0.001²), which is rounded to 0.19 eV.

Against the pure elements, with E_F = 0, E_f = 25.429 + (2.558) − (−2.320) + (−24.336) + (−3)(−0.259) = 6.75 ± 0.19 eV. It becomes 6.75 − (−3.47) + (−3.91) = 6.30 eV when Br-rich and 6.75 − (−3.18) + (−2.78) = 7.15 eV when Br-poor.

##### Its transition levels

Its lowest states cross where E_F = (3.76 − (3.00))/1 = 0.76 eV, from 0 to −1, E_F = (4.95 − (3.76))/1 = 1.18 eV, from −1 to −2 and E_F = (6.75 − (4.95))/1 = 1.80 eV, from −2 to −3.

#### The Fe vacancy, on site Fe1

##### Charge −1

VASP printed this energy after each step of the relaxation, in eV, and then these last iterations.

```
   1 F= -.77833975E+03 E0= -.77833975E+03  d E =-.811545E-11  mag=    -3.0000
   1 F= -.77884013E+03 E0= -.77884013E+03  d E =-.778840E+03  mag=    -3.0000
   2 F= -.77897974E+03 E0= -.77897974E+03  d E =-.778980E+03  mag=    -3.0000
   3 F= -.77915667E+03 E0= -.77915667E+03  d E =-.779157E+03  mag=    -3.0000
   4 F= -.77923412E+03 E0= -.77923412E+03  d E =-.779234E+03  mag=    -3.0000
   5 F= -.77932086E+03 E0= -.77932086E+03  d E =-.779321E+03  mag=    -3.0000
   6 F= -.77935381E+03 E0= -.77935381E+03  d E =-.779354E+03  mag=    -3.0000
   7 F= -.77937857E+03 E0= -.77937857E+03  d E =-.779379E+03  mag=    -3.0000
   8 F= -.77939342E+03 E0= -.77939342E+03  d E =-.779393E+03  mag=    -3.0000
   9 F= -.77940110E+03 E0= -.77940110E+03  d E =-.779401E+03  mag=    -3.0000
  10 F= -.77940570E+03 E0= -.77940570E+03  d E =-.779406E+03  mag=    -3.0000
  11 F= -.77940745E+03 E0= -.77940745E+03  d E =-.779407E+03  mag=    -3.0000
  12 F= -.77940924E+03 E0= -.77940924E+03  d E =-.779409E+03  mag=    -3.0000
   1 F= -.77941054E+03 E0= -.77941054E+03  d E =-.723564E-26  mag=    -3.0000

       N       E                     dE             d eps       ncg     rms          rms(c)
DAV:   1    -0.779410536762E+03   -0.77941E+03   -0.12636E-04   480   0.387E-02    0.310E-02
DAV:   2    -0.779410538313E+03   -0.15515E-05   -0.37963E-05   456   0.278E-02    0.118E-02
DAV:   3    -0.779410539552E+03   -0.12389E-05   -0.18956E-05   464   0.111E-02    0.123E-02
DAV:   4    -0.779410539851E+03   -0.29918E-06   -0.98728E-06   464   0.130E-02
   1 F= -.77941054E+03 E0= -.77941054E+03  d E =-.723564E-26  mag=    -3.0000

  free  energy   TOTEN  =      -779.4105398511 eV
  energy  without entropy=     -779.4105398511  energy(sigma->0) =     -779.41053985
```

It has 2 holes more than the nominal charges would give. It started from the perfect crystal's positions, with the bonds round one or two ions bent to hold the extra charge, slightly shaken. In 14 steps F fell by 1.07 eV, E0 ended at −779.4105 eV, and the largest force ended at 0.037 eV/Å. The cell's moment is −3.00 μB, against 0.00 without the defect. The relaxation and the second sampling of k took 59 min of wall time on 16 CPU cores.

Its atoms are Li 1 to 12, Fe 13 to 17, Br 18 to 59 and Sn 60 to 62. These are the relaxed atoms nearest to the defect, and any others that moved far, with the moments that VASP found in their spheres.

| Atom | From the defect (Å) | Offset x, y, z (Å) | Moved (Å) | Moment (μB) |
|---|---|---|---|---|
| Br33 | 1.84 | 1.15 −1.43 0.12 | 0.74 | 0.42 |
| Br50 | 2.22 | −0.49 1.15 −1.83 | 0.51 | 0.42 |
| Br59 | 2.26 | 1.17 1.07 1.62 | 0.29 | 0.30 |
| Br32 | 2.30 | −2.28 −0.06 0.35 | 0.39 | 0.23 |
| Li9 | 3.93 | 0.67 0.12 −3.87 | 0.52 | 0.00 |
| Li2 | 3.98 | −3.07 −2.38 0.87 | 0.49 | 0.00 |
| Li8 | 4.16 | −3.10 0.60 2.70 | 0.36 | 0.01 |
| Li10 | 4.22 | 2.09 3.49 1.08 | 0.39 | 0.00 |
| Li6 | 4.23 | 3.18 −2.60 1.03 | 0.24 | 0.00 |
| Br51 | 4.37 | 3.20 2.72 −1.20 | 0.09 | −0.18 |
| Li12 | 4.45 | 3.26 0.58 2.98 | 0.11 | 0.00 |
| Br47 | 4.46 | −0.08 4.46 −0.17 | 0.07 | 0.17 |
| Br44 | 4.52 | −1.16 −3.55 2.55 | 0.07 | 0.00 |
| Br54 | 4.53 | −1.13 −0.27 4.37 | 0.06 | 0.00 |

These pairs are much closer than any of their kind in the perfect crystal: Br–Br at 2.92 Å and Br–Br at 3.06 Å.

VASP's levels round the last filled one were these, in eV.

```
 spin component 1
 k-point     1 :       0.2300    0.2700    0.3330
  band No.  band energies     occupation
    188      -0.3829      1.00000
    189      -0.2604      1.00000
    190      -0.2312      1.00000
    191      -0.1278      1.00000
    192      -0.0031      1.00000
    193       0.1862      1.00000
    194       1.6338      0.00000
    195       1.6731      0.00000
    196       1.6962      0.00000
    197       1.7000      0.00000
    198       1.7131      0.00000
    199       1.7254      0.00000
 spin component 2
 k-point     1 :       0.2300    0.2700    0.3330
  band No.  band energies     occupation
    191      -0.4740      1.00000
    192      -0.3415      1.00000
    193      -0.2122      1.00000
    194      -0.0464      1.00000
    195       0.0849      1.00000
    196       0.1763      1.00000
    197       0.9023      0.00000
    198       1.4179      0.00000
    199       1.7706      0.00000
    200       1.7911      0.00000
    201       1.8218      0.00000
    202       1.8375      0.00000
```

The mean potential at the atoms differs from the perfect cell's so that +0.097 eV is added to each, and the perfect cell's highest filled level, −0.340 eV, is taken away. The shares are from VASP's projections on the atoms.

| Spin | Band | Level (eV) | Filling | Atoms spanned | Largest shares |
|---|---|---|---|---|---|
| up | 189 | 0.18 | 1.00 | 5 | Br50 31%, Br32 29%, Br33 11% |
| up | 190 | 0.21 | 1.00 | 6 | Br32 25%, Br50 22%, Br59 19% |
| up | 191 | 0.31 | 1.00 | 5.4 | Br50 31%, Br33 22%, Br32 18% |
| up | 192 | 0.43 | 1.00 | 3.8 | Br33 40%, Br32 29%, Br50 14% |
| up | 193 | 0.62 | 1.00 | 2.6 | Br33 44%, Br59 44% |
| up | 194 | 2.07 | 0.00 | 3.2 | Fe17 40%, Fe14 38%, Fe16 7% |
| down | 193 | 0.23 | 1.00 | 6.6 | Br59 24%, Br50 23%, Br32 15% |
| down | 194 | 0.39 | 1.00 | 5.6 | Br59 25%, Br50 24%, Br32 20% |
| down | 195 | 0.52 | 1.00 | 4.8 | Br33 28%, Br32 27%, Br50 23% |
| down | 196 | 0.61 | 1.00 | 3.5 | Br33 44%, Br50 25%, Br32 13% |
| down | 197 | 1.34 | 0.00 | 2.4 | Br50 56%, Br32 33% |
| down | 198 | 1.86 | 0.00 | 2.4 | Br33 52%, Br59 39% |

VASP's potentials at the atoms were these, in eV.

```
       1 -30.7858       2 -30.5418       3 -30.7544       4 -30.7373       5 -30.8460
       6 -30.4500       7 -30.7440       8 -30.5908       9 -30.7923      10 -30.7337
      11 -30.6894      12 -30.3877      13 -55.9745      14 -56.1533      15 -56.0626
      16 -56.0375      17 -56.1530      18 -69.0763      19 -68.9890      20 -69.2310
      21 -69.1100      22 -68.9408      23 -69.0493      24 -69.3093      25 -69.2178
      26 -69.1725      27 -69.2925      28 -69.3092      29 -69.2414      30 -69.2467
      31 -69.0658      32 -68.2675      33 -68.4019      34 -69.2529      35 -69.0802
      36 -68.9879      37 -68.9463      38 -69.2173      39 -69.1369      40 -69.2638
      41 -69.2145      42 -69.1430      43 -69.1775      44 -69.1714      45 -69.1054
      46 -69.0461      47 -68.9656      48 -69.1691      49 -68.9962      50 -68.5497
      51 -69.0408      52 -69.2246      53 -69.2475      54 -69.1821      55 -69.2106
      56 -69.2765      57 -69.2631      58 -69.1768      59 -68.4584      60-112.4645
      61-112.5635      62-112.4861
```

The point-charge model gives +0.240 eV for the images. Beyond 5.11 Å the 39 far atoms' potentials differ from the model's by +0.078 V, with a scatter of 0.052 V. So E_corr = 0.240 − (−1)(0.078) = +0.318 eV.

E_defect − E_perfect = −779.4105 − (−798.0098) = 18.599 eV.

With the second sampling of k the same atoms gave this.

```
   1 F= -.77940224E+03 E0= -.77940224E+03  d E =-.266567E-25  mag=    -3.0000
```

There the difference is −779.4022 − (−798.0107) = 18.608 eV. The error bar is √(0.009² + 0.052² + 0.001²), which is rounded to 0.05 eV.

Against the pure elements, with E_F = 0, E_f = 18.599 + (0.318) + (−12.580) + (−1)(−0.259) = 6.60 ± 0.05 eV. It becomes 6.60 + (−3.37) = 3.23 eV when Br-rich and 6.60 + (−2.52) = 4.08 eV when Br-poor.

##### Charge −2

VASP printed this energy after each step of the relaxation, in eV, and then these last iterations.

```
   1 F= -.77752202E+03 E0= -.77752136E+03  d E =-.133179E-02  mag=    -4.0000
   1 F= -.77752209E+03 E0= -.77752138E+03  d E =-.142101E-02  mag=    -4.0000
   1 F= -.77809255E+03 E0= -.77808867E+03  d E =-.778093E+03  mag=    -4.0000
   2 F= -.77834164E+03 E0= -.77833938E+03  d E =-.778342E+03  mag=    -4.0000
   3 F= -.77841970E+03 E0= -.77841970E+03  d E =-.778420E+03  mag=    -4.0000
   4 F= -.77859383E+03 E0= -.77859383E+03  d E =-.778594E+03  mag=    -4.0000
   5 F= -.77869827E+03 E0= -.77869827E+03  d E =-.778698E+03  mag=    -4.0000
   6 F= -.77880494E+03 E0= -.77880494E+03  d E =-.778805E+03  mag=    -4.0000
   7 F= -.77884774E+03 E0= -.77884774E+03  d E =-.778848E+03  mag=    -4.0000
   8 F= -.77886231E+03 E0= -.77886231E+03  d E =-.778862E+03  mag=    -4.0000
   9 F= -.77888544E+03 E0= -.77888544E+03  d E =-.778885E+03  mag=    -4.0000
  10 F= -.77889103E+03 E0= -.77889103E+03  d E =-.778891E+03  mag=    -4.0000
  11 F= -.77889383E+03 E0= -.77889383E+03  d E =-.778894E+03  mag=    -4.0000
  12 F= -.77889569E+03 E0= -.77889569E+03  d E =-.778896E+03  mag=    -4.0000
  13 F= -.77889682E+03 E0= -.77889682E+03  d E =-.778897E+03  mag=    -4.0000
   1 F= -.77889778E+03 E0= -.77889778E+03  d E =-.100807E-30  mag=    -4.0000

       N       E                     dE             d eps       ncg     rms          rms(c)
DAV:   1    -0.778897786128E+03   -0.77890E+03   -0.11739E-04   555   0.392E-02    0.291E-02
DAV:   2    -0.778897785466E+03    0.66185E-06   -0.24235E-05   480   0.237E-02    0.131E-02
DAV:   3    -0.778897785276E+03    0.18994E-06   -0.93908E-06   435   0.854E-03    0.108E-02
DAV:   4    -0.778897784298E+03    0.97860E-06   -0.35478E-06   420   0.911E-03
   1 F= -.77889778E+03 E0= -.77889778E+03  d E =-.100807E-30  mag=    -4.0000

  free  energy   TOTEN  =      -778.89778430 eV
  energy  without entropy=     -778.89778430  energy(sigma->0) =     -778.89778430
```

It has 1 hole more than the nominal charges would give. It started from the perfect crystal's positions, with the bonds round one or two ions bent to hold the extra charge, slightly shaken. In 16 steps F fell by 1.38 eV, E0 ended at −778.8978 eV, and the largest force ended at 0.026 eV/Å. The cell's moment is −4.00 μB, against 0.00 without the defect. The last 15 of those steps, a run of their own, and the second sampling of k took 39 min of wall time on 60 CPU cores.

Its atoms are Li 1 to 12, Fe 13 to 17, Br 18 to 59 and Sn 60 to 62. These are the relaxed atoms nearest to the defect, and any others that moved far, with the moments that VASP found in their spheres.

| Atom | From the defect (Å) | Offset x, y, z (Å) | Moved (Å) | Moment (μB) |
|---|---|---|---|---|
| Br50 | 1.94 | 0.25 0.57 −1.83 | 0.65 | 0.34 |
| Br33 | 2.13 | 0.92 −1.88 −0.40 | 0.33 | 0.34 |
| Br59 | 2.52 | 1.12 1.44 1.74 | 0.14 | 0.01 |
| Br32 | 2.53 | −2.42 −0.17 0.69 | 0.20 | −0.02 |
| Li6 | 4.03 | 3.03 −2.56 0.76 | 0.47 | 0.01 |
| Li2 | 4.13 | −3.24 −2.37 0.97 | 0.39 | 0.00 |
| Li9 | 4.22 | 0.97 −0.01 −4.11 | 0.16 | 0.00 |
| Li12 | 4.29 | 3.08 0.69 2.90 | 0.32 | 0.00 |
| Li10 | 4.30 | 2.04 3.59 1.19 | 0.37 | 0.00 |
| Li8 | 4.35 | −3.28 0.57 2.80 | 0.21 | 0.00 |
| Br51 | 4.42 | 3.20 2.82 −1.17 | 0.05 | −0.19 |
| Br46 | 4.43 | 4.38 −0.24 0.61 | 0.07 | 0.14 |
| Br55 | 4.49 | 2.26 −1.84 3.41 | 0.06 | 0.01 |
| Br37 | 4.52 | −3.37 2.77 −1.18 | 0.06 | −0.19 |

These pairs are much closer than any of their kind in the perfect crystal: Br–Br at 2.91 Å.

VASP's levels round the last filled one were these, in eV.

```
 spin component 1
 k-point     1 :       0.2300    0.2700    0.3330
  band No.  band energies     occupation
    188       0.1136      1.00000
    189       0.2094      1.00000
    190       0.2947      1.00000
    191       0.5293      1.00000
    192       0.5642      1.00000
    193       0.6248      1.00000
    194       1.6095      0.00000
    195       1.6445      0.00000
    196       1.6648      0.00000
    197       1.6769      0.00000
    198       1.6924      0.00000
    199       1.7092      0.00000
 spin component 2
 k-point     1 :       0.2300    0.2700    0.3330
  band No.  band energies     occupation
    192       0.0908      1.00000
    193       0.1847      1.00000
    194       0.3078      1.00000
    195       0.4125      1.00000
    196       0.5952      1.00000
    197       0.6377      1.00000
    198       1.6753      0.00000
    199       1.6996      0.00000
    200       1.7177      0.00000
    201       1.7445      0.00000
    202       1.7503      0.00000
    203       1.7694      0.00000
```

The mean potential at the atoms differs from the perfect cell's so that +0.071 eV is added to each, and the perfect cell's highest filled level, −0.340 eV, is taken away. The shares are from VASP's projections on the atoms.

| Spin | Band | Level (eV) | Filling | Atoms spanned | Largest shares |
|---|---|---|---|---|---|
| up | 188 | 0.52 | 1.00 | 4.9 | Br59 37%, Br50 17%, Br32 15% |
| up | 189 | 0.62 | 1.00 | 4.5 | Br59 33%, Br33 29%, Br32 17% |
| up | 190 | 0.71 | 1.00 | 3.2 | Br32 48%, Br50 27%, Br33 4% |
| up | 191 | 0.94 | 1.00 | 3.4 | Br50 39%, Br33 35%, Br59 14% |
| up | 192 | 0.97 | 1.00 | 3.1 | Br59 51%, Br33 19%, Br50 12% |
| up | 193 | 1.04 | 1.00 | 2.3 | Br32 64%, Br59 17%, Br33 4% |
| up | 194 | 2.02 | 0.00 | 3.2 | Fe14 44%, Fe17 33%, Fe16 9% |
| up | 195 | 2.05 | 0.00 | 3.2 | Fe17 42%, Fe14 36%, Fe16 4% |
| down | 192 | 0.50 | 1.00 | 5.6 | Br59 27%, Br32 27%, Br33 13% |
| down | 193 | 0.60 | 1.00 | 5.4 | Br32 31%, Br59 19%, Br33 19% |
| down | 194 | 0.72 | 1.00 | 4.2 | Br33 39%, Br59 23%, Br50 15% |
| down | 195 | 0.82 | 1.00 | 3.4 | Br50 46%, Br32 28%, Br33 10% |
| down | 196 | 1.01 | 1.00 | 2.3 | Br59 64%, Br33 13%, Br50 7% |
| down | 197 | 1.05 | 1.00 | 2.1 | Br32 67%, Br59 13%, Br33 6% |
| down | 198 | 2.09 | 0.00 | 4.3 | Fe15 40%, Br50 18%, Br33 16% |

VASP's potentials at the atoms were these, in eV.

```
       1 -30.9815       2 -30.1796       3 -30.8321       4 -30.8194       5 -30.9377
       6 -30.6426       7 -30.7920       8 -30.0943       9 -30.4874      10 -30.2577
      11 -30.8189      12 -30.1588      13 -56.0686      14 -56.1636      15 -56.1119
      16 -56.0607      17 -56.1388      18 -69.1759      19 -69.0477      20 -69.3039
      21 -69.1681      22 -69.0726      23 -69.0496      24 -69.4043      25 -69.3057
      26 -69.2409      27 -69.3283      28 -69.3771      29 -69.3102      30 -69.3128
      31 -69.1857      32 -67.0085      33 -67.9735      34 -69.2343      35 -69.1160
      36 -69.0706      37 -69.0055      38 -69.3114      39 -69.2431      40 -69.3619
      41 -69.2065      42 -69.3051      43 -69.2914      44 -69.2751      45 -69.1443
      46 -69.1506      47 -69.0481      48 -69.2822      49 -69.0682      50 -68.0454
      51 -69.0526      52 -69.3461      53 -69.3068      54 -69.2403      55 -69.2337
      56 -69.2925      57 -69.2682      58 -69.1749      59 -67.0706      60-112.5464
      61-112.6566      62-112.5748
```

The point-charge model gives +0.962 eV for the images. Beyond 5.11 Å the 39 far atoms' potentials differ from the model's by +0.075 V, with a scatter of 0.050 V. So E_corr = 0.962 − (−2)(0.075) = +1.111 eV.

E_defect − E_perfect = −778.8978 − (−798.0098) = 19.112 eV.

With the second sampling of k the same atoms gave this.

```
   1 F= -.77889694E+03 E0= -.77889694E+03  d E =-.718295E-14  mag=    -4.0000
```

There the difference is −778.8969 − (−798.0107) = 19.114 eV. The error bar is √(0.002² + 0.099² + 0.001²), which is rounded to 0.10 eV.

Against the pure elements, with E_F = 0, E_f = 19.112 + (1.111) + (−12.580) + (−2)(−0.259) = 8.16 ± 0.10 eV. It becomes 8.16 + (−3.37) = 4.79 eV when Br-rich and 8.16 + (−2.52) = 5.64 eV when Br-poor.

##### Charge −3

VASP printed this energy after each step of the relaxation, in eV, and then these last iterations.

```
   1 F= -.77665458E+03 E0= -.77665457E+03  d E =-.381703E-05  mag=    -4.9999
   1 F= -.77714227E+03 E0= -.77714227E+03  d E =-.777142E+03  mag=    -5.0000
   2 F= -.77738023E+03 E0= -.77738023E+03  d E =-.777380E+03  mag=    -5.0000
   3 F= -.77752926E+03 E0= -.77752926E+03  d E =-.777529E+03  mag=    -5.0000
   4 F= -.77758450E+03 E0= -.77758450E+03  d E =-.777584E+03  mag=    -5.0000
   5 F= -.77760922E+03 E0= -.77760922E+03  d E =-.777609E+03  mag=    -5.0000
   6 F= -.77762284E+03 E0= -.77762284E+03  d E =-.777623E+03  mag=    -5.0000
   7 F= -.77763187E+03 E0= -.77763187E+03  d E =-.777632E+03  mag=    -5.0000
   8 F= -.77763718E+03 E0= -.77763718E+03  d E =-.777637E+03  mag=    -5.0000
   9 F= -.77764006E+03 E0= -.77764006E+03  d E =-.777640E+03  mag=    -5.0000
  10 F= -.77764221E+03 E0= -.77764221E+03  d E =-.777642E+03  mag=    -5.0000
   1 F= -.77764255E+03 E0= -.77764255E+03  d E =-.155159E-35  mag=    -5.0000

       N       E                     dE             d eps       ncg     rms          rms(c)
DAV:   1    -0.777642565119E+03   -0.77764E+03   -0.13850E-04   520   0.587E-02    0.617E-02
DAV:   2    -0.777642554379E+03    0.10740E-04   -0.45532E-05   448   0.434E-02    0.271E-02
DAV:   3    -0.777642552702E+03    0.16774E-05   -0.16007E-05   464   0.162E-02    0.159E-02
DAV:   4    -0.777642551846E+03    0.85557E-06   -0.67505E-06   448   0.104E-02
   1 F= -.77764255E+03 E0= -.77764255E+03  d E =-.155159E-35  mag=    -5.0000

  free  energy   TOTEN  =      -777.6425518460 eV
  energy  without entropy=     -777.6425518460  energy(sigma->0) =     -777.64255185
```

At this charge every ion could keep its nominal one. It started from the perfect crystal's positions, slightly shaken. In 12 steps F fell by 0.99 eV, E0 ended at −777.6426 eV, and the largest force ended at 0.033 eV/Å. The cell's moment is −5.00 μB, against 0.00 without the defect. The relaxation and the second sampling of k took 92 min of wall time on 16 CPU cores.

Its atoms are Li 1 to 12, Fe 13 to 17, Br 18 to 59 and Sn 60 to 62. These are the relaxed atoms nearest to the defect, and any others that moved far, with the moments that VASP found in their spheres.

| Atom | From the defect (Å) | Offset x, y, z (Å) | Moved (Å) | Moment (μB) |
|---|---|---|---|---|
| Br32 | 2.44 | −2.35 −0.19 0.64 | 0.14 | −0.01 |
| Br33 | 2.46 | 1.03 −2.24 −0.04 | 0.20 | 0.01 |
| Br59 | 2.46 | 1.13 1.44 1.65 | 0.11 | 0.01 |
| Br50 | 2.58 | −0.08 1.18 −2.30 | 0.27 | −0.07 |
| Li2 | 4.09 | −3.20 −2.37 0.94 | 0.41 | 0.00 |
| Li12 | 4.22 | 3.06 0.65 2.83 | 0.36 | 0.00 |
| Li9 | 4.22 | 0.91 0.10 −4.12 | 0.17 | 0.00 |
| Li8 | 4.27 | −3.24 0.51 2.75 | 0.29 | 0.00 |
| Li10 | 4.29 | 2.05 3.59 1.12 | 0.34 | 0.00 |
| Li6 | 4.29 | 3.14 −2.80 0.83 | 0.31 | 0.00 |
| Br51 | 4.41 | 3.17 2.79 −1.25 | 0.11 | −0.20 |
| Br46 | 4.44 | 4.38 −0.30 0.62 | 0.04 | 0.15 |
| Br49 | 4.49 | 3.25 −0.64 −3.03 | 0.05 | −0.18 |
| Br37 | 4.50 | −3.32 2.78 −1.22 | 0.12 | −0.20 |

VASP's levels round the last filled one were these, in eV.

```
 spin component 1
 k-point     1 :       0.2300    0.2700    0.3330
  band No.  band energies     occupation
    188       0.4824      1.00000
    189       0.6305      1.00000
    190       0.8346      1.00000
    191       0.9185      1.00000
    192       0.9980      1.00000
    193       1.0844      1.00000
    194       1.5513      0.00000
    195       1.5808      0.00000
    196       1.6557      0.00000
    197       1.6618      0.00000
    198       1.6899      0.00000
    199       1.7109      0.00000
 spin component 2
 k-point     1 :       0.2300    0.2700    0.3330
  band No.  band energies     occupation
    193       0.4866      1.00000
    194       0.6311      1.00000
    195       0.8405      1.00000
    196       0.8623      1.00000
    197       0.9967      1.00000
    198       1.0692      1.00000
    199       1.6405      0.00000
    200       1.6706      0.00000
    201       1.7045      0.00000
    202       1.7239      0.00000
    203       1.7474      0.00000
    204       1.7610      0.00000
```

The mean potential at the atoms differs from the perfect cell's so that +0.058 eV is added to each, and the perfect cell's highest filled level, −0.340 eV, is taken away. The shares are from VASP's projections on the atoms.

| Spin | Band | Level (eV) | Filling | Atoms spanned | Largest shares |
|---|---|---|---|---|---|
| up | 188 | 0.88 | 1.00 | 3.1 | Br50 54%, Br59 11%, Br32 10% |
| up | 189 | 1.03 | 1.00 | 3.3 | Br32 45%, Br33 29%, Br59 8% |
| up | 190 | 1.23 | 1.00 | 2.8 | Br33 55%, Br50 23%, Br59 7% |
| up | 191 | 1.32 | 1.00 | 2.1 | Br50 69%, Br33 7%, Fe17 5% |
| up | 192 | 1.40 | 1.00 | 2.7 | Br33 58%, Br50 15%, Br59 7% |
| up | 193 | 1.48 | 1.00 | 2.7 | Br50 48%, Br33 38% |
| up | 194 | 1.95 | 0.00 | 2.4 | Fe17 59%, Fe14 27% |
| up | 195 | 1.98 | 0.00 | 3.4 | Fe14 44%, Fe17 31%, Sn61 3% |
| up | 196 | 2.05 | 0.00 | 3 | Fe14 50%, Fe17 27%, Br23 4% |
| up | 197 | 2.06 | 0.00 | 4.4 | Fe14 37%, Fe17 28%, Sn61 7% |
| down | 193 | 0.88 | 1.00 | 3.9 | Br50 46%, Br59 14%, Br32 12% |
| down | 194 | 1.03 | 1.00 | 3.3 | Br32 45%, Br33 29%, Br59 6% |
| down | 195 | 1.24 | 1.00 | 3.1 | Br33 48%, Br50 29%, Br59 8% |
| down | 196 | 1.26 | 1.00 | 1.6 | Br50 78%, Br59 4%, Br51 3% |
| down | 197 | 1.39 | 1.00 | 2.9 | Br33 55%, Br50 21%, Br32 6% |
| down | 198 | 1.47 | 1.00 | 2.7 | Br33 51%, Br50 32%, Fe15 4% |
| down | 199 | 2.04 | 0.00 | 2.1 | Fe15 69%, Sn61 5%, Fe13 5% |
| down | 200 | 2.07 | 0.00 | 5.9 | Fe15 33%, Fe13 18%, Sn61 14% |

VASP's potentials at the atoms were these, in eV.

```
       1 -31.0049       2 -30.2302       3 -30.9658       4 -30.9509       5 -31.0551
       6 -30.0205       7 -30.9217       8 -30.1434       9 -30.0034      10 -30.3555
      11 -30.9105      12 -30.2913      13 -56.0500      14 -56.1168      15 -56.0745
      16 -55.9412      17 -56.1039      18 -69.2602      19 -69.1119      20 -69.3699
      21 -69.2257      22 -69.1204      23 -69.0949      24 -69.5265      25 -69.3461
      26 -69.3194      27 -69.4561      28 -69.5197      29 -69.3877      30 -69.4194
      31 -69.2700      32 -67.0369      33 -66.6188      34 -69.2470      35 -69.1576
      36 -69.0955      37 -68.9397      38 -69.3762      39 -69.2958      40 -69.5031
      41 -69.2535      42 -69.3282      43 -69.3252      44 -69.3376      45 -69.1761
      46 -69.1709      47 -69.0822      48 -69.1952      49 -69.0063      50 -66.6548
      51 -69.0881      52 -69.4071      53 -69.4558      54 -69.2580      55 -69.3171
      56 -69.4060      57 -69.2717      58 -69.2681      59 -67.1066      60-112.6089
      61-112.8044      62-112.5590
```

The point-charge model gives +2.163 eV for the images. Beyond 5.11 Å the 39 far atoms' potentials differ from the model's by +0.053 V, with a scatter of 0.070 V. So E_corr = 2.163 − (−3)(0.053) = +2.322 eV.

E_defect − E_perfect = −777.6426 − (−798.0098) = 20.367 eV.

With the second sampling of k the same atoms gave this.

```
   1 F= -.77764725E+03 E0= -.77764725E+03  d E =-.710963E-16  mag=    -5.0000
```

There the difference is −777.6472 − (−798.0107) = 20.363 eV. The error bar is √(0.004² + 0.210² + 0.001²), which is rounded to 0.21 eV.

Against the pure elements, with E_F = 0, E_f = 20.367 + (2.322) + (−12.580) + (−3)(−0.259) = 10.89 ± 0.21 eV. It becomes 10.89 + (−3.37) = 7.51 eV when Br-rich and 10.89 + (−2.52) = 8.37 eV when Br-poor.

##### Its transition levels

Its lowest states cross where E_F = (8.16 − (6.60))/1 = 1.56 eV, from −1 to −2. This leaves out charge 0, for which no run reached a usable energy, and which could add a level or replace one.

#### The Fe interstitial, from void 4

##### Charge +3

VASP printed this energy after each step of the relaxation, in eV, and then these last iterations.

```
   1 F= -.81357604E+03 E0= -.81357037E+03  d E =-.113310E-01  mag=     5.0000
   1 F= -.81373309E+03 E0= -.81372792E+03  d E =-.813733E+03  mag=     5.0000
   2 F= -.81378760E+03 E0= -.81378330E+03  d E =-.813788E+03  mag=     5.0000
   3 F= -.81381545E+03 E0= -.81381253E+03  d E =-.813815E+03  mag=     5.0000
   4 F= -.81382815E+03 E0= -.81382555E+03  d E =-.813828E+03  mag=     5.0000
   5 F= -.81383150E+03 E0= -.81382907E+03  d E =-.813832E+03  mag=     5.0000
   6 F= -.81383109E+03 E0= -.81382889E+03  d E =-.813831E+03  mag=     5.0000
   7 F= -.81383293E+03 E0= -.81383076E+03  d E =-.813833E+03  mag=     5.0000
   8 F= -.81381504E+03 E0= -.81381255E+03  d E =-.813815E+03  mag=     5.0000
   9 F= -.81383396E+03 E0= -.81383155E+03  d E =-.813834E+03  mag=     5.0000
  10 F= -.81383602E+03 E0= -.81383383E+03  d E =-.813836E+03  mag=     5.0000
  11 F= -.81383027E+03 E0= -.81382831E+03  d E =-.813830E+03  mag=     5.0000
  12 F= -.81383603E+03 E0= -.81383393E+03  d E =-.813836E+03  mag=     5.0000
   1 F= -.81383601E+03 E0= -.81383371E+03  d E =-.459359E-02  mag=     5.0000

       N       E                     dE             d eps       ncg     rms          rms(c)
...
DAV:   5    -0.813835334432E+03    0.20929E-01   -0.10676E-01  1136   0.708E-01    0.894E-01
DAV:   6    -0.813837495173E+03   -0.21607E-02   -0.36460E-02  1048   0.440E-01    0.759E-01
DAV:   7    -0.813837025687E+03    0.46949E-03   -0.58195E-03  1016   0.191E-01    0.458E-01
DAV:   8    -0.813836190813E+03    0.83487E-03   -0.50404E-03  1000   0.159E-01    0.285E-01
DAV:   9    -0.813836081578E+03    0.10924E-03   -0.23459E-03   992   0.114E-01    0.156E-01
DAV:  10    -0.813836005051E+03    0.76527E-04   -0.53076E-04   672   0.678E-02
   1 F= -.81383601E+03 E0= -.81383371E+03  d E =-.459359E-02  mag=     5.0000

  free  energy   TOTEN  =      -813.8360050510 eV
  energy  without entropy=     -813.8314114649  energy(sigma->0) =     -813.83370826
```

It started from PET-OMat's structure, slightly shaken. In 14 steps F fell by 0.26 eV, E0 ended at −813.8337 eV, and the largest force ended at 0.056 eV/Å. The cell's moment is 5.00 μB, against 0.00 without the defect. The relaxation and the second sampling of k took 56 min of wall time on 16 CPU cores.

Its atoms are Li 1 to 12, Fe 13 to 19, Br 20 to 61 and Sn 62 to 64. These are the relaxed atoms nearest to the defect, and any others that moved far, with the moments that VASP found in their spheres.

| Atom | From the defect (Å) | Offset x, y, z (Å) | Moved (Å) | Moment (μB) |
|---|---|---|---|---|
| Fe19 (the defect's) | 0.00 | 0.00 0.00 0.00 |  | 3.74 |
| Br51 | 2.58 | 0.96 −0.90 −2.22 | 0.11 | −0.06 |
| Br53 | 2.58 | 0.96 2.39 −0.27 | 0.12 | −0.05 |
| Br48 | 2.61 | 2.03 −0.73 1.47 | 0.07 | 0.12 |
| Br52 | 2.65 | −2.25 0.74 −1.18 | 0.17 | 0.18 |
| Br35 | 2.68 | −1.21 −2.33 0.56 | 0.22 | 0.18 |
| Br61 | 2.77 | −1.22 0.89 2.32 | 0.22 | 0.17 |
| Fe17 | 2.78 | −2.60 −0.42 0.88 | 0.24 | 3.96 |
| Li9 | 3.99 | −1.48 −0.39 −3.69 | 0.28 | 0.00 |
| Li6 | 4.05 | 1.00 −3.30 2.12 | 0.30 | 0.00 |
| Li12 | 4.20 | 1.06 0.19 4.06 | 0.23 | 0.00 |
| Li10 | 4.21 | −0.12 3.68 2.03 | 0.23 | 0.00 |
| Fe18 | 4.37 | 0.86 3.52 −2.43 | 0.07 | −3.98 |
| Fe16 | 4.37 | 2.00 −3.09 −2.36 | 0.07 | −3.98 |

These pairs are much closer than any of their kind in the perfect crystal: Fe–Fe at 2.78 Å.

VASP's levels round the last filled one were these, in eV.

```
 spin component 1
 k-point     1 :       0.2300    0.2700    0.3330
  band No.  band energies     occupation
    198      -0.4323      1.00000
    199      -0.4117      1.00000
    200      -0.3836      1.00000
    201      -0.3677      1.00000
    202      -0.3267      1.00000
    203      -0.3072      1.00000
    204       1.6633      0.00000
    205       1.7242      0.00000
    206       1.7289      0.00000
    207       1.7360      0.00000
    208       1.7571      0.00000
    209       1.7788      0.00000
 spin component 2
 k-point     1 :       0.2300    0.2700    0.3330
  band No.  band energies     occupation
    193      -0.4090      1.00000
    194      -0.3829      1.00000
    195      -0.3730      1.00000
    196      -0.3390      1.00000
    197      -0.3150      0.99972
    198      -0.2852      0.91052
    199      -0.2473      0.08976
    200       1.3818      0.00000
    201       1.4309      0.00000
    202       1.4453      0.00000
    203       1.5975      0.00000
    204       1.6202      0.00000
```

The mean potential at the atoms differs from the perfect cell's so that −0.060 eV is added to each, and the perfect cell's highest filled level, −0.340 eV, is taken away. The shares are from VASP's projections on the atoms.

| Spin | Band | Level (eV) | Filling | Atoms spanned | Largest shares |
|---|---|---|---|---|---|
| up | 203 | −0.03 | 1.00 | 21.1 | Br21 15%, Br32 6%, Br37 4% |
| up | 204 | 1.94 | 0.00 | 2.5 | Fe16 55%, Fe18 29%, Br51 4% |
| up | 205 | 2.00 | 0.00 | 2.3 | Fe18 61%, Fe16 25%, Br22 3% |
| up | 206 | 2.01 | 0.00 | 2.3 | Fe16 60%, Fe18 26%, Br45 3% |
| up | 207 | 2.02 | 0.00 | 2.7 | Fe16 50%, Fe18 34% |
| up | 208 | 2.04 | 0.00 | 2.7 | Fe18 49%, Fe16 36%, Br23 4% |
| up | 209 | 2.06 | 0.00 | 2.4 | Fe18 60%, Fe16 22%, Br59 4% |
| down | 198 | −0.01 | 0.91 | 25.4 | Br37 11%, Br21 8%, Fe19 4% |
| down | 199 | 0.03 | 0.09 | 21.1 | Br38 13%, Br37 7%, Br23 7% |
| down | 200 | 1.66 | 0.00 | 2 | Fe17 70%, Fe19 12%, Br34 6% |
| down | 201 | 1.71 | 0.00 | 1.4 | Fe17 84%, Br61 5%, Br35 4% |
| down | 202 | 1.72 | 0.00 | 1.5 | Fe17 82%, Br52 6%, Br61 3% |
| down | 203 | 1.88 | 0.00 | 1.7 | Fe17 75%, Fe19 9%, Br34 5% |
| down | 204 | 1.90 | 0.00 | 1.9 | Fe17 71%, Fe19 11%, Br34 6% |

The defect, or an ion beside it, has taken one or more electrons from the host, each of which leaves a hole. The orbital that holds the hole, or part of it, spans 21.1 atoms and lies near the valence band's edge, so the hole has gone to the band. From this start the defect doesn't localise that carrier, so this isn't counted as a charge state of its own. The carrier is taken as free, which leaves out any weaker binding.

##### Charge +2

VASP printed this energy after each step of the relaxation, in eV, and then these last iterations.

```
   1 F= -.81338102E+03 E0= -.81338102E+03  d E =-.224537E-21  mag=     3.9994
   1 F= -.81395362E+03 E0= -.81395362E+03  d E =-.813954E+03  mag=     4.0021
   2 F= -.81401753E+03 E0= -.81401753E+03  d E =-.814018E+03  mag=     4.0007
   3 F= -.81404745E+03 E0= -.81404745E+03  d E =-.814047E+03  mag=     3.9998
   4 F= -.81406197E+03 E0= -.81406197E+03  d E =-.814062E+03  mag=     3.9999
   5 F= -.81406805E+03 E0= -.81406805E+03  d E =-.814068E+03  mag=     4.0010
   6 F= -.81405530E+03 E0= -.81405530E+03  d E =-.814055E+03  mag=     4.0010
   7 F= -.81406709E+03 E0= -.81406709E+03  d E =-.814067E+03  mag=     3.9994
   8 F= -.81402914E+03 E0= -.81402914E+03  d E =-.814029E+03  mag=     4.0004
   9 F= -.81407218E+03 E0= -.81407218E+03  d E =-.814072E+03  mag=     4.0003
  10 F= -.81407303E+03 E0= -.81407303E+03  d E =-.814073E+03  mag=     4.0000
  11 F= -.81407227E+03 E0= -.81407227E+03  d E =-.814072E+03  mag=     3.9999
  12 F= -.81407308E+03 E0= -.81407308E+03  d E =-.814073E+03  mag=     3.9998
   1 F= -.81407314E+03 E0= -.81407314E+03  d E =-.213615E-11  mag=     4.0000

       N       E                     dE             d eps       ncg     rms          rms(c)
DAV:   1    -0.814073130035E+03   -0.81407E+03   -0.14965E-04   576   0.107E-01    0.644E-02
DAV:   2    -0.814073129190E+03    0.84494E-06   -0.21013E-04   528   0.844E-02    0.484E-02
DAV:   3    -0.814073135447E+03   -0.62563E-05   -0.83524E-05   480   0.314E-02    0.165E-02
DAV:   4    -0.814073137571E+03   -0.21246E-05   -0.29929E-05   472   0.217E-02
   1 F= -.81407314E+03 E0= -.81407314E+03  d E =-.213615E-11  mag=     4.0000

  free  energy   TOTEN  =      -814.0731375711 eV
  energy  without entropy=     -814.0731375711  energy(sigma->0) =     -814.07313757
```

It has 1 electron more than the nominal charges would give. It started from PET-OMat's structure, with the bonds round one or two ions bent to hold the extra charge, slightly shaken. In 14 steps F fell by 0.69 eV, E0 ended at −814.0731 eV, and the largest force ended at 0.055 eV/Å. The cell's moment is 4.00 μB, against 0.00 without the defect. The relaxation and the second sampling of k took 23 min of wall time on 16 CPU cores.

Its atoms are Li 1 to 12, Fe 13 to 19, Br 20 to 61 and Sn 62 to 64. These are the relaxed atoms nearest to the defect, and any others that moved far, with the moments that VASP found in their spheres.

| Atom | From the defect (Å) | Offset x, y, z (Å) | Moved (Å) | Moment (μB) |
|---|---|---|---|---|
| Fe19 (the defect's) | 0.00 | 0.00 0.00 0.00 |  | 3.72 |
| Br53 | 2.58 | 0.95 2.39 −0.26 | 0.10 | −0.06 |
| Br51 | 2.58 | 0.95 −0.91 −2.22 | 0.09 | −0.06 |
| Br48 | 2.62 | 2.03 −0.72 1.49 | 0.06 | 0.11 |
| Br52 | 2.65 | −2.25 0.73 −1.19 | 0.15 | 0.18 |
| Br35 | 2.68 | −1.21 −2.33 0.55 | 0.22 | 0.18 |
| Fe17 | 2.77 | −2.59 −0.42 0.87 | 0.24 | 3.95 |
| Br61 | 2.77 | −1.22 0.88 2.32 | 0.21 | 0.17 |
| Li9 | 4.01 | −1.47 −0.42 −3.70 | 0.31 | 0.00 |
| Li6 | 4.06 | 1.00 −3.32 2.10 | 0.29 | 0.00 |
| Li12 | 4.21 | 1.07 0.20 4.07 | 0.23 | 0.00 |
| Li10 | 4.23 | −0.09 3.70 2.04 | 0.25 | 0.00 |
| Fe18 | 4.37 | 0.85 3.53 −2.43 | 0.05 | −3.98 |
| Fe16 | 4.37 | 2.00 −3.10 −2.34 | 0.07 | −3.98 |

These pairs are much closer than any of their kind in the perfect crystal: Fe–Fe at 2.77 Å.

VASP's levels round the last filled one were these, in eV.

```
 spin component 1
 k-point     1 :       0.2300    0.2700    0.3330
  band No.  band energies     occupation
    198      -0.3790      1.00000
    199      -0.3653      1.00000
    200      -0.3235      1.00000
    201      -0.3012      1.00000
    202      -0.2581      1.00000
    203      -0.2349      1.00000
    204       1.7093      0.00000
    205       1.7652      0.00000
    206       1.7835      0.00000
    207       1.7889      0.00000
    208       1.7988      0.00000
    209       1.8275      0.00000
 spin component 2
 k-point     1 :       0.2300    0.2700    0.3330
  band No.  band energies     occupation
    194      -0.3789      1.00000
    195      -0.3541      1.00000
    196      -0.3332      1.00000
    197      -0.2855      1.00000
    198      -0.2607      1.00000
    199      -0.2162      1.00000
    200       1.3373      0.00000
    201       1.3986      0.00000
    202       1.4146      0.00000
    203       1.5746      0.00000
    204       1.5990      0.00000
    205       1.7708      0.00000
```

The mean potential at the atoms differs from the perfect cell's so that −0.085 eV is added to each, and the perfect cell's highest filled level, −0.340 eV, is taken away. The shares are from VASP's projections on the atoms.

| Spin | Band | Level (eV) | Filling | Atoms spanned | Largest shares |
|---|---|---|---|---|---|
| up | 203 | 0.02 | 1.00 | 11.3 | Br21 23%, Br37 11%, Br38 10% |
| up | 204 | 1.96 | 0.00 | 2.6 | Fe16 51%, Fe18 34%, Br51 3% |
| up | 205 | 2.02 | 0.00 | 2.7 | Fe18 43%, Fe16 42%, Br59 3% |
| up | 206 | 2.04 | 0.00 | 2.4 | Fe16 59%, Fe18 28%, Br45 4% |
| up | 207 | 2.04 | 0.00 | 2.7 | Fe16 48%, Fe18 37%, Br22 3% |
| up | 208 | 2.05 | 0.00 | 2.6 | Fe18 54%, Fe16 31%, Br23 4% |
| down | 199 | 0.04 | 1.00 | 13.5 | Br38 18%, Br37 12%, Br25 9% |
| down | 200 | 1.59 | 0.00 | 2 | Fe17 69%, Fe19 12%, Br34 6% |
| down | 201 | 1.65 | 0.00 | 1.4 | Fe17 85%, Br61 5%, Br35 4% |
| down | 202 | 1.67 | 0.00 | 1.4 | Fe17 83%, Br52 6%, Br61 3% |
| down | 203 | 1.83 | 0.00 | 1.6 | Fe17 78%, Fe19 7%, Br34 6% |
| down | 204 | 1.85 | 0.00 | 1.7 | Fe17 76%, Fe19 9%, Br34 6% |
| down | 205 | 2.03 | 0.00 | 1.7 | Fe13 75%, Fe19 7%, Br24 5% |

VASP's potentials at the atoms were these, in eV.

```
       1 -30.4170       2 -30.3650       3 -30.2414       4 -30.2314       5 -30.3627
       6 -30.5490       7 -30.2140       8 -30.2521       9 -30.5074      10 -30.4657
      11 -30.2662      12 -30.3223      13 -56.0049      14 -55.7453      15 -55.7638
      16 -56.0729      17 -56.3462      18 -56.0496      19 -54.9124      20 -68.7890
      21 -68.6452      22 -68.9404      23 -68.8624      24 -68.8682      25 -68.5843
      26 -68.7751      27 -68.7770      28 -68.8627      29 -68.8094      30 -68.7815
      31 -68.7640      32 -68.8313      33 -68.9461      34 -69.2978      35 -69.6509
      36 -68.7878      37 -68.6266      38 -68.5915      39 -68.9198      40 -68.8370
      41 -68.8432      42 -68.7583      43 -68.8037      44 -68.8302      45 -68.9329
      46 -68.8128      47 -68.8349      48 -69.5416      49 -68.8582      50 -68.9509
      51 -69.5519      52 -69.6674      53 -69.4970      54 -68.8489      55 -68.7935
      56 -68.8014      57 -68.8778      58 -68.8481      59 -69.0300      60 -68.8887
      61 -69.6774      62-112.0972      63-112.0187      64-112.0437
```

The point-charge model gives +0.962 eV for the images. Beyond 5.11 Å the 41 far atoms' potentials differ from the model's by −0.067 V, with a scatter of 0.055 V. So E_corr = 0.962 − (+2)(−0.067) = +1.095 eV.

E_defect − E_perfect = −814.0731 − (−798.0098) = −16.063 eV.

With the second sampling of k the same atoms gave this.

```
   1 F= -.81406937E+03 E0= -.81406937E+03  d E =-.257655E-11  mag=     3.9998
```

There the difference is −814.0694 − (−798.0107) = −16.059 eV. The error bar is √(0.005² + 0.111² + 0.006²), which is rounded to 0.11 eV.

Against the pure elements, with E_F = 0, E_f = −16.063 + (1.095) − (−12.580) + (+2)(−0.259) = −2.91 ± 0.11 eV. It becomes −2.91 − (−3.37) = 0.47 eV when Br-rich and −2.91 − (−2.52) = −0.39 eV when Br-poor.

##### Charge +1

VASP printed this energy after each step of the relaxation, in eV, and then these last iterations.

```
   1 F= -.81254911E+03 E0= -.81254911E+03  d E =-.155281E-14  mag=     2.9987
   1 F= -.81147344E+03 E0= -.81147344E+03  d E =-.811473E+03  mag=     0.8345
   2 F= -.81175758E+03 E0= -.81175758E+03  d E =-.811758E+03  mag=     0.9991
   3 F= -.81180621E+03 E0= -.81180621E+03  d E =-.811806E+03  mag=     0.9982
   4 F= -.81181270E+03 E0= -.81181270E+03  d E =-.811813E+03  mag=     0.9990
   5 F= -.81182515E+03 E0= -.81182515E+03  d E =-.811825E+03  mag=     0.9983
   6 F= -.81182320E+03 E0= -.81182320E+03  d E =-.811823E+03  mag=     0.9986
   7 F= -.81182654E+03 E0= -.81182654E+03  d E =-.811827E+03  mag=     0.9997
   8 F= -.81182719E+03 E0= -.81182719E+03  d E =-.811827E+03  mag=     0.9996
   9 F= -.81182995E+03 E0= -.81182995E+03  d E =-.811830E+03  mag=     0.9995
  10 F= -.81183258E+03 E0= -.81183258E+03  d E =-.811833E+03  mag=     0.9995
   1 F= -.81187567E+03 E0= -.81187567E+03  d E =-.286085E-24  mag=     1.0000
   1 F= -.81191593E+03 E0= -.81191593E+03  d E =-.200149E-14  mag=     1.0000
   1 F= -.81322314E+03 E0= -.81322314E+03  d E =-.545091E-29  mag=     2.9997
   1 F= -.81326146E+03 E0= -.81326146E+03  d E =-.813261E+03  mag=     3.0000
   2 F= -.81327383E+03 E0= -.81327383E+03  d E =-.813274E+03  mag=     3.0000
   3 F= -.81328066E+03 E0= -.81328066E+03  d E =-.813281E+03  mag=     3.0000
   4 F= -.81328355E+03 E0= -.81328355E+03  d E =-.813284E+03  mag=     3.0000
   5 F= -.81327283E+03 E0= -.81327283E+03  d E =-.813273E+03  mag=     3.0000
   6 F= -.81328383E+03 E0= -.81328383E+03  d E =-.813284E+03  mag=     3.0000
   7 F= -.81328245E+03 E0= -.81328245E+03  d E =-.813282E+03  mag=     3.0000
   8 F= -.81328244E+03 E0= -.81328244E+03  d E =-.813282E+03  mag=     3.0000
   9 F= -.81327950E+03 E0= -.81327950E+03  d E =-.813280E+03  mag=     3.0000
  10 F= -.81328537E+03 E0= -.81328537E+03  d E =-.813285E+03  mag=     3.0000
  11 F= -.81328353E+03 E0= -.81328353E+03  d E =-.813284E+03  mag=     3.0000
  12 F= -.81328640E+03 E0= -.81328640E+03  d E =-.813286E+03  mag=     3.0000
   1 F= -.81328689E+03 E0= -.81328689E+03  d E =-.326675E-17  mag=     3.0000

       N       E                     dE             d eps       ncg     rms          rms(c)
...
DAV:   4    -0.813290352854E+03    0.29035E-01   -0.12892E-01   960   0.699E-01    0.563E-01
DAV:   5    -0.813289942726E+03    0.41013E-03   -0.43059E-02  1185   0.426E-01    0.486E-01
DAV:   6    -0.813288822079E+03    0.11206E-02   -0.24792E-03  1260   0.159E-01    0.296E-01
DAV:   7    -0.813287498582E+03    0.13235E-02   -0.12266E-03  1065   0.129E-01    0.125E-01
DAV:   8    -0.813286955458E+03    0.54312E-03   -0.22890E-03  1050   0.113E-01    0.773E-02
DAV:   9    -0.813286888143E+03    0.67315E-04   -0.61170E-04   900   0.625E-02
   1 F= -.81328689E+03 E0= -.81328689E+03  d E =-.326675E-17  mag=     3.0000

  free  energy   TOTEN  =      -813.28688814 eV
  energy  without entropy=     -813.28688814  energy(sigma->0) =     -813.28688814
```

It has 2 electrons more than the nominal charges would give. It started from PET-OMat's structure, with the bonds round one or two ions bent to hold the extra charge, slightly shaken. In 27 steps F fell by 0.74 eV, E0 ended at −813.2869 eV, and the largest force ended at 0.022 eV/Å. The cell's moment is 3.00 μB, against 0.00 without the defect. The last 14 of those steps, a run of their own, and the second sampling of k took 13 min of wall time on 60 CPU cores.

Its atoms are Li 1 to 12, Fe 13 to 19, Br 20 to 61 and Sn 62 to 64. These are the relaxed atoms nearest to the defect, and any others that moved far, with the moments that VASP found in their spheres.

| Atom | From the defect (Å) | Offset x, y, z (Å) | Moved (Å) | Moment (μB) |
|---|---|---|---|---|
| Fe19 (the defect's) | 0.00 | 0.00 0.00 0.00 |  | 3.67 |
| Br52 | 2.60 | −2.18 0.70 −1.24 | 0.23 | 0.07 |
| Br35 | 2.61 | −1.06 −2.33 0.52 | 0.33 | 0.08 |
| Br53 | 2.62 | 1.00 2.40 −0.33 | 0.13 | −0.08 |
| Br51 | 2.65 | 1.03 −0.91 −2.26 | 0.13 | −0.09 |
| Br48 | 2.66 | 2.10 −0.69 1.48 | 0.08 | 0.11 |
| Br61 | 2.70 | −1.11 0.92 2.27 | 0.30 | 0.07 |
| Fe17 | 2.89 | −2.70 −0.51 0.89 | 0.38 | 3.63 |
| Li9 | 3.88 | −1.50 −0.36 −3.56 | 0.18 | 0.00 |
| Li6 | 3.97 | 0.91 −3.30 2.01 | 0.24 | 0.00 |
| Li12 | 4.07 | 0.95 0.24 3.95 | 0.12 | 0.00 |
| Li10 | 4.08 | −0.16 3.53 2.04 | 0.15 | 0.00 |
| Fe18 | 4.40 | 0.89 3.53 −2.47 | 0.11 | −3.98 |
| Fe16 | 4.40 | 2.05 −3.09 −2.37 | 0.10 | −3.98 |
| Br34 | 5.23 | −4.96 −0.61 1.54 | 0.34 | 0.04 |

These pairs are much closer than any of their kind in the perfect crystal: Fe–Fe at 2.89 Å.

VASP's levels round the last filled one were these, in eV.

```
 spin component 1
 k-point     1 :       0.2300    0.2700    0.3330
  band No.  band energies     occupation
    198      -0.3800      1.00000
    199      -0.3446      1.00000
    200      -0.2968      1.00000
    201      -0.2894      1.00000
    202      -0.2725      1.00000
    203      -0.2152      1.00000
    204       1.7241      0.00000
    205       1.7717      0.00000
    206       1.7945      0.00000
    207       1.8026      0.00000
    208       1.8213      0.00000
    209       1.8307      0.00000
 spin component 2
 k-point     1 :       0.2300    0.2700    0.3330
  band No.  band energies     occupation
    195      -0.3734      1.00000
    196      -0.3492      1.00000
    197      -0.3038      1.00000
    198      -0.2775      1.00000
    199      -0.0068      1.00000
    200       0.5498      1.00000
    201       1.8120      0.00000
    202       1.8216      0.00000
    203       1.8552      0.00000
    204       1.9588      0.00000
    205       1.9800      0.00000
    206       2.0555      0.00000
```

The mean potential at the atoms differs from the perfect cell's so that −0.136 eV is added to each, and the perfect cell's highest filled level, −0.340 eV, is taken away. The shares are from VASP's projections on the atoms.

| Spin | Band | Level (eV) | Filling | Atoms spanned | Largest shares |
|---|---|---|---|---|---|
| up | 203 | −0.01 | 1.00 | 19 | Br35 11%, Br34 10%, Br52 9% |
| up | 204 | 1.93 | 0.00 | 2.7 | Fe18 48%, Fe16 37%, Br59 3% |
| up | 205 | 1.98 | 0.00 | 2 | Fe18 68%, Fe16 16%, Br59 4% |
| up | 206 | 2.00 | 0.00 | 2.2 | Fe18 64%, Fe16 21%, Br23 4% |
| up | 207 | 2.01 | 0.00 | 2.8 | Fe16 45%, Fe18 39%, Br23 3% |
| up | 208 | 2.02 | 0.00 | 2.8 | Fe16 51%, Fe18 31%, Fe14 3% |
| up | 209 | 2.03 | 0.00 | 2.5 | Fe16 58%, Fe18 26%, Br39 4% |
| down | 199 | 0.20 | 1.00 | 1.4 | Fe19 85%, Br51 3% |
| down | 200 | 0.75 | 1.00 | 1.3 | Fe17 87%, Br52 4%, Br61 3% |
| down | 201 | 2.02 | 0.00 | 1.4 | Fe13 83%, Br49 4%, Br33 4% |
| down | 202 | 2.03 | 0.00 | 1.5 | Fe13 82%, Br24 6%, Br48 3% |
| down | 203 | 2.06 | 0.00 | 1.5 | Fe13 83%, Br48 5%, Br49 3% |

VASP's potentials at the atoms were these, in eV.

```
       1 -30.5157       2 -30.3162       3 -30.3422       4 -30.3366       5 -30.4789
       6 -30.5214       7 -30.3132       8 -30.2009       9 -30.4568      10 -30.4937
      11 -30.3519      12 -30.3345      13 -55.9865      14 -55.8242      15 -55.7974
      16 -56.0424      17 -53.5823      18 -56.0578      19 -54.1786      20 -68.8212
      21 -68.6842      22 -69.0120      23 -68.9086      24 -68.8954      25 -68.6715
      26 -68.8923      27 -68.8597      28 -68.9078      29 -68.8886      30 -68.8827
      31 -68.8640      32 -68.8862      33 -68.9682      34 -68.6374      35 -68.9667
      36 -68.8670      37 -68.7193      38 -68.6607      39 -68.8724      40 -68.9144
      41 -68.8957      42 -68.8688      43 -68.8381      44 -68.8979      45 -68.9828
      46 -68.8903      47 -68.8462      48 -69.4174      49 -68.8673      50 -68.9876
      51 -69.4016      52 -68.8382      53 -69.3929      54 -68.9339      55 -68.8816
      56 -68.8638      57 -68.9239      58 -68.9235      59 -69.0464      60 -68.9280
      61 -68.9332      62-112.1654      63-112.1311      64-112.1313
```

Fe17, 2.9 Å away, lies 2.5 V from the far atoms' median, and its moment has gone from 3.98 to 3.63 μB, so it holds a carrier. So the alignment leaves out Br34.

The point-charge model gives +0.240 eV for the images. Beyond 5.11 Å the 41 remaining far atoms' potentials differ from the model's by −0.081 V, with a scatter of 0.062 V. So E_corr = 0.240 − (+1)(−0.081) = +0.322 eV.

E_defect − E_perfect = −813.2869 − (−798.0098) = −15.277 eV.

With the second sampling of k the same atoms gave this.

```
   1 F= -.81328004E+03 E0= -.81328004E+03  d E =-.466057E-14  mag=     3.0000
```

There the difference is −813.2800 − (−798.0107) = −15.269 eV. The error bar is √(0.008² + 0.062² + 0.001²), which is rounded to 0.06 eV.

Against the pure elements, with E_F = 0, E_f = −15.277 + (0.322) − (−12.580) + (+1)(−0.259) = −2.63 ± 0.06 eV. It becomes −2.63 − (−3.37) = 0.74 eV when Br-rich and −2.63 − (−2.52) = −0.11 eV when Br-poor.

##### Charge 0

VASP printed this energy after each step of the relaxation, in eV, and then these last iterations.

```
   1 F= -.81121275E+03 E0= -.81121275E+03  d E =-.457185E-14  mag=     4.0000
   1 F= -.81196574E+03 E0= -.81196574E+03  d E =-.811966E+03  mag=     4.0000
   2 F= -.81202960E+03 E0= -.81202960E+03  d E =-.812030E+03  mag=     4.0000
   3 F= -.81206428E+03 E0= -.81206428E+03  d E =-.812064E+03  mag=     4.0000
   4 F= -.81208027E+03 E0= -.81208027E+03  d E =-.812080E+03  mag=     4.0000
   5 F= -.81208893E+03 E0= -.81208893E+03  d E =-.812089E+03  mag=     4.0000
   6 F= -.81209328E+03 E0= -.81209328E+03  d E =-.812093E+03  mag=     4.0000
   7 F= -.81209502E+03 E0= -.81209502E+03  d E =-.812095E+03  mag=     4.0000
   1 F= -.81209675E+03 E0= -.81209675E+03  d E =-.611913E-32  mag=     4.0000

       N       E                     dE             d eps       ncg     rms          rms(c)
DAV:   1    -0.812096744898E+03   -0.81210E+03   -0.20031E-04   528   0.307E-02    0.294E-02
DAV:   2    -0.812096746039E+03   -0.11413E-05   -0.22443E-05   472   0.236E-02    0.173E-02
DAV:   3    -0.812096748594E+03   -0.25544E-05   -0.11331E-05   456   0.103E-02    0.154E-02
DAV:   4    -0.812096750404E+03   -0.18104E-05   -0.67716E-06   456   0.945E-03
   1 F= -.81209675E+03 E0= -.81209675E+03  d E =-.611913E-32  mag=     4.0000

  free  energy   TOTEN  =      -812.09675040 eV
  energy  without entropy=     -812.09675040  energy(sigma->0) =     -812.09675040
```

It has 3 electrons more than the nominal charges would give. It started from PET-OMat's structure, with the bonds round one or two ions bent to hold the extra charge, slightly shaken. In 9 steps F fell by 0.88 eV, E0 ended at −812.0968 eV, and the largest force ended at 0.018 eV/Å. The cell's moment is 4.00 μB, against 0.00 without the defect. The relaxation and the second sampling of k took 139 min of wall time on 16 CPU cores.

Its atoms are Li 1 to 12, Fe 13 to 19, Br 20 to 61 and Sn 62 to 64. These are the relaxed atoms nearest to the defect, and any others that moved far, with the moments that VASP found in their spheres.

| Atom | From the defect (Å) | Offset x, y, z (Å) | Moved (Å) | Moment (μB) |
|---|---|---|---|---|
| Fe19 (the defect's) | 0.00 | 0.00 0.00 0.00 |  | 3.67 |
| Br53 | 2.52 | 0.95 2.31 −0.28 | 0.12 | 0.02 |
| Br35 | 2.63 | −1.09 −2.34 0.52 | 0.35 | 0.07 |
| Br52 | 2.64 | −2.23 0.65 −1.26 | 0.19 | 0.08 |
| Br51 | 2.67 | 1.02 −0.98 −2.26 | 0.13 | −0.10 |
| Br48 | 2.68 | 2.07 −0.78 1.51 | 0.08 | 0.12 |
| Br61 | 2.75 | −1.18 0.84 2.34 | 0.21 | 0.07 |
| Fe17 | 2.91 | −2.73 −0.50 0.86 | 0.37 | 3.63 |
| Li9 | 3.90 | −1.40 −0.29 −3.63 | 0.22 | 0.00 |
| Li10 | 3.91 | −0.13 3.40 1.93 | 0.07 | 0.00 |
| Li6 | 3.98 | 0.90 −3.33 2.00 | 0.20 | 0.00 |
| Li12 | 4.06 | 0.92 0.15 3.95 | 0.13 | 0.00 |
| Fe18 | 4.42 | 0.81 3.53 −2.54 | 0.15 | −3.65 |
| Fe16 | 4.44 | 2.03 −3.16 −2.37 | 0.09 | −3.97 |
| Br34 | 5.26 | −4.99 −0.70 1.53 | 0.35 | 0.04 |

These pairs are much closer than any of their kind in the perfect crystal: Fe–Fe at 2.91 Å.

VASP's levels round the last filled one were these, in eV.

```
 spin component 1
 k-point     1 :       0.2300    0.2700    0.3330
  band No.  band energies     occupation
    199      -0.3089      1.00000
    200      -0.2873      1.00000
    201      -0.2434      1.00000
    202      -0.1888      1.00000
    203      -0.1396      1.00000
    204       1.0161      1.00000
    205       1.7657      0.00000
    206       1.8207      0.00000
    207       1.8343      0.00000
    208       1.8682      0.00000
    209       1.9003      0.00000
    210       2.0074      0.00000
 spin component 2
 k-point     1 :       0.2300    0.2700    0.3330
  band No.  band energies     occupation
    195      -0.2354      1.00000
    196      -0.1334      1.00000
    197      -0.0268      1.00000
    198       0.0586      1.00000
    199       0.0961      1.00000
    200       0.5560      1.00000
    201       1.7956      0.00000
    202       1.8068      0.00000
    203       1.8414      0.00000
    204       1.9355      0.00000
    205       1.9668      0.00000
    206       1.9908      0.00000
```

The mean potential at the atoms differs from the perfect cell's so that −0.190 eV is added to each, and the perfect cell's highest filled level, −0.340 eV, is taken away. The shares are from VASP's projections on the atoms.

| Spin | Band | Level (eV) | Filling | Atoms spanned | Largest shares |
|---|---|---|---|---|---|
| up | 204 | 1.17 | 1.00 | 1.4 | Fe18 84%, Br22 4%, Br59 4% |
| up | 205 | 1.92 | 0.00 | 1.6 | Fe16 80%, Br51 7%, Br39 4% |
| up | 206 | 1.97 | 0.00 | 1.4 | Fe16 84%, Br45 4%, Br51 4% |
| up | 207 | 1.98 | 0.00 | 1.4 | Fe16 84%, Br39 4%, Br51 3% |
| up | 208 | 2.02 | 0.00 | 1.5 | Fe16 80%, Br39 6%, Br50 5% |
| up | 209 | 2.05 | 0.00 | 1.6 | Fe16 78%, Br39 5%, Br45 5% |
| down | 197 | 0.12 | 1.00 | 5.7 | Br23 33%, Br59 19%, Fe18 15% |
| down | 198 | 0.21 | 1.00 | 5 | Br23 36%, Fe19 23%, Fe18 9% |
| down | 199 | 0.25 | 1.00 | 2.4 | Fe19 64%, Br23 9%, Br53 4% |
| down | 200 | 0.71 | 1.00 | 1.4 | Fe17 84%, Br61 4%, Br35 3% |
| down | 201 | 1.95 | 0.00 | 1.4 | Fe13 83%, Br33 5%, Br49 3% |
| down | 202 | 1.96 | 0.00 | 1.5 | Fe13 81%, Br24 7%, Br49 3% |
| down | 203 | 1.99 | 0.00 | 1.5 | Fe13 82%, Br48 5%, Br33 3% |

E_defect − E_perfect = −812.0968 − (−798.0098) = −14.087 eV.

With the second sampling of k the same atoms gave this.

```
   1 F= -.81208949E+03 E0= -.81208949E+03  d E =-.665296E-12  mag=     4.0000
```

There the difference is −812.0895 − (−798.0107) = −14.079 eV. The error bar is √(0.008² + 0.001²), which is rounded to 0.01 eV.

Against the pure elements, with E_F = 0, E_f = −14.087 − (−12.580) = −1.51 ± 0.01 eV. It becomes −1.51 − (−3.37) = 1.86 eV when Br-rich and −1.51 − (−2.52) = 1.01 eV when Br-poor.

##### Charge −1

VASP printed this energy after each step of the relaxation, in eV, and then these last iterations.

```
   1 F= -.80991071E+03 E0= -.80991071E+03  d E =-.169547E-26  mag=     4.9998
   1 F= -.81071409E+03 E0= -.81071409E+03  d E =-.810714E+03  mag=     4.9980
   2 F= -.81077952E+03 E0= -.81077952E+03  d E =-.810780E+03  mag=     5.0003
   3 F= -.81085809E+03 E0= -.81085809E+03  d E =-.810858E+03  mag=     5.0001
   4 F= -.81087977E+03 E0= -.81087977E+03  d E =-.810880E+03  mag=     5.0003
   5 F= -.81088945E+03 E0= -.81088945E+03  d E =-.810889E+03  mag=     4.9997
   6 F= -.81089368E+03 E0= -.81089368E+03  d E =-.810894E+03  mag=     5.0000
   7 F= -.81089428E+03 E0= -.81089428E+03  d E =-.810894E+03  mag=     4.9999
   8 F= -.81089668E+03 E0= -.81089668E+03  d E =-.810897E+03  mag=     5.0005
   9 F= -.81089207E+03 E0= -.81089207E+03  d E =-.810892E+03  mag=     5.0002
  10 F= -.81089767E+03 E0= -.81089767E+03  d E =-.810898E+03  mag=     5.0001
  11 F= -.81089813E+03 E0= -.81089813E+03  d E =-.810898E+03  mag=     4.9999
   1 F= -.81089812E+03 E0= -.81089812E+03  d E =-.331442E-15  mag=     5.0000

       N       E                     dE             d eps       ncg     rms          rms(c)
...
DAV:   3    -0.810905641097E+03    0.28449E-01   -0.41408E-02   936   0.452E-01    0.698E-01
DAV:   4    -0.810897558982E+03    0.80821E-02   -0.53517E-02   896   0.435E-01    0.260E-01
DAV:   5    -0.810898496372E+03   -0.93739E-03   -0.95665E-03  1052   0.227E-01    0.343E-01
DAV:   6    -0.810898409979E+03    0.86393E-04   -0.13428E-03   840   0.917E-02    0.146E-01
DAV:   7    -0.810898193742E+03    0.21624E-03   -0.50859E-04   708   0.737E-02    0.137E-01
DAV:   8    -0.810898119058E+03    0.74684E-04   -0.51405E-04   752   0.643E-02
   1 F= -.81089812E+03 E0= -.81089812E+03  d E =-.331442E-15  mag=     5.0000

  free  energy   TOTEN  =      -810.89811906 eV
  energy  without entropy=     -810.89811906  energy(sigma->0) =     -810.89811906
```

It has 4 electrons more than the nominal charges would give. It started from PET-OMat's structure, with the bonds round one or two ions bent to hold the extra charge, slightly shaken. In 13 steps F fell by 0.99 eV, E0 ended at −810.8981 eV, and the largest force ended at 0.056 eV/Å. The cell's moment is 5.00 μB, against 0.00 without the defect. The relaxation and the second sampling of k took 34 min of wall time on 16 CPU cores.

Its atoms are Li 1 to 12, Fe 13 to 19, Br 20 to 61 and Sn 62 to 64. These are the relaxed atoms nearest to the defect, and any others that moved far, with the moments that VASP found in their spheres.

| Atom | From the defect (Å) | Offset x, y, z (Å) | Moved (Å) | Moment (μB) |
|---|---|---|---|---|
| Fe19 (the defect's) | 0.00 | 0.00 0.00 0.00 |  | 3.68 |
| Br53 | 2.54 | 0.94 2.35 −0.20 | 0.09 | 0.02 |
| Br51 | 2.56 | 0.96 −0.93 −2.18 | 0.16 | 0.01 |
| Br52 | 2.65 | −2.26 0.71 −1.19 | 0.20 | 0.08 |
| Br35 | 2.65 | −1.11 −2.32 0.62 | 0.35 | 0.07 |
| Br48 | 2.71 | 2.07 −0.76 1.58 | 0.06 | 0.12 |
| Br61 | 2.81 | −1.18 0.86 2.40 | 0.25 | 0.06 |
| Fe17 | 2.92 | −2.74 −0.45 0.91 | 0.37 | 3.63 |
| Li9 | 3.71 | −1.28 −0.28 −3.47 | 0.23 | 0.00 |
| Li10 | 3.93 | −0.15 3.39 1.99 | 0.05 | 0.00 |
| Li6 | 4.02 | 0.94 −3.37 1.98 | 0.18 | 0.00 |
| Li12 | 4.11 | 0.91 0.13 4.00 | 0.09 | 0.00 |
| Fe16 | 4.40 | 1.94 −3.26 −2.23 | 0.13 | −3.64 |
| Fe18 | 4.40 | 0.78 3.57 −2.45 | 0.19 | −3.64 |
| Br34 | 5.29 | −4.95 −0.77 1.70 | 0.32 | 0.04 |

These pairs are much closer than any of their kind in the perfect crystal: Fe–Fe at 2.92 Å.

VASP's levels round the last filled one were these, in eV.

```
 spin component 1
 k-point     1 :       0.2300    0.2700    0.3330
  band No.  band energies     occupation
    200      -0.2236      1.00000
    201      -0.1946      1.00000
    202      -0.1336      1.00000
    203      -0.0625      1.00000
    204       0.9914      1.00000
    205       1.0107      1.00000
    206       1.9933      0.00000
    207       2.0027      0.00000
    208       2.0467      0.00000
    209       2.0592      0.00000
    210       2.0853      0.00000
    211       2.1448      0.00000
 spin component 2
 k-point     1 :       0.2300    0.2700    0.3330
  band No.  band energies     occupation
    195      -0.0773      1.00000
    196      -0.0315      1.00000
    197       0.0041      1.00000
    198       0.1191      1.00000
    199       0.2096      1.00000
    200       0.5519      1.00000
    201       1.7495      0.00000
    202       1.7592      0.00000
    203       1.8068      0.00000
    204       1.8776      0.00000
    205       1.9123      0.00000
    206       1.9386      0.00000
```

The mean potential at the atoms differs from the perfect cell's so that −0.246 eV is added to each, and the perfect cell's highest filled level, −0.340 eV, is taken away. The shares are from VASP's projections on the atoms.

| Spin | Band | Level (eV) | Filling | Atoms spanned | Largest shares |
|---|---|---|---|---|---|
| up | 204 | 1.09 | 1.00 | 2.4 | Fe18 60%, Fe16 24%, Br22 4% |
| up | 205 | 1.11 | 1.00 | 2.4 | Fe16 59%, Fe18 23%, Br50 3% |
| up | 206 | 2.09 | 0.00 | 1.6 | Fe14 79%, Br31 6%, Br36 4% |
| down | 198 | 0.21 | 1.00 | 8.6 | Br23 22%, Br39 21%, Br50 9% |
| down | 199 | 0.30 | 1.00 | 2 | Fe19 69%, Br51 6%, Fe17 5% |
| down | 200 | 0.65 | 1.00 | 1.5 | Fe17 81%, Br35 4%, Fe19 4% |
| down | 201 | 1.84 | 0.00 | 1.5 | Fe13 81%, Br33 5%, Br48 3% |
| down | 202 | 1.85 | 0.00 | 1.5 | Fe13 81%, Br24 5%, Br49 3% |
| down | 203 | 1.90 | 0.00 | 1.5 | Fe13 82%, Br48 4%, Br33 3% |
| down | 204 | 1.97 | 0.00 | 2 | Fe13 70%, Fe15 14%, Br24 5% |
| down | 205 | 2.01 | 0.00 | 2.5 | Fe13 60%, Fe15 21%, Br49 5% |
| down | 206 | 2.03 | 0.00 | 2.1 | Fe15 67%, Fe13 15%, Br47 5% |

VASP's potentials at the atoms were these, in eV.

```
       1 -30.2033       2 -30.4985       3 -30.3273       4 -30.5315       5 -30.4004
       6 -30.4363       7 -30.3724       8 -30.4066       9 -30.3822      10 -30.5448
      11 -30.2135      12 -30.5301      13 -56.0190      14 -55.8423      15 -55.9008
      16 -53.2300      17 -53.6221      18 -53.2265      19 -53.9623      20 -68.9775
      21 -68.8407      22 -68.2630      23 -68.0732      24 -68.9266      25 -68.7511
      26 -69.0182      27 -69.0212      28 -69.0036      29 -69.0669      30 -69.0044
      31 -68.8870      32 -69.0723      33 -69.1481      34 -68.7424      35 -68.8361
      36 -68.9059      37 -68.7853      38 -68.7697      39 -68.0659      40 -69.0127
      41 -68.9852      42 -69.0401      43 -69.0214      44 -69.0387      45 -68.3777
      46 -69.0736      47 -69.0135      48 -69.4737      49 -68.9532      50 -68.1654
      51 -68.8050      52 -68.8679      53 -68.8278      54 -68.9963      55 -69.0513
      56 -68.9829      57 -69.0444      58 -68.9831      59 -68.3317      60 -69.0509
      61 -68.9139      62-112.2988      63-112.3306      64-112.3230
```

Fe18, 4.4 Å away, lies 2.5 V from the far atoms' median, and its moment has gone from −3.98 to −3.64 μB, so it holds a carrier. So the alignment leaves out Br22 and Br23. Fe16, 4.4 Å away, lies 2.5 V from the far atoms' median, and its moment has gone from −3.98 to −3.64 μB, so it holds a carrier. So the alignment leaves out Br45 and Br50. Fe17, 2.9 Å away, lies 2.0 V from the far atoms' median, and its moment has gone from 3.98 to 3.63 μB, so it holds a carrier. So the alignment leaves out Br34.

The point-charge model gives +0.240 eV for the images. Beyond 5.11 Å the 37 remaining far atoms' potentials differ from the model's by −0.163 V, with a scatter of 0.095 V. So E_corr = 0.240 − (−1)(−0.163) = +0.077 eV.

E_defect − E_perfect = −810.8981 − (−798.0098) = −12.888 eV.

With the second sampling of k the same atoms gave this.

```
   1 F= -.81080682E+03 E0= -.81080682E+03  d E =-.105459E-19  mag=     5.0000
```

There the difference is −810.8068 − (−798.0107) = −12.796 eV. The error bar is √(0.092² + 0.095² + 0.001²), which is rounded to 0.13 eV.

Against the pure elements, with E_F = 0, E_f = −12.888 + (0.077) − (−12.580) + (−1)(−0.259) = 0.03 ± 0.13 eV. It becomes 0.03 − (−3.37) = 3.40 eV when Br-rich and 0.03 − (−2.52) = 2.55 eV when Br-poor.

##### Its transition levels

Its lowest states cross where E_F = (−2.63 − (−2.91))/1 = 0.27 eV, from +2 to +1, E_F = (−1.51 − (−2.63))/1 = 1.13 eV, from +1 to 0 and E_F = (0.03 − (−1.51))/1 = 1.53 eV, from 0 to −1.

#### The Fe-on-Li antisite, on site Li2

##### Charge +2

VASP printed this energy after each step of the relaxation, in eV, and then these last iterations.

```
   1 F= -.80752095E+03 E0= -.80752095E+03  d E =-.361290E-11  mag=     5.0000
   1 F= -.80822443E+03 E0= -.80822443E+03  d E =-.808224E+03  mag=     5.0000
   2 F= -.80828132E+03 E0= -.80828132E+03  d E =-.808281E+03  mag=     5.0000
   3 F= -.80837650E+03 E0= -.80837650E+03  d E =-.808377E+03  mag=     5.0000
   4 F= -.80839953E+03 E0= -.80839953E+03  d E =-.808400E+03  mag=     5.0000
   5 F= -.80841796E+03 E0= -.80841796E+03  d E =-.808418E+03  mag=     5.0000
   6 F= -.80842521E+03 E0= -.80842521E+03  d E =-.808425E+03  mag=     5.0000
   7 F= -.80842819E+03 E0= -.80842819E+03  d E =-.808428E+03  mag=     5.0000
   8 F= -.80842086E+03 E0= -.80842086E+03  d E =-.808421E+03  mag=     5.0000
   9 F= -.80842961E+03 E0= -.80842961E+03  d E =-.808430E+03  mag=     5.0000
  10 F= -.80842952E+03 E0= -.80842952E+03  d E =-.808430E+03  mag=     5.0000
  11 F= -.80843172E+03 E0= -.80843172E+03  d E =-.808432E+03  mag=     5.0000
  12 F= -.80842946E+03 E0= -.80842946E+03  d E =-.808429E+03  mag=     5.0000
  13 F= -.80843225E+03 E0= -.80843225E+03  d E =-.808432E+03  mag=     5.0000
  14 F= -.80843105E+03 E0= -.80843105E+03  d E =-.808431E+03  mag=     5.0000
   1 F= -.80843287E+03 E0= -.80843287E+03  d E =-.401132E-14  mag=     5.0000

       N       E                     dE             d eps       ncg     rms          rms(c)
...
DAV:   4    -0.808435037419E+03    0.18432E-01   -0.71608E-02   896   0.496E-01    0.549E-01
DAV:   5    -0.808433691234E+03    0.13462E-02   -0.28014E-02  1224   0.354E-01    0.374E-01
DAV:   6    -0.808433544604E+03    0.14663E-03   -0.28439E-03  1144   0.147E-01    0.269E-01
DAV:   7    -0.808433300283E+03    0.24432E-03   -0.72788E-04   800   0.808E-02    0.120E-01
DAV:   8    -0.808432922281E+03    0.37800E-03   -0.11762E-03   792   0.815E-02    0.840E-02
DAV:   9    -0.808432871621E+03    0.50660E-04   -0.43068E-04   656   0.558E-02
   1 F= -.80843287E+03 E0= -.80843287E+03  d E =-.401132E-14  mag=     5.0000

  free  energy   TOTEN  =      -808.4328716213 eV
  energy  without entropy=     -808.4328716213  energy(sigma->0) =     -808.43287162
```

At this charge every ion could keep its nominal one. It started from the perfect crystal's positions, slightly shaken. In 16 steps F fell by 0.91 eV, E0 ended at −808.4329 eV, and the largest force ended at 0.035 eV/Å. The cell's moment is 5.00 μB, against 0.00 without the defect. The relaxation and the second sampling of k took 34 min of wall time on 16 CPU cores.

Its atoms are Li 1 to 11, Fe 12 to 18, Br 19 to 60 and Sn 61 to 63. These are the relaxed atoms nearest to the defect, and any others that moved far, with the moments that VASP found in their spheres.

| Atom | From the defect (Å) | Offset x, y, z (Å) | Moved (Å) | Moment (μB) |
|---|---|---|---|---|
| Fe16 (the defect's) | 0.00 | 0.00 0.00 0.00 | 0.06 | 4.02 |
| Br39 | 2.54 | −1.02 −2.30 0.39 | 0.19 | 0.10 |
| Br57 | 2.55 | 1.05 2.28 −0.47 | 0.16 | 0.10 |
| Br40 | 2.57 | −2.07 0.79 −1.31 | 0.19 | 0.11 |
| Br49 | 2.57 | −0.97 0.83 2.24 | 0.13 | 0.02 |
| Br55 | 2.58 | 1.09 −0.95 −2.14 | 0.17 | 0.10 |
| Br58 | 2.61 | 2.17 −0.71 1.26 | 0.14 | 0.00 |
| Sn61 | 3.96 | −1.08 3.30 −1.91 | 0.10 | 0.00 |
| Sn63 | 3.97 | 0.02 −3.48 −1.90 | 0.09 | 0.00 |
| Li8 | 3.99 | −1.07 −0.19 −3.84 | 0.18 | 0.00 |
| Li1 | 4.06 | 0.06 3.51 2.05 | 0.25 | 0.00 |
| Li9 | 4.19 | 1.11 −3.45 2.09 | 0.22 | 0.00 |
| Fe15 | 4.49 | −3.35 0.55 2.93 | 0.03 | −3.97 |
| Fe18 | 4.50 | 3.31 0.63 2.98 | 0.06 | −3.97 |

VASP's levels round the last filled one were these, in eV.

```
 spin component 1
 k-point     1 :       0.2300    0.2700    0.3330
  band No.  band energies     occupation
    198      -0.3760      1.00000
    199      -0.3296      1.00000
    200      -0.3019      1.00000
    201      -0.2572      1.00000
    202      -0.2069      1.00000
    203      -0.1760      1.00000
    204       1.7050      0.00000
    205       1.7314      0.00000
    206       1.7643      0.00000
    207       1.8133      0.00000
    208       1.8328      0.00000
    209       1.8417      0.00000
 spin component 2
 k-point     1 :       0.2300    0.2700    0.3330
  band No.  band energies     occupation
    193      -0.4003      1.00000
    194      -0.3502      1.00000
    195      -0.3197      1.00000
    196      -0.2868      1.00000
    197      -0.2247      1.00000
    198      -0.1841      1.00000
    199       0.9534      0.00000
    200       0.9759      0.00000
    201       1.0284      0.00000
    202       1.0913      0.00000
    203       1.1712      0.00000
    204       1.9246      0.00000
```

The mean potential at the atoms differs from the perfect cell's so that −0.018 eV is added to each, and the perfect cell's highest filled level, −0.340 eV, is taken away. The shares are from VASP's projections on the atoms.

| Spin | Band | Level (eV) | Filling | Atoms spanned | Largest shares |
|---|---|---|---|---|---|
| up | 202 | 0.12 | 1.00 | 17 | Br37 13%, Br51 11%, Br24 8% |
| up | 203 | 0.15 | 1.00 | 15.7 | Br20 13%, Br24 11%, Br23 10% |
| up | 204 | 2.03 | 0.00 | 1.7 | Fe15 76%, Fe18 8%, Br44 6% |
| up | 205 | 2.05 | 0.00 | 3 | Fe15 56%, Fe18 12%, Sn61 7% |
| down | 198 | 0.14 | 1.00 | 12.5 | Br37 17%, Br24 14%, Br23 11% |
| down | 199 | 1.28 | 0.00 | 1.3 | Fe16 86%, Sn61 3% |
| down | 200 | 1.30 | 0.00 | 1.3 | Fe16 86%, Sn63 3% |
| down | 201 | 1.35 | 0.00 | 1.2 | Fe16 92% |
| down | 202 | 1.41 | 0.00 | 1.9 | Fe16 72%, Br40 7%, Br58 6% |
| down | 203 | 1.49 | 0.00 | 2 | Fe16 70%, Br39 9%, Br57 9% |

VASP's potentials at the atoms were these, in eV.

```
       1 -30.6188       2 -30.4407       3 -30.3904       4 -30.3881       5 -30.4008
       6 -30.5281       7 -30.3847       8 -30.5268       9 -30.5910      10 -30.4077
      11 -30.3813      12 -55.7842      13 -55.8046      14 -55.7581      15 -56.0475
      16 -56.9766      17 -55.8228      18 -55.9907      19 -68.7457      20 -68.6309
      21 -68.9483      22 -68.8689      23 -68.6542      24 -68.6175      25 -68.8637
      26 -69.1657      27 -69.1794      28 -68.8595      29 -68.8728      30 -68.8987
      31 -68.8458      32 -68.7950      33 -68.8490      34 -68.6969      35 -68.8547
      36 -68.6764      37 -68.5703      38 -68.8584      39 -69.7574      40 -69.7397
      41 -68.8411      42 -69.1976      43 -69.2221      44 -69.0296      45 -69.1689
      46 -68.8523      47 -68.7808      48 -68.6511      49 -69.7081      50 -68.9293
      51 -68.6769      52 -68.7843      53 -69.2500      54 -68.8401      55 -69.7169
      56 -69.1912      57 -69.7605      58 -69.6752      59 -69.2351      60 -68.8299
      61-112.5228      62-112.0881      63-112.4980
```

The point-charge model gives +0.962 eV for the images. Beyond 5.11 Å the 41 far atoms' potentials differ from the model's by +0.020 V, with a scatter of 0.082 V. So E_corr = 0.962 − (+2)(0.020) = +0.922 eV.

E_defect − E_perfect = −808.4329 − (−798.0098) = −10.423 eV.

With the second sampling of k the same atoms gave this.

```
   1 F= -.80843308E+03 E0= -.80843308E+03  d E =-.713613E-18  mag=     4.9999
```

There the difference is −808.4331 − (−798.0107) = −10.422 eV. The error bar is √(0.001² + 0.165² + 0.002²), which is rounded to 0.17 eV.

Against the pure elements, with E_F = 0, E_f = −10.423 + (0.922) + (−2.320) − (−12.580) + (+2)(−0.259) = 0.24 ± 0.17 eV. It becomes 0.24 + (−3.47) − (−3.37) = 0.14 eV when Br-rich and 0.24 + (−3.18) − (−2.52) = −0.42 eV when Br-poor.

##### Charge +1

VASP printed this energy after each step of the relaxation, in eV, and then these last iterations.

```
   1 F= -.80740469E+03 E0= -.80740469E+03  d E =-.616126E-21  mag=     4.0001
   1 F= -.80808678E+03 E0= -.80808678E+03  d E =-.808087E+03  mag=     4.0002
   2 F= -.80811944E+03 E0= -.80811944E+03  d E =-.808119E+03  mag=     4.0001
   3 F= -.80818056E+03 E0= -.80818056E+03  d E =-.808181E+03  mag=     4.0002
   4 F= -.80818691E+03 E0= -.80818691E+03  d E =-.808187E+03  mag=     3.9998
   5 F= -.80818938E+03 E0= -.80818938E+03  d E =-.808189E+03  mag=     4.0002
   6 F= -.80815365E+03 E0= -.80815365E+03  d E =-.808154E+03  mag=     3.9998
   7 F= -.80819036E+03 E0= -.80819036E+03  d E =-.808190E+03  mag=     4.0001
   8 F= -.80819294E+03 E0= -.80819294E+03  d E =-.808193E+03  mag=     4.0000
   9 F= -.80818260E+03 E0= -.80818260E+03  d E =-.808183E+03  mag=     4.0000
  10 F= -.80819505E+03 E0= -.80819505E+03  d E =-.808195E+03  mag=     4.0001
  11 F= -.80819552E+03 E0= -.80819552E+03  d E =-.808196E+03  mag=     4.0001
  12 F= -.80819530E+03 E0= -.80819530E+03  d E =-.808195E+03  mag=     4.0000
  13 F= -.80819533E+03 E0= -.80819533E+03  d E =-.808195E+03  mag=     4.0000
  14 F= -.80819486E+03 E0= -.80819486E+03  d E =-.808195E+03  mag=     4.0000
   1 F= -.80819612E+03 E0= -.80819612E+03  d E =-.159357E-31  mag=     4.0000

       N       E                     dE             d eps       ncg     rms          rms(c)
DAV:   1    -0.808254608428E+03   -0.80825E+03   -0.22970E+00   864   0.288E+00    0.326E+00
DAV:   2    -0.808237610620E+03    0.16998E-01   -0.15232E-01   896   0.101E+00    0.173E+00
DAV:   3    -0.808204087147E+03    0.33523E-01   -0.47960E-02   944   0.501E-01    0.822E-01
DAV:   4    -0.808195180128E+03    0.89070E-02   -0.58066E-02   904   0.457E-01    0.295E-01
DAV:   5    -0.808196240064E+03   -0.10599E-02   -0.12309E-02  1072   0.256E-01    0.374E-01
DAV:   6    -0.808196122293E+03    0.11777E-03   -0.57358E-04   704   0.748E-02
   1 F= -.80819612E+03 E0= -.80819612E+03  d E =-.159357E-31  mag=     4.0000

  free  energy   TOTEN  =      -808.1961222935 eV
  energy  without entropy=     -808.1961222935  energy(sigma->0) =     -808.19612229
```

It has 1 electron more than the nominal charges would give. It started from the perfect crystal's positions, with the bonds round one or two ions bent to hold the extra charge, slightly shaken. In 16 steps F fell by 0.79 eV, E0 ended at −808.1961 eV, and the largest force ended at 0.049 eV/Å. The cell's moment is 4.00 μB, against 0.00 without the defect. The relaxation and the second sampling of k took 32 min of wall time on 16 CPU cores.

Its atoms are Li 1 to 11, Fe 12 to 18, Br 19 to 60 and Sn 61 to 63. These are the relaxed atoms nearest to the defect, and any others that moved far, with the moments that VASP found in their spheres.

| Atom | From the defect (Å) | Offset x, y, z (Å) | Moved (Å) | Moment (μB) |
|---|---|---|---|---|
| Fe16 (the defect's) | 0.00 | 0.00 0.00 0.00 | 0.03 | 3.67 |
| Br39 | 2.62 | −0.99 −2.39 0.41 | 0.08 | 0.03 |
| Br40 | 2.62 | −2.10 0.83 −1.33 | 0.12 | 0.04 |
| Br55 | 2.64 | 1.13 −0.98 −2.17 | 0.09 | 0.03 |
| Br57 | 2.65 | 1.04 2.40 −0.43 | 0.06 | 0.02 |
| Br49 | 2.65 | −1.01 0.88 2.29 | 0.08 | −0.08 |
| Br58 | 2.67 | 2.21 −0.74 1.31 | 0.08 | −0.08 |
| Li8 | 3.88 | −1.03 −0.18 −3.73 | 0.10 | 0.00 |
| Sn63 | 3.90 | 0.04 −3.43 −1.85 | 0.04 | 0.00 |
| Sn61 | 3.91 | −1.06 3.28 −1.85 | 0.05 | 0.00 |
| Li1 | 3.98 | 0.03 3.44 2.00 | 0.12 | 0.00 |
| Li9 | 4.10 | 1.12 −3.39 2.02 | 0.12 | 0.00 |
| Fe15 | 4.50 | −3.32 0.59 2.97 | 0.03 | −3.98 |
| Fe18 | 4.50 | 3.31 0.62 2.98 | 0.03 | −3.98 |

VASP's levels round the last filled one were these, in eV.

```
 spin component 1
 k-point     1 :       0.2300    0.2700    0.3330
  band No.  band energies     occupation
    198      -0.4353      1.00000
    199      -0.3711      1.00000
    200      -0.3338      1.00000
    201      -0.3169      1.00000
    202      -0.2547      1.00000
    203      -0.2357      1.00000
    204       1.7988      0.00000
    205       1.8272      0.00000
    206       1.8630      0.00000
    207       1.8803      0.00000
    208       1.8952      0.00000
    209       1.9150      0.00000
 spin component 2
 k-point     1 :       0.2300    0.2700    0.3330
  band No.  band energies     occupation
    194      -0.3948      1.00000
    195      -0.3635      1.00000
    196      -0.3408      1.00000
    197      -0.2726      1.00000
    198      -0.2468      1.00000
    199      -0.0585      1.00000
    200       1.8842      0.00000
    201       1.9485      0.00000
    202       1.9704      0.00000
    203       2.0088      0.00000
    204       2.0172      0.00000
    205       2.0251      0.00000
```

The mean potential at the atoms differs from the perfect cell's so that −0.028 eV is added to each, and the perfect cell's highest filled level, −0.340 eV, is taken away. The shares are from VASP's projections on the atoms.

| Spin | Band | Level (eV) | Filling | Atoms spanned | Largest shares |
|---|---|---|---|---|---|
| up | 203 | 0.08 | 1.00 | 15.2 | Br24 13%, Br23 12%, Br20 10% |
| up | 204 | 2.11 | 0.00 | 2.4 | Fe15 61%, Fe18 20%, Br44 4% |
| down | 199 | 0.25 | 1.00 | 1.4 | Fe16 83%, Br57 3% |
| down | 200 | 2.20 | 0.00 | 11.3 | Sn61 20%, Fe17 12%, Fe12 9% |

VASP's potentials at the atoms were these, in eV.

```
       1 -30.5975       2 -30.5142       3 -30.4325       4 -30.4357       5 -30.4906
       6 -30.5599       7 -30.4309       8 -30.5434       9 -30.5946      10 -30.4885
      11 -30.4379      12 -55.8419      13 -55.8508      14 -55.8293      15 -55.9727
      16 -54.2259      17 -55.8616      18 -55.9606      19 -68.8492      20 -68.7218
      21 -68.9604      22 -68.8289      23 -68.7103      24 -68.7012      25 -68.9478
      26 -69.0961      27 -69.1144      28 -68.9438      29 -68.9494      30 -68.9233
      31 -68.9361      32 -68.8781      33 -68.8961      34 -68.7525      35 -68.8965
      36 -68.7503      37 -68.6723      38 -68.8212      39 -69.4245      40 -69.4552
      41 -68.9230      42 -69.1069      43 -69.1136      44 -68.9849      45 -69.1121
      46 -68.9011      47 -68.8659      48 -68.7298      49 -69.3307      50 -68.8712
      51 -68.7329      52 -68.8032      53 -69.1411      54 -68.9305      55 -69.4141
      56 -69.1298      57 -69.4031      58 -69.3793      59 -69.1385      60 -68.8976
      61-112.4326      62-112.1903      63-112.3983
```

The point-charge model gives +0.240 eV for the images. Beyond 5.11 Å the 41 far atoms' potentials differ from the model's by −0.014 V, with a scatter of 0.046 V. So E_corr = 0.240 − (+1)(−0.014) = +0.254 eV.

E_defect − E_perfect = −808.1961 − (−798.0098) = −10.186 eV.

With the second sampling of k the same atoms gave this.

```
   1 F= -.80819925E+03 E0= -.80819925E+03  d E =-.249639E-25  mag=     4.0000
```

There the difference is −808.1993 − (−798.0107) = −10.189 eV. The error bar is √(0.002² + 0.046² + 0.004²), which is rounded to 0.05 eV.

Against the pure elements, with E_F = 0, E_f = −10.186 + (0.254) + (−2.320) − (−12.580) + (+1)(−0.259) = 0.07 ± 0.05 eV. It becomes 0.07 + (−3.47) − (−3.37) = −0.03 eV when Br-rich and 0.07 + (−3.18) − (−2.52) = −0.60 eV when Br-poor.

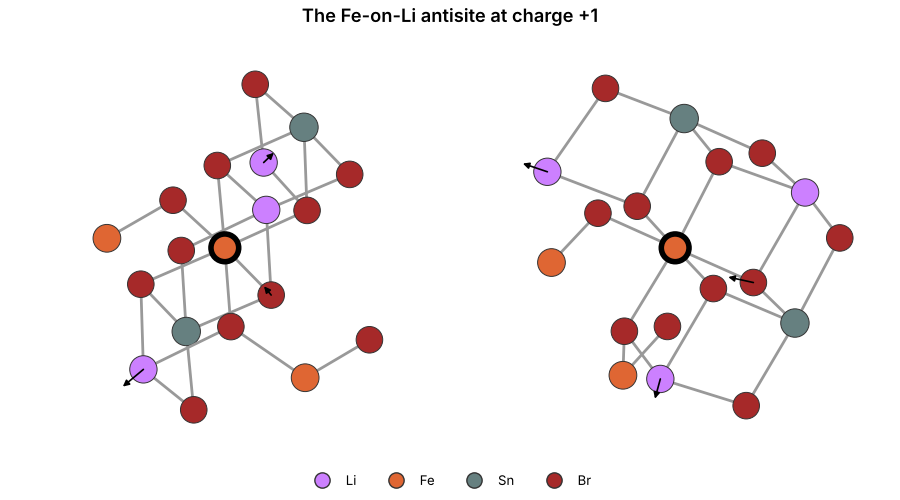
The relaxed atoms within 4.7 Å of the Fe-on-Li antisite at charge +1, in two views. The defect's own atom has a thick black ring. An arrow starts at an atom's new place and shows the move that brought it there, 6 times enlarged, where that is over 0.1 Å.

##### Charge 0

VASP printed this energy after each step of the relaxation, in eV, and then these last iterations.

```
   1 F= -.80657910E+03 E0= -.80657910E+03  d E =-.726421E-20  mag=     4.9930
   1 F= -.80679846E+03 E0= -.80679846E+03  d E =-.410569E-23  mag=     5.0000
   1 F= -.80684611E+03 E0= -.80684611E+03  d E =-.385120E-13  mag=     5.0000
   1 F= -.80687302E+03 E0= -.80687302E+03  d E =-.773657E-24  mag=     5.0000
   1 F= -.80688484E+03 E0= -.80688484E+03  d E =-.432414E-30  mag=     5.0000
   1 F= -.80688856E+03 E0= -.80688856E+03  d E =-.688200E-20  mag=     5.0000
   1 F= -.80689240E+03 E0= -.80689240E+03  d E =-.582641E-20  mag=     5.0000
   1 F= -.80660794E+03 E0= -.80660794E+03  d E =-.314865E-28  mag=     5.0000
   1 F= -.80683672E+03 E0= -.80683672E+03  d E =-.806837E+03  mag=     5.0000
   2 F= -.80688714E+03 E0= -.80688714E+03  d E =-.806887E+03  mag=     5.0000
   3 F= -.80691760E+03 E0= -.80691760E+03  d E =-.806918E+03  mag=     5.0000
   4 F= -.80693004E+03 E0= -.80693004E+03  d E =-.806930E+03  mag=     5.0000
   5 F= -.80693613E+03 E0= -.80693613E+03  d E =-.806936E+03  mag=     5.0000
   6 F= -.80693958E+03 E0= -.80693958E+03  d E =-.806940E+03  mag=     5.0000
   7 F= -.80694051E+03 E0= -.80694051E+03  d E =-.806941E+03  mag=     5.0000
   8 F= -.80694176E+03 E0= -.80694176E+03  d E =-.806942E+03  mag=     5.0000
   9 F= -.80693818E+03 E0= -.80693818E+03  d E =-.806938E+03  mag=     5.0000
  10 F= -.80694309E+03 E0= -.80694309E+03  d E =-.806943E+03  mag=     5.0000
  11 F= -.80694279E+03 E0= -.80694279E+03  d E =-.806943E+03  mag=     5.0000
   1 F= -.80694366E+03 E0= -.80694366E+03  d E =-.455744E-30  mag=     5.0000

       N       E                     dE             d eps       ncg     rms          rms(c)
DAV:   1    -0.806943662281E+03   -0.80694E+03   -0.11039E-04   585   0.466E-02    0.564E-02
DAV:   2    -0.806943654316E+03    0.79648E-05   -0.22085E-05   540   0.310E-02    0.339E-02
DAV:   3    -0.806943654394E+03   -0.78518E-07   -0.54903E-06   540   0.188E-02    0.215E-02
DAV:   4    -0.806943659285E+03   -0.48908E-05   -0.50581E-06   540   0.177E-02
   1 F= -.80694366E+03 E0= -.80694366E+03  d E =-.455744E-30  mag=     5.0000

  free  energy   TOTEN  =      -806.94365929 eV
  energy  without entropy=     -806.94365929  energy(sigma->0) =     -806.94365929
```

It has 2 electrons more than the nominal charges would give. It started from PET-OMat's structure, with the bonds round one or two ions bent to hold the extra charge, slightly shaken. In 20 steps F fell by 0.36 eV, E0 ended at −806.9437 eV, and the largest force ended at 0.010 eV/Å. The cell's moment is 5.00 μB, against 0.00 without the defect. The last 13 of those steps, a run of their own, and the second sampling of k took 24 min of wall time on 60 CPU cores.

Its atoms are Li 1 to 11, Fe 12 to 18, Br 19 to 60 and Sn 61 to 63. These are the relaxed atoms nearest to the defect, and any others that moved far, with the moments that VASP found in their spheres.

| Atom | From the defect (Å) | Offset x, y, z (Å) | Moved (Å) | Moment (μB) |
|---|---|---|---|---|
| Fe16 (the defect's) | 0.00 | 0.00 0.00 0.00 | 0.12 | 3.66 |
| Br49 | 2.51 | −0.97 0.78 2.18 | 0.10 | 0.03 |
| Br57 | 2.63 | 1.09 2.32 −0.56 | 0.06 | 0.03 |
| Br40 | 2.65 | −2.08 0.78 −1.43 | 0.07 | 0.03 |
| Br55 | 2.68 | 1.13 −1.03 −2.20 | 0.16 | 0.03 |
| Br39 | 2.69 | −0.95 −2.49 0.36 | 0.06 | 0.02 |
| Br58 | 2.71 | 2.29 −0.78 1.23 | 0.08 | −0.10 |
| Li1 | 3.77 | 0.01 3.22 1.95 | 0.10 | 0.00 |
| Sn61 | 3.88 | −1.03 3.20 −1.94 | 0.05 | −0.01 |
| Li8 | 3.92 | −1.00 −0.24 −3.79 | 0.09 | 0.00 |
| Sn63 | 3.98 | 0.08 −3.51 −1.87 | 0.06 | 0.00 |
| Li9 | 4.18 | 1.25 −3.45 2.01 | 0.19 | 0.00 |
| Fe18 | 4.48 | 3.37 0.57 2.89 | 0.05 | −3.98 |
| Br53 | 4.58 | −2.05 4.08 0.30 | 0.03 | −0.01 |
| Fe15 | 4.60 | −3.43 0.53 3.01 | 0.18 | −3.64 |

VASP's levels round the last filled one were these, in eV.

```
 spin component 1
 k-point     1 :       0.2300    0.2700    0.3330
  band No.  band energies     occupation
    199      -0.3377      1.00000
    200      -0.2968      1.00000
    201      -0.2597      1.00000
    202      -0.1743      1.00000
    203      -0.0351      1.00000
    204       1.1031      1.00000
    205       1.8659      0.00000
    206       1.8841      0.00000
    207       1.9101      0.00000
    208       1.9248      0.00000
    209       1.9511      0.00000
    210       1.9683      0.00000
 spin component 2
 k-point     1 :       0.2300    0.2700    0.3330
  band No.  band energies     occupation
    194      -0.2119      1.00000
    195      -0.1034      1.00000
    196      -0.0378      1.00000
    197       0.0203      1.00000
    198       0.1027      1.00000
    199       0.1423      1.00000
    200       1.8635      0.00000
    201       1.8998      0.00000
    202       1.9186      0.00000
    203       1.9332      0.00000
    204       1.9513      0.00000
    205       1.9555      0.00000
```

The mean potential at the atoms differs from the perfect cell's so that −0.085 eV is added to each, and the perfect cell's highest filled level, −0.340 eV, is taken away. The shares are from VASP's projections on the atoms.

| Spin | Band | Level (eV) | Filling | Atoms spanned | Largest shares |
|---|---|---|---|---|---|
| up | 203 | 0.22 | 1.00 | 3.4 | Br38 52%, Br37 14%, Br48 7% |
| up | 204 | 1.36 | 1.00 | 1.4 | Fe15 84%, Br44 7%, Br38 3% |
| up | 205 | 2.12 | 0.00 | 2 | Fe18 70%, Fe13 7%, Br58 5% |
| down | 195 | 0.15 | 1.00 | 9.8 | Br44 21%, Br50 16%, Fe15 13% |
| down | 196 | 0.22 | 1.00 | 6.9 | Br38 29%, Br50 19%, Fe15 12% |
| down | 197 | 0.27 | 1.00 | 4.4 | Fe16 42%, Br50 18%, Br38 11% |
| down | 198 | 0.36 | 1.00 | 4.9 | Fe16 37%, Br50 19%, Br38 14% |
| down | 199 | 0.40 | 1.00 | 5.5 | Br38 35%, Fe15 13%, Br44 13% |
| down | 200 | 2.12 | 0.00 | 6.5 | Fe17 23%, Fe14 22%, Fe12 21% |

E_defect − E_perfect = −806.9437 − (−798.0098) = −8.934 eV.

With the second sampling of k the same atoms gave this.

```
   1 F= -.80686980E+03 E0= -.80686980E+03  d E =-.345188E-11  mag=     5.0000
```

There the difference is −806.8698 − (−798.0107) = −8.859 eV. The error bar is √(0.075² + 0.001²), which is rounded to 0.08 eV.

Against the pure elements, with E_F = 0, E_f = −8.934 + (−2.320) − (−12.580) = 1.33 ± 0.08 eV. It becomes 1.33 + (−3.47) − (−3.37) = 1.23 eV when Br-rich and 1.33 + (−3.18) − (−2.52) = 0.66 eV when Br-poor.

##### Charge −1

VASP printed this energy after each step of the relaxation, in eV, and then these last iterations.

```
   1 F= -.80467734E+03 E0= -.80467734E+03  d E =-.102626E-16  mag=     5.9975
   1 F= -.80540773E+03 E0= -.80540773E+03  d E =-.805408E+03  mag=     5.9999
   2 F= -.80549136E+03 E0= -.80549136E+03  d E =-.805491E+03  mag=     5.9998
   3 F= -.80557294E+03 E0= -.80557294E+03  d E =-.805573E+03  mag=     5.9999
   4 F= -.80559344E+03 E0= -.80559344E+03  d E =-.805593E+03  mag=     6.0000
   5 F= -.80560324E+03 E0= -.80560324E+03  d E =-.805603E+03  mag=     5.9999
   6 F= -.80560748E+03 E0= -.80560748E+03  d E =-.805607E+03  mag=     6.0000
   7 F= -.80561035E+03 E0= -.80561035E+03  d E =-.805610E+03  mag=     6.0003
   1 F= -.80561181E+03 E0= -.80561181E+03  d E =-.159009E-31  mag=     6.0000

       N       E                     dE             d eps       ncg     rms          rms(c)
...
DAV:   4    -0.805609312052E+03    0.23594E-01   -0.16648E-01   912   0.805E-01    0.359E-01
DAV:   5    -0.805612657231E+03   -0.33452E-02   -0.36712E-02  1120   0.520E-01    0.542E-01
DAV:   6    -0.805612644499E+03    0.12732E-04   -0.15797E-03   960   0.129E-01    0.365E-01
DAV:   7    -0.805612077548E+03    0.56695E-03   -0.83036E-04   840   0.883E-02    0.195E-01
DAV:   8    -0.805611842936E+03    0.23461E-03   -0.11884E-03   904   0.827E-02    0.742E-02
DAV:   9    -0.805611810911E+03    0.32025E-04   -0.26912E-04   488   0.528E-02
   1 F= -.80561181E+03 E0= -.80561181E+03  d E =-.159009E-31  mag=     6.0000

  free  energy   TOTEN  =      -805.61181091 eV
  energy  without entropy=     -805.61181091  energy(sigma->0) =     -805.61181091
```

It has 3 electrons more than the nominal charges would give. It started from the perfect crystal's positions, with the bonds round one or two ions bent to hold the extra charge, slightly shaken. In 9 steps F fell by 0.93 eV, E0 ended at −805.6118 eV, and the largest force ended at 0.030 eV/Å. The cell's moment is 6.00 μB, against 0.00 without the defect. The relaxation and the second sampling of k took 31 min of wall time on 16 CPU cores.

Its atoms are Li 1 to 11, Fe 12 to 18, Br 19 to 60 and Sn 61 to 63. These are the relaxed atoms nearest to the defect, and any others that moved far, with the moments that VASP found in their spheres.

| Atom | From the defect (Å) | Offset x, y, z (Å) | Moved (Å) | Moment (μB) |
|---|---|---|---|---|
| Fe16 (the defect's) | 0.00 | 0.00 0.00 0.00 | 0.16 | 3.67 |
| Br49 | 2.52 | −1.07 0.82 2.13 | 0.08 | 0.03 |
| Br58 | 2.58 | 2.17 −0.79 1.15 | 0.10 | 0.01 |
| Br57 | 2.65 | 1.03 2.37 −0.58 | 0.06 | 0.03 |
| Br40 | 2.70 | −2.12 0.79 −1.46 | 0.12 | 0.03 |
| Br39 | 2.70 | −1.04 −2.48 0.28 | 0.03 | 0.02 |
| Br55 | 2.73 | 1.06 −1.03 −2.30 | 0.11 | 0.03 |
| Li1 | 3.79 | 0.02 3.25 1.96 | 0.18 | 0.00 |
| Sn61 | 3.92 | −1.08 3.22 −1.96 | 0.03 | −0.01 |
| Li9 | 3.96 | 1.25 −3.24 1.89 | 0.20 | 0.00 |
| Li8 | 3.97 | −1.06 −0.21 −3.82 | 0.06 | 0.00 |
| Sn63 | 3.98 | 0.01 −3.48 −1.94 | 0.06 | 0.00 |
| Fe18 | 4.43 | 3.24 0.66 2.95 | 0.15 | −3.64 |
| Fe15 | 4.62 | −3.52 0.54 2.94 | 0.18 | −3.64 |

VASP's levels round the last filled one were these, in eV.

```
 spin component 1
 k-point     1 :       0.2300    0.2700    0.3330
  band No.  band energies     occupation
    200      -0.2263      1.00000
    201      -0.1395      1.00000
    202      -0.0729      1.00000
    203      -0.0207      1.00000
    204       1.0592      1.00000
    205       1.1726      1.00000
    206       1.8553      0.00000
    207       1.9463      0.00000
    208       1.9622      0.00000
    209       1.9977      0.00000
    210       2.0117      0.00000
    211       2.0297      0.00000
 spin component 2
 k-point     1 :       0.2300    0.2700    0.3330
  band No.  band energies     occupation
    194      -0.0113      1.00000
    195      -0.0012      1.00000
    196       0.0600      1.00000
    197       0.1075      1.00000
    198       0.1679      1.00000
    199       0.2591      1.00000
    200       1.7989      0.00000
    201       1.8308      0.00000
    202       1.8712      0.00000
    203       1.8814      0.00000
    204       1.8916      0.00000
    205       1.8997      0.00000
```

The mean potential at the atoms differs from the perfect cell's so that −0.143 eV is added to each, and the perfect cell's highest filled level, −0.340 eV, is taken away. The shares are from VASP's projections on the atoms.

| Spin | Band | Level (eV) | Filling | Atoms spanned | Largest shares |
|---|---|---|---|---|---|
| up | 202 | 0.12 | 1.00 | 8.4 | Br22 23%, Br38 20%, Br52 10% |
| up | 203 | 0.18 | 1.00 | 5.6 | Br52 38%, Br38 13%, Br51 11% |
| up | 204 | 1.26 | 1.00 | 1.6 | Fe15 79%, Br44 7%, Fe18 4% |
| up | 205 | 1.37 | 1.00 | 1.5 | Fe18 81%, Fe15 4%, Br21 4% |
| up | 206 | 2.05 | 0.00 | 7.4 | Sn63 28%, Fe13 16%, Br43 8% |
| down | 194 | 0.19 | 1.00 | 8.1 | Br50 24%, Br38 21%, Fe15 9% |
| down | 195 | 0.20 | 1.00 | 9.7 | Br38 23%, Br50 15%, Fe15 8% |
| down | 196 | 0.26 | 1.00 | 7.7 | Br52 31%, Br50 9%, Br22 8% |
| down | 197 | 0.31 | 1.00 | 10.2 | Br52 21%, Br22 11%, Br21 11% |
| down | 198 | 0.37 | 1.00 | 6.7 | Br22 27%, Fe16 23%, Br52 11% |
| down | 199 | 0.46 | 1.00 | 4.2 | Fe16 47%, Br52 8%, Br58 7% |
| down | 200 | 2.00 | 0.00 | 8.4 | Fe14 21%, Fe17 20%, Sn63 14% |
| down | 201 | 2.03 | 0.00 | 5 | Fe17 38%, Fe14 16%, Fe12 15% |
| down | 202 | 2.07 | 0.00 | 5.7 | Fe12 28%, Fe17 22%, Fe14 21% |

VASP's potentials at the atoms were these, in eV.

```
       1 -30.3875       2 -30.7078       3 -30.3483       4 -30.6469       5 -30.3588
       6 -30.4750       7 -30.4468       8 -30.7193       9 -30.3966      10 -30.3958
      11 -30.6252      12 -55.9292      13 -55.8798      14 -55.9462      15 -53.1463
      16 -53.9831      17 -55.9443      18 -53.0423      19 -69.0169      20 -68.8988
      21 -68.1359      22 -67.9902      23 -68.8085      24 -68.8073      25 -69.0649
      26 -69.2326      27 -69.1830      28 -69.1122      29 -69.0527      30 -68.9457
      31 -69.1154      32 -69.0823      33 -69.0515      34 -68.9030      35 -68.9485
      36 -68.8134      37 -68.8064      38 -68.0759      39 -69.4296      40 -69.4474
      41 -69.0819      42 -69.2827      43 -69.2273      44 -68.2536      45 -69.2861
      46 -69.0823      47 -68.9940      48 -68.8609      49 -68.8045      50 -68.1000
      51 -68.8099      52 -67.9857      53 -69.1763      54 -69.0810      55 -69.4880
      56 -69.2303      57 -69.4630      58 -68.6570      59 -69.2330      60 -69.0369
      61-112.5072      62-112.3728      63-112.5749
```

Fe18, 4.4 Å away, lies 2.8 V from the far atoms' median, and its moment has gone from −3.98 to −3.64 μB, so it holds a carrier. So the alignment leaves out Br21 and Br52. Fe15, 4.6 Å away, lies 2.7 V from the far atoms' median, and its moment has gone from −3.98 to −3.64 μB, so it holds a carrier. So the alignment leaves out Br38 and Br50.

The point-charge model gives +0.240 eV for the images. Beyond 5.11 Å the 37 remaining far atoms' potentials differ from the model's by −0.082 V, with a scatter of 0.102 V. So E_corr = 0.240 − (−1)(−0.082) = +0.158 eV.

E_defect − E_perfect = −805.6118 − (−798.0098) = −7.602 eV.

With the second sampling of k the same atoms gave this.

```
   1 F= -.80560299E+03 E0= -.80560299E+03  d E =-.168731E-12  mag=     6.0000
```

There the difference is −805.6030 − (−798.0107) = −7.592 eV. The error bar is √(0.010² + 0.102² + 0.002²), which is rounded to 0.10 eV.

Against the pure elements, with E_F = 0, E_f = −7.602 + (0.158) + (−2.320) − (−12.580) + (−1)(−0.259) = 3.07 ± 0.10 eV. It becomes 3.07 + (−3.47) − (−3.37) = 2.98 eV when Br-rich and 3.07 + (−3.18) − (−2.52) = 2.41 eV when Br-poor.

##### Its transition levels

Its lowest states cross where E_F = (1.33 − (0.07))/1 = 1.26 eV, from +1 to 0 and E_F = (3.07 − (1.33))/1 = 1.75 eV, from 0 to −1.

#### The Fe-on-Sn antisite, on site Sn1

##### Charge +1

VASP printed this energy after each step of the relaxation, in eV, and then these last iterations.

```
   1 F= -.78366845E+03 E0= -.78366493E+03  d E =-.703347E-02  mag=     3.0099
   1 F= -.78432599E+03 E0= -.78432455E+03  d E =-.784326E+03  mag=     2.9867
   2 F= -.78437152E+03 E0= -.78437059E+03  d E =-.784372E+03  mag=     2.9965
   3 F= -.78438494E+03 E0= -.78438406E+03  d E =-.784385E+03  mag=     3.0062
   4 F= -.78439378E+03 E0= -.78439298E+03  d E =-.784394E+03  mag=     3.0112
   5 F= -.78439653E+03 E0= -.78439580E+03  d E =-.784397E+03  mag=     3.0003
   6 F= -.78439662E+03 E0= -.78439600E+03  d E =-.784397E+03  mag=     2.9995
   7 F= -.78439824E+03 E0= -.78439753E+03  d E =-.784398E+03  mag=     3.0033
   8 F= -.78433870E+03 E0= -.78433723E+03  d E =-.784339E+03  mag=     3.0360
   9 F= -.78439784E+03 E0= -.78439700E+03  d E =-.784398E+03  mag=     2.9999
  10 F= -.78439994E+03 E0= -.78439914E+03  d E =-.784400E+03  mag=     3.0008
  11 F= -.78438894E+03 E0= -.78438835E+03  d E =-.784389E+03  mag=     2.9999
  12 F= -.78439968E+03 E0= -.78439900E+03  d E =-.784400E+03  mag=     3.0016
   1 F= -.78439721E+03 E0= -.78439640E+03  d E =-.162651E-02  mag=     3.0050

       N       E                     dE             d eps       ncg     rms          rms(c)
...
DAV:   7    -0.784401561330E+03    0.12477E-02   -0.27541E-02  1240   0.443E-01    0.912E-01
DAV:   8    -0.784399647091E+03    0.19142E-02   -0.91716E-03   984   0.242E-01    0.509E-01
DAV:   9    -0.784397841042E+03    0.18060E-02   -0.66292E-03  1160   0.218E-01    0.272E-01
DAV:  10    -0.784397455848E+03    0.38519E-03   -0.18774E-03   904   0.111E-01    0.163E-01
DAV:  11    -0.784397244041E+03    0.21181E-03   -0.10897E-03   896   0.818E-02    0.145E-01
DAV:  12    -0.784397209114E+03    0.34927E-04   -0.32620E-04   600   0.587E-02
   1 F= -.78439721E+03 E0= -.78439640E+03  d E =-.162651E-02  mag=     3.0050

  free  energy   TOTEN  =      -784.39720911 eV
  energy  without entropy=     -784.39558260  energy(sigma->0) =     -784.39639586
```

It started from the perfect crystal's positions, with the bonds round one or two ions bent to hold the extra charge, slightly shaken. In 14 steps F fell by 0.73 eV, E0 ended at −784.3964 eV, and the largest force ended at 0.122 eV/Å. The cell's moment is 3.00 μB, against 0.00 without the defect. The relaxation and the second sampling of k took 12 min of wall time on 16 CPU cores.

Its atoms are Li 1 to 12, Fe 13 to 19, Br 20 to 61 and Sn 62 to 63. These are the relaxed atoms nearest to the defect, and any others that moved far, with the moments that VASP found in their spheres.

| Atom | From the defect (Å) | Offset x, y, z (Å) | Moved (Å) | Moment (μB) |
|---|---|---|---|---|
| Fe19 (the defect's) | 0.00 | 0.00 0.00 0.00 | 0.03 | 3.83 |
| Br44 | 2.49 | 2.00 −0.74 1.29 | 0.11 | 0.00 |
| Br56 | 2.51 | 1.03 2.25 −0.41 | 0.11 | 0.00 |
| Br40 | 2.51 | −1.03 0.87 2.12 | 0.11 | 0.02 |
| Br43 | 2.51 | −2.00 0.71 −1.34 | 0.14 | −0.01 |
| Br27 | 2.52 | −1.03 −2.28 0.36 | 0.14 | 0.00 |
| Br46 | 2.54 | 1.01 −0.89 −2.16 | 0.10 | −0.04 |
| Li8 | 3.79 | −1.06 3.17 −1.78 | 0.06 | 0.00 |
| Li7 | 3.80 | 1.04 −3.21 1.76 | 0.06 | 0.00 |
| Li11 | 3.81 | −0.11 3.36 1.79 | 0.03 | 0.00 |
| Li9 | 3.84 | 1.03 0.09 3.70 | 0.06 | 0.00 |
| Li4 | 3.86 | 0.09 −3.40 −1.82 | 0.04 | 0.00 |
| Li2 | 3.89 | −1.07 −0.12 −3.74 | 0.05 | 0.00 |
| Br59 | 4.66 | 2.22 2.62 3.15 | 0.02 | −0.15 |

VASP's levels round the last filled one were these, in eV.

```
 spin component 1
 k-point     1 :       0.2300    0.2700    0.3330
  band No.  band energies     occupation
    191      -0.6286      1.00000
    192      -0.6023      1.00000
    193      -0.5708      1.00000
    194      -0.5547      1.00000
    195      -0.4842      0.99465
    196      -0.4785      0.98422
    197      -0.4198      0.02238
    198      -0.4008      0.00041
    199       1.7036      0.00000
    200       1.7509      0.00000
    201       1.7563      0.00000
    202       1.7642      0.00000
 spin component 2
 k-point     1 :       0.2300    0.2700    0.3330
  band No.  band energies     occupation
    188      -0.6550      1.00000
    189      -0.6042      1.00000
    190      -0.5874      1.00000
    191      -0.5608      1.00000
    192      -0.5069      0.99998
    193      -0.4897      0.99835
    194       1.2984      0.00000
    195       1.3051      0.00000
    196       1.3195      0.00000
    197       1.3694      0.00000
    198       1.4045      0.00000
    199       1.6615      0.00000
```

The mean potential at the atoms differs from the perfect cell's so that +0.145 eV is added to each, and the perfect cell's highest filled level, −0.340 eV, is taken away. The shares are from VASP's projections on the atoms.

| Spin | Band | Level (eV) | Filling | Atoms spanned | Largest shares |
|---|---|---|---|---|---|
| up | 196 | 0.01 | 0.98 | 18.7 | Br38 14%, Br39 10%, Br52 8% |
| up | 197 | 0.07 | 0.02 | 15.3 | Br44 12%, Br43 12%, Br56 11% |
| down | 193 | 0.00 | 1.00 | 15.7 | Br38 15%, Br23 12%, Br39 10% |
| down | 194 | 1.78 | 0.00 | 1.2 | Fe19 92% |
| down | 195 | 1.79 | 0.00 | 1.2 | Fe19 91% |
| down | 196 | 1.81 | 0.00 | 1.2 | Fe19 93% |
| down | 197 | 1.85 | 0.00 | 2.2 | Fe19 66%, Br40 9%, Br46 9% |
| down | 198 | 1.89 | 0.00 | 2.1 | Fe19 67%, Br27 10%, Br56 10% |

The orbital that holds the hole, or part of it, spans 15.3 atoms and lies near the valence band's edge, so the hole has gone to the band. From this start the defect doesn't localise that carrier, so this isn't counted as a charge state of its own. The carrier is taken as free, which leaves out any weaker binding.

##### Charge 0

VASP printed this energy after each step of the relaxation, in eV, and then these last iterations.

```
   1 F= -.78353031E+03 E0= -.78353031E+03  d E =-.145574E-07  mag=     4.0009
   1 F= -.78472333E+03 E0= -.78472059E+03  d E =-.784723E+03  mag=     3.9811
   2 F= -.78478227E+03 E0= -.78477856E+03  d E =-.784782E+03  mag=     3.9974
   3 F= -.78479742E+03 E0= -.78479325E+03  d E =-.784797E+03  mag=     4.0078
   4 F= -.78480825E+03 E0= -.78480426E+03  d E =-.784808E+03  mag=     4.0002
   5 F= -.78480909E+03 E0= -.78480506E+03  d E =-.784809E+03  mag=     3.9953
   6 F= -.78481248E+03 E0= -.78480850E+03  d E =-.784812E+03  mag=     3.9990
   7 F= -.78481224E+03 E0= -.78480832E+03  d E =-.784812E+03  mag=     4.0007
   8 F= -.78481092E+03 E0= -.78480709E+03  d E =-.784811E+03  mag=     4.0009
   9 F= -.78481253E+03 E0= -.78480881E+03  d E =-.784813E+03  mag=     3.9988
  10 F= -.78481100E+03 E0= -.78480724E+03  d E =-.784811E+03  mag=     3.9984
  11 F= -.78481403E+03 E0= -.78481026E+03  d E =-.784814E+03  mag=     3.9998
  12 F= -.78481413E+03 E0= -.78481041E+03  d E =-.784814E+03  mag=     4.0000
   1 F= -.78481449E+03 E0= -.78481073E+03  d E =-.752254E-02  mag=     4.0000

       N       E                     dE             d eps       ncg     rms          rms(c)
...
DAV:   3    -0.784825740576E+03    0.35749E-01   -0.71189E-02   896   0.557E-01    0.100E+00
DAV:   4    -0.784821233227E+03    0.45073E-02   -0.23273E-02   928   0.299E-01    0.897E-01
DAV:   5    -0.784815494859E+03    0.57384E-02   -0.13202E-02   904   0.250E-01    0.398E-01
DAV:   6    -0.784814871599E+03    0.62326E-03   -0.80757E-03  1032   0.175E-01    0.391E-01
DAV:   7    -0.784814587003E+03    0.28460E-03   -0.19758E-03   988   0.108E-01    0.218E-01
DAV:   8    -0.784814493037E+03    0.93966E-04   -0.85339E-04   848   0.784E-02
   1 F= -.78481449E+03 E0= -.78481073E+03  d E =-.752254E-02  mag=     4.0000

  free  energy   TOTEN  =      -784.8144930373 eV
  energy  without entropy=     -784.8069704977  energy(sigma->0) =     -784.81073177
```

It has 1 hole more than the nominal charges would give. It started from PET-OMat's structure, with the bonds round one or two ions bent to hold the extra charge, slightly shaken. In 14 steps F fell by 1.28 eV, E0 ended at −784.8107 eV, and the largest force ended at 0.045 eV/Å. The cell's moment is 4.00 μB, against 0.00 without the defect. The relaxation and the second sampling of k took 24 min of wall time on 16 CPU cores.

Its atoms are Li 1 to 12, Fe 13 to 19, Br 20 to 61 and Sn 62 to 63. These are the relaxed atoms nearest to the defect, and any others that moved far, with the moments that VASP found in their spheres.

| Atom | From the defect (Å) | Offset x, y, z (Å) | Moved (Å) | Moment (μB) |
|---|---|---|---|---|
| Fe19 (the defect's) | 0.00 | 0.00 0.00 0.00 | 0.01 | 3.91 |
| Br40 | 2.51 | −1.02 0.87 2.12 | 0.12 | 0.01 |
| Br44 | 2.52 | 2.02 −0.75 1.32 | 0.09 | 0.04 |
| Br46 | 2.52 | 1.01 −0.88 −2.14 | 0.11 | −0.02 |
| Br43 | 2.53 | −2.02 0.74 −1.34 | 0.11 | 0.04 |
| Br56 | 2.55 | 1.05 2.28 −0.39 | 0.08 | 0.07 |
| Br27 | 2.56 | −1.06 −2.30 0.37 | 0.09 | 0.06 |
| Li7 | 3.75 | 1.00 −3.16 1.74 | 0.10 | 0.00 |
| Li8 | 3.75 | −1.00 3.16 −1.76 | 0.10 | 0.00 |
| Li11 | 3.78 | −0.08 3.35 1.75 | 0.07 | 0.00 |
| Li4 | 3.80 | 0.06 −3.37 −1.77 | 0.07 | 0.00 |
| Li9 | 3.82 | 1.05 0.08 3.68 | 0.09 | 0.00 |
| Li2 | 3.85 | −1.06 −0.09 −3.70 | 0.09 | 0.00 |
| Br59 | 4.68 | 2.23 2.63 3.17 | 0.01 | −0.14 |

VASP's levels round the last filled one were these, in eV.

```
 spin component 1
 k-point     1 :       0.2300    0.2700    0.3330
  band No.  band energies     occupation
    192      -0.5884      1.00000
    193      -0.5638      1.00000
    194      -0.5475      1.00000
    195      -0.4970      1.00000
    196      -0.4866      1.00000
    197      -0.3897      0.81608
    198      -0.3642      0.18392
    199       1.6959      0.00000
    200       1.7444      0.00000
    201       1.7532      0.00000
    202       1.7578      0.00000
    203       1.7697      0.00000
 spin component 2
 k-point     1 :       0.2300    0.2700    0.3330
  band No.  band energies     occupation
    188      -0.5957      1.00000
    189      -0.5733      1.00000
    190      -0.5439      1.00000
    191      -0.5339      1.00000
    192      -0.4888      1.00000
    193      -0.4789      1.00000
    194       1.4946      0.00000
    195       1.5204      0.00000
    196       1.5456      0.00000
    197       1.5634      0.00000
    198       1.6394      0.00000
    199       1.6851      0.00000
```

The mean potential at the atoms differs from the perfect cell's so that +0.119 eV is added to each, and the perfect cell's highest filled level, −0.340 eV, is taken away. The shares are from VASP's projections on the atoms.

| Spin | Band | Level (eV) | Filling | Atoms spanned | Largest shares |
|---|---|---|---|---|---|
| up | 197 | 0.07 | 0.82 | 10.3 | Br56 17%, Br27 16%, Br44 11% |
| up | 198 | 0.09 | 0.18 | 10.7 | Br46 19%, Br40 15%, Fe19 10% |
| down | 193 | −0.02 | 1.00 | 21.9 | Br52 9%, Br51 8%, Br53 8% |
| down | 194 | 1.95 | 0.00 | 1.2 | Fe19 90% |
| down | 195 | 1.98 | 0.00 | 1.2 | Fe19 91% |
| down | 196 | 2.00 | 0.00 | 2.2 | Fe19 66%, Br40 8%, Br46 8% |
| down | 197 | 2.02 | 0.00 | 1.3 | Fe19 88% |

Some of these orbitals are only partly filled, so a further distortion or another spin state could lower the energy.

E_defect − E_perfect = −784.8107 − (−798.0098) = 13.199 eV.

With the second sampling of k the same atoms gave this.

```
   1 F= -.78480713E+03 E0= -.78480404E+03  d E =-.616612E-02  mag=     4.0003
```

There the difference is −784.8040 − (−798.0107) = 13.207 eV. The error bar is √(0.008² + 0.001²), which is rounded to 0.01 eV.

Against the pure elements, with E_F = 0, E_f = 13.199 − (−12.580) + (−24.336) = 1.44 ± 0.01 eV. It becomes 1.44 − (−3.37) + (−3.91) = 0.90 eV when Br-rich and 1.44 − (−2.52) + (−2.78) = 1.18 eV when Br-poor.

##### Charge −1

VASP printed this energy after each step of the relaxation, in eV, and then these last iterations.

```
   1 F= -.78485810E+03 E0= -.78485810E+03  d E =-.691473E-18  mag=     5.0000
   1 F= -.78500511E+03 E0= -.78500511E+03  d E =-.785005E+03  mag=     5.0000
   2 F= -.78506581E+03 E0= -.78506581E+03  d E =-.785066E+03  mag=     5.0000
   3 F= -.78510199E+03 E0= -.78510199E+03  d E =-.785102E+03  mag=     5.0000
   4 F= -.78510599E+03 E0= -.78510599E+03  d E =-.785106E+03  mag=     5.0000
   5 F= -.78511286E+03 E0= -.78511286E+03  d E =-.785113E+03  mag=     5.0000
   6 F= -.78511134E+03 E0= -.78511134E+03  d E =-.785111E+03  mag=     5.0000
   7 F= -.78511335E+03 E0= -.78511335E+03  d E =-.785113E+03  mag=     5.0000
   8 F= -.78511164E+03 E0= -.78511164E+03  d E =-.785112E+03  mag=     5.0000
   9 F= -.78511562E+03 E0= -.78511562E+03  d E =-.785116E+03  mag=     5.0000
  10 F= -.78511622E+03 E0= -.78511622E+03  d E =-.785116E+03  mag=     5.0000
  11 F= -.78511336E+03 E0= -.78511336E+03  d E =-.785113E+03  mag=     5.0000
  12 F= -.78511592E+03 E0= -.78511592E+03  d E =-.785116E+03  mag=     5.0000
   1 F= -.78511593E+03 E0= -.78511593E+03  d E =-.295266E-12  mag=     5.0000

       N       E                     dE             d eps       ncg     rms          rms(c)
DAV:   1    -0.785115925932E+03   -0.78512E+03   -0.75667E-05   512   0.551E-02    0.360E-02
DAV:   2    -0.785115927068E+03   -0.11361E-05   -0.74729E-05   488   0.519E-02    0.272E-02
DAV:   3    -0.785115928351E+03   -0.12833E-05   -0.26353E-05   464   0.197E-02    0.101E-02
DAV:   4    -0.785115927994E+03    0.35657E-06   -0.80577E-06   448   0.116E-02
   1 F= -.78511593E+03 E0= -.78511593E+03  d E =-.295266E-12  mag=     5.0000

  free  energy   TOTEN  =      -785.1159279944 eV
  energy  without entropy=     -785.1159279944  energy(sigma->0) =     -785.11592799
```

At this charge every ion could keep its nominal one. It started from the perfect crystal's positions, slightly shaken. In 14 steps F fell by 0.26 eV, E0 ended at −785.1159 eV, and the largest force ended at 0.058 eV/Å. The cell's moment is 5.00 μB, against 0.00 without the defect. The relaxation and the second sampling of k took 26 min of wall time on 16 CPU cores.

Its atoms are Li 1 to 12, Fe 13 to 19, Br 20 to 61 and Sn 62 to 63. These are the relaxed atoms nearest to the defect, and any others that moved far, with the moments that VASP found in their spheres.

| Atom | From the defect (Å) | Offset x, y, z (Å) | Moved (Å) | Moment (μB) |
|---|---|---|---|---|
| Fe19 (the defect's) | 0.00 | 0.00 0.00 0.00 | 0.00 | 4.05 |
| Br43 | 2.56 | −2.05 0.76 −1.33 | 0.07 | 0.11 |
| Br44 | 2.56 | 2.04 −0.76 1.34 | 0.07 | 0.10 |
| Br46 | 2.57 | 1.03 −0.90 −2.17 | 0.06 | 0.11 |
| Br56 | 2.57 | 1.08 2.29 −0.40 | 0.06 | 0.10 |
| Br40 | 2.57 | −1.04 0.90 2.17 | 0.06 | 0.10 |
| Br27 | 2.57 | −1.09 −2.29 0.40 | 0.06 | 0.11 |
| Li8 | 3.68 | −0.99 3.10 −1.73 | 0.16 | 0.00 |
| Li7 | 3.68 | 0.98 −3.10 1.73 | 0.17 | 0.00 |
| Li4 | 3.69 | 0.08 −3.27 −1.72 | 0.17 | 0.00 |
| Li11 | 3.69 | −0.08 3.27 1.72 | 0.16 | 0.00 |
| Li2 | 3.73 | −1.01 −0.08 −3.59 | 0.19 | 0.00 |
| Li9 | 3.73 | 1.00 0.07 3.59 | 0.20 | 0.00 |
| Br59 | 4.70 | 2.25 2.64 3.18 | 0.03 | −0.15 |

VASP's levels round the last filled one were these, in eV.

```
 spin component 1
 k-point     1 :       0.2300    0.2700    0.3330
  band No.  band energies     occupation
    193      -0.5133      1.00000
    194      -0.4675      1.00000
    195      -0.4531      1.00000
    196      -0.4343      1.00000
    197      -0.2526      1.00000
    198      -0.2233      1.00000
    199       1.6572      0.00000
    200       1.6961      0.00000
    201       1.7146      0.00000
    202       1.7234      0.00000
    203       1.7351      0.00000
    204       1.7580      0.00000
 spin component 2
 k-point     1 :       0.2300    0.2700    0.3330
  band No.  band energies     occupation
    188      -0.4966      1.00000
    189      -0.4912      1.00000
    190      -0.4393      1.00000
    191      -0.3931      1.00000
    192      -0.3707      1.00000
    193      -0.3412      1.00000
    194       1.6520      0.00000
    195       1.6897      0.00000
    196       1.7087      0.00000
    197       1.7184      0.00000
    198       1.7294      0.00000
    199       1.7523      0.00000
```

The mean potential at the atoms differs from the perfect cell's so that +0.090 eV is added to each, and the perfect cell's highest filled level, −0.340 eV, is taken away. The shares are from VASP's projections on the atoms.

| Spin | Band | Level (eV) | Filling | Atoms spanned | Largest shares |
|---|---|---|---|---|---|
| up | 197 | 0.18 | 1.00 | 7.3 | Br56 22%, Br27 22%, Fe19 13% |
| up | 198 | 0.21 | 1.00 | 7.7 | Br46 20%, Br40 18%, Br43 15% |
| up | 199 | 2.09 | 0.00 | 2.7 | Fe18 57%, Fe14 18%, Fe16 10% |
| down | 193 | 0.09 | 1.00 | 10.3 | Br40 21%, Br44 16%, Br56 10% |
| down | 194 | 2.08 | 0.00 | 2.7 | Fe13 57%, Fe17 17%, Fe15 11% |

VASP's potentials at the atoms were these, in eV.

```
       1 -30.8474       2 -30.5726       3 -30.7588       4 -30.4743       5 -30.8395
       6 -30.8333       7 -30.4562       8 -30.4549       9 -30.5763      10 -30.8455
      11 -30.4743      12 -30.7583      13 -56.1541      14 -56.0967      15 -56.0881
      16 -56.0804      17 -56.1004      18 -56.1498      19 -56.1024      20 -69.1501
      21 -69.0062      22 -69.2363      23 -69.1061      24 -69.0600      25 -68.9774
      26 -69.2465      27 -68.5487      28 -69.2554      29 -69.2447      30 -69.2613
      31 -69.2107      32 -69.2689      33 -69.1983      34 -69.1440      35 -69.0505
      36 -69.1391      37 -69.0478      38 -69.0034      39 -69.0143      40 -68.5675
      41 -69.2119      42 -69.2122      43 -68.5645      44 -68.5649      45 -69.1352
      46 -68.5717      47 -69.1457      48 -69.2325      49 -69.1103      50 -69.1436
      51 -69.0021      52 -68.9699      53 -69.0580      54 -69.2709      55 -69.2550
      56 -68.5575      57 -69.2613      58 -69.2454      59 -69.1925      60 -69.2450
      61 -69.2108      62-112.5367      63-112.5369
```

The point-charge model gives +0.240 eV for the images. Beyond 5.11 Å the 42 far atoms' potentials differ from the model's by +0.105 V, with a scatter of 0.024 V. So E_corr = 0.240 − (−1)(0.105) = +0.345 eV.

E_defect − E_perfect = −785.1159 − (−798.0098) = 12.894 eV.

With the second sampling of k the same atoms gave this.

```
   1 F= -.78512105E+03 E0= -.78512105E+03  d E =-.778891E-16  mag=     5.0000
```

There the difference is −785.1210 − (−798.0107) = 12.890 eV. The error bar is √(0.004² + 0.024² + 0.006²), which is rounded to 0.03 eV.

Against the pure elements, with E_F = 0, E_f = 12.894 + (0.345) − (−12.580) + (−24.336) + (−1)(−0.259) = 1.74 ± 0.03 eV. It becomes 1.74 − (−3.37) + (−3.91) = 1.20 eV when Br-rich and 1.74 − (−2.52) + (−2.78) = 1.48 eV when Br-poor.

##### Its transition levels

Its lowest states cross where E_F = (1.74 − (1.44))/1 = 0.30 eV, from 0 to −1.

#### The Sn vacancy, on site Sn1

##### Charge −2

VASP printed this energy after each step of the relaxation, in eV, and then these last iterations.

```
   1 F= -.76537409E+03 E0= -.76537409E+03  d E =-.168691E-11  mag=     2.0000
   1 F= -.76578199E+03 E0= -.76578199E+03  d E =-.528510E-12  mag=     2.0000
   1 F= -.76608961E+03 E0= -.76608961E+03  d E =-.478332E-22  mag=     2.0016
   1 F= -.76617978E+03 E0= -.76617978E+03  d E =-.101181E-21  mag=     2.0000
   1 F= -.76622954E+03 E0= -.76622954E+03  d E =-.315424E-23  mag=     2.0000
   1 F= -.76625632E+03 E0= -.76625632E+03  d E =-.227152E-12  mag=     2.0000
   1 F= -.76626618E+03 E0= -.76626618E+03  d E =-.352573E-16  mag=     2.0000
   1 F= -.76627884E+03 E0= -.76627884E+03  d E =-.903353E-25  mag=     2.0000
   1 F= -.76628290E+03 E0= -.76628290E+03  d E =-.729295E-28  mag=     2.0000
   1 F= -.76628459E+03 E0= -.76628459E+03  d E =-.321713E-30  mag=     2.0000

       N       E                     dE             d eps       ncg     rms          rms(c)
...
DAV:   9    -0.766286422641E+03   -0.41829E-03   -0.38099E-02   920   0.407E-01    0.498E-01
DAV:  10    -0.766285856584E+03    0.56606E-03   -0.46595E-03  1136   0.148E-01    0.417E-01
DAV:  11    -0.766285102761E+03    0.75382E-03   -0.26369E-03  1032   0.150E-01    0.217E-01
DAV:  12    -0.766284119908E+03    0.98285E-03   -0.82172E-03  1272   0.317E-01    0.191E-01
DAV:  13    -0.766284695540E+03   -0.57563E-03   -0.56102E-03   880   0.153E-01    0.166E-01
DAV:  14    -0.766284588458E+03    0.10708E-03   -0.15926E-04   536   0.458E-02
   1 F= -.76628459E+03 E0= -.76628459E+03  d E =-.321713E-30  mag=     2.0000

  free  energy   TOTEN  =      -766.2845884575 eV
  energy  without entropy=     -766.2845884575  energy(sigma->0) =     -766.28458846
```

It has 2 holes more than the nominal charges would give. It started from the perfect crystal's positions, with the bonds round one or two ions bent to hold the extra charge, slightly shaken. In 10 steps F fell by 0.91 eV, E0 ended at −766.2846 eV, and the largest force ended at 0.040 eV/Å. The cell's moment is 2.00 μB, against 0.00 without the defect. The relaxation and the second sampling of k took 65 min of wall time on 16 CPU cores.

Its atoms are Li 1 to 12, Fe 13 to 18, Br 19 to 60 and Sn 61 to 62. These are the relaxed atoms nearest to the defect, and any others that moved far, with the moments that VASP found in their spheres.

| Atom | From the defect (Å) | Offset x, y, z (Å) | Moved (Å) | Moment (μB) |
|---|---|---|---|---|
| Br43 | 2.42 | 1.79 −0.64 1.49 | 0.36 | 0.35 |
| Br42 | 2.42 | −1.80 0.63 −1.49 | 0.35 | 0.37 |
| Br45 | 2.45 | 0.68 −0.77 −2.22 | 0.41 | 0.36 |
| Br39 | 2.45 | −0.69 0.77 2.22 | 0.40 | 0.35 |
| Br55 | 3.04 | 1.38 2.67 −0.46 | 0.43 | 0.00 |
| Br26 | 3.04 | −1.38 −2.67 0.46 | 0.43 | 0.01 |
| Li8 | 3.45 | −0.69 2.95 −1.65 | 0.47 | 0.00 |
| Li7 | 3.45 | 0.69 −2.95 1.65 | 0.48 | 0.00 |
| Li11 | 3.49 | 0.12 3.12 1.54 | 0.44 | 0.00 |
| Li4 | 3.49 | −0.13 −3.13 −1.54 | 0.44 | 0.00 |
| Li2 | 4.02 | −1.11 0.00 −3.86 | 0.15 | 0.00 |
| Li9 | 4.02 | 1.11 0.00 3.86 | 0.15 | 0.00 |
| Br41 | 4.76 | 2.18 −4.21 −0.42 | 0.07 | 0.00 |
| Br56 | 4.76 | 4.51 0.73 −1.33 | 0.09 | 0.01 |

These pairs are much closer than any of their kind in the perfect crystal: Br–Br at 2.94 Å and Br–Br at 2.94 Å.

VASP's levels round the last filled one were these, in eV.

```
 spin component 1
 k-point     1 :       0.2300    0.2700    0.3330
  band No.  band energies     occupation
    188      -0.1329      1.00000
    189      -0.0920      1.00000
    190      -0.0690      1.00000
    191      -0.0468      1.00000
    192       0.3929      1.00000
    193       0.4434      1.00000
    194       1.4797      0.00000
    195       1.5335      0.00000
    196       1.5418      0.00000
    197       1.5468      0.00000
    198       1.5632      0.00000
    199       1.5761      0.00000
 spin component 2
 k-point     1 :       0.2300    0.2700    0.3330
  band No.  band energies     occupation
    186      -0.1578      1.00000
    187      -0.1000      1.00000
    188      -0.0711      1.00000
    189      -0.0559      1.00000
    190       0.4245      1.00000
    191       0.4622      1.00000
    192       1.0346      0.00000
    193       1.1140      0.00000
    194       1.4839      0.00000
    195       1.5335      0.00000
    196       1.5420      0.00000
    197       1.5492      0.00000
```

The mean potential at the atoms differs from the perfect cell's so that +0.177 eV is added to each, and the perfect cell's highest filled level, −0.340 eV, is taken away. The shares are from VASP's projections on the atoms.

| Spin | Band | Level (eV) | Filling | Atoms spanned | Largest shares |
|---|---|---|---|---|---|
| up | 188 | 0.38 | 1.00 | 4.4 | Br55 40%, Br26 24%, Br42 6% |
| up | 189 | 0.43 | 1.00 | 3.8 | Br26 42%, Br55 28%, Br43 3% |
| up | 190 | 0.45 | 1.00 | 4.9 | Br55 32%, Br26 30%, Br39 7% |
| up | 191 | 0.47 | 1.00 | 7.7 | Br26 23%, Br55 19%, Br45 11% |
| up | 192 | 0.91 | 1.00 | 2.9 | Br26 44%, Br55 38% |
| up | 193 | 0.96 | 1.00 | 2.9 | Br55 44%, Br26 38% |
| up | 194 | 2.00 | 0.00 | 3.8 | Fe14 37%, Fe18 31%, Fe16 18% |
| up | 195 | 2.05 | 0.00 | 3.5 | Fe14 43%, Fe18 28%, Fe16 12% |
| up | 196 | 2.06 | 0.00 | 3.8 | Fe14 40%, Fe18 24%, Fe16 20% |
| up | 197 | 2.06 | 0.00 | 3.7 | Fe16 39%, Fe18 31%, Fe14 13% |
| down | 186 | 0.36 | 1.00 | 3.9 | Br55 37%, Br26 34% |
| down | 187 | 0.42 | 1.00 | 3.6 | Br26 48%, Br55 20% |
| down | 188 | 0.45 | 1.00 | 3.6 | Br55 45%, Br26 26%, Br42 3% |
| down | 189 | 0.46 | 1.00 | 4.1 | Br55 38%, Br26 30%, Br39 4% |
| down | 190 | 0.94 | 1.00 | 3 | Br55 43%, Br26 38% |
| down | 191 | 0.98 | 1.00 | 3 | Br26 43%, Br55 38%, Br43 3% |
| down | 192 | 1.55 | 0.00 | 4.7 | Br42 24%, Br45 24%, Br43 22% |
| down | 193 | 1.63 | 0.00 | 4.4 | Br43 25%, Br39 25%, Br42 22% |
| down | 194 | 2.00 | 0.00 | 3.7 | Fe17 37%, Fe13 31%, Fe15 17% |
| down | 195 | 2.05 | 0.00 | 3.7 | Fe17 41%, Fe13 26%, Fe15 16% |
| down | 196 | 2.06 | 0.00 | 4 | Fe17 36%, Fe13 27%, Fe15 21% |
| down | 197 | 2.07 | 0.00 | 3.7 | Fe15 40%, Fe13 29%, Fe17 13% |

VASP's potentials at the atoms were these, in eV.

```
       1 -30.9804       2 -30.5017       3 -30.9504       4 -30.2091       5 -31.0253
       6 -31.0195       7 -30.1448       8 -30.1537       9 -30.5036      10 -30.9808
      11 -30.2044      12 -30.9503      13 -56.2672      14 -56.2897      15 -56.2827
      16 -56.2767      17 -56.2868      18 -56.2700      19 -69.3207      20 -69.2602
      21 -69.4178      22 -69.2870      23 -69.2557      24 -69.2405      25 -69.3051
      26 -67.2219      27 -69.3499      28 -69.2812      29 -69.3817      30 -69.3863
      31 -69.3835      32 -69.3226      33 -69.3570      34 -69.3041      35 -69.3561
      36 -69.3147      37 -69.2474      38 -69.2447      39 -68.8345      40 -69.3533
      41 -69.3531      42 -68.8217      43 -68.8151      44 -69.3494      45 -68.8322
      46 -69.3456      47 -69.4171      48 -69.2863      49 -69.3227      50 -69.2604
      51 -69.2391      52 -69.2577      53 -69.3806      54 -69.3439      55 -67.2206
      56 -69.3806      57 -69.2761      58 -69.3180      59 -69.3041      60 -69.3878
      61-112.6507      62-112.6514
```

The point-charge model gives +0.962 eV for the images. Beyond 5.11 Å the 42 far atoms' potentials differ from the model's by +0.195 V, with a scatter of 0.065 V. So E_corr = 0.962 − (−2)(0.195) = +1.352 eV.

E_defect − E_perfect = −766.2846 − (−798.0098) = 31.725 eV.

With the second sampling of k the same atoms gave this.

```
   1 F= -.76630320E+03 E0= -.76630320E+03  d E =-.151562E-22  mag=     2.0002
```

There the difference is −766.3032 − (−798.0107) = 31.708 eV. The error bar is √(0.018² + 0.129² + 0.003²), which is rounded to 0.13 eV.

Against the pure elements, with E_F = 0, E_f = 31.725 + (1.352) + (−24.336) + (−2)(−0.259) = 9.26 ± 0.13 eV. It becomes 9.26 + (−3.91) = 5.35 eV when Br-rich and 9.26 + (−2.78) = 6.48 eV when Br-poor.

##### Charge −3

VASP printed this energy after each step of the relaxation, in eV, and then these last iterations.

```
   1 F= -.76431441E+03 E0= -.76431263E+03  d E =-.355334E-02  mag=     1.0681
   1 F= -.76487050E+03 E0= -.76487043E+03  d E =-.764871E+03  mag=    -0.9817
   2 F= -.76532073E+03 E0= -.76532073E+03  d E =-.765321E+03  mag=    -1.0006
   3 F= -.76548406E+03 E0= -.76548406E+03  d E =-.765484E+03  mag=    -0.9986
   4 F= -.76558921E+03 E0= -.76558921E+03  d E =-.765589E+03  mag=    -0.9998
   5 F= -.76563444E+03 E0= -.76563444E+03  d E =-.765634E+03  mag=    -1.0009
   6 F= -.76565259E+03 E0= -.76565259E+03  d E =-.765653E+03  mag=    -1.0009
   7 F= -.76566497E+03 E0= -.76566497E+03  d E =-.765665E+03  mag=    -1.0012
   8 F= -.76566752E+03 E0= -.76566752E+03  d E =-.765668E+03  mag=    -0.9989
   9 F= -.76567106E+03 E0= -.76567106E+03  d E =-.765671E+03  mag=    -0.9985
  10 F= -.76566603E+03 E0= -.76566603E+03  d E =-.765666E+03  mag=    -1.0012
  11 F= -.76566995E+03 E0= -.76566995E+03  d E =-.765670E+03  mag=    -1.0008
  12 F= -.76565206E+03 E0= -.76565206E+03  d E =-.765652E+03  mag=    -0.9994
  13 F= -.76567163E+03 E0= -.76567163E+03  d E =-.765672E+03  mag=    -1.0005
  14 F= -.76567237E+03 E0= -.76567237E+03  d E =-.765672E+03  mag=    -1.0004
  15 F= -.76566918E+03 E0= -.76566918E+03  d E =-.765669E+03  mag=    -1.0006
   1 F= -.76567202E+03 E0= -.76567202E+03  d E =-.689919E-23  mag=    -1.0000

       N       E                     dE             d eps       ncg     rms          rms(c)
...
DAV:   4    -0.765671720890E+03    0.58982E-01   -0.30303E-01   872   0.105E+00    0.101E+00
DAV:   5    -0.765674129457E+03   -0.24086E-02   -0.79465E-02  1096   0.603E-01    0.832E-01
DAV:   6    -0.765673989886E+03    0.13957E-03   -0.42722E-03  1288   0.214E-01    0.437E-01
DAV:   7    -0.765672149378E+03    0.18405E-02   -0.44014E-03  1008   0.183E-01    0.186E-01
DAV:   8    -0.765672093889E+03    0.55489E-04   -0.27094E-03   968   0.113E-01    0.104E-01
DAV:   9    -0.765672021079E+03    0.72810E-04   -0.14212E-04   472   0.416E-02
   1 F= -.76567202E+03 E0= -.76567202E+03  d E =-.689919E-23  mag=    -1.0000

  free  energy   TOTEN  =      -765.6720210788 eV
  energy  without entropy=     -765.6720210788  energy(sigma->0) =     -765.67202108
```

It has 1 hole more than the nominal charges would give. It started from the perfect crystal's positions, with the bonds round one or two ions bent to hold the extra charge, slightly shaken. In 17 steps F fell by 1.36 eV, E0 ended at −765.6720 eV, and the largest force ended at 0.071 eV/Å. The cell's moment is −1.00 μB, against 0.00 without the defect. The relaxation and the second sampling of k took 41 min of wall time on 16 CPU cores.

Its atoms are Li 1 to 12, Fe 13 to 18, Br 19 to 60 and Sn 61 to 62. These are the relaxed atoms nearest to the defect, and any others that moved far, with the moments that VASP found in their spheres.

| Atom | From the defect (Å) | Offset x, y, z (Å) | Moved (Å) | Moment (μB) |
|---|---|---|---|---|
| Br42 | 2.37 | −1.75 0.62 −1.47 | 0.40 | −0.35 |
| Br45 | 2.45 | 0.72 −0.77 −2.21 | 0.37 | −0.35 |
| Br43 | 2.84 | 2.28 −0.90 1.43 | 0.23 | −0.02 |
| Br39 | 2.89 | −1.14 1.05 2.44 | 0.25 | 0.00 |
| Br55 | 3.00 | 1.39 2.63 −0.41 | 0.40 | −0.01 |
| Br26 | 3.01 | −1.30 −2.67 0.48 | 0.37 | 0.00 |
| Li9 | 3.30 | 0.91 0.03 3.17 | 0.64 | 0.00 |
| Li7 | 3.35 | 0.84 −2.82 1.59 | 0.50 | 0.00 |
| Li11 | 3.36 | 0.00 2.98 1.55 | 0.50 | 0.00 |
| Li8 | 3.42 | −0.65 2.95 −1.60 | 0.52 | 0.00 |
| Li4 | 3.47 | −0.05 −3.12 −1.52 | 0.42 | 0.00 |
| Li2 | 3.99 | −1.06 0.01 −3.84 | 0.14 | 0.00 |
| Br29 | 4.74 | −4.49 −0.77 1.33 | 0.11 | −0.01 |
| Br40 | 4.75 | −2.15 4.21 0.40 | 0.09 | 0.00 |

These pairs are much closer than any of their kind in the perfect crystal: Br–Br at 2.93 Å.

VASP's levels round the last filled one were these, in eV.

```
 spin component 1
 k-point     1 :       0.2300    0.2700    0.3330
  band No.  band energies     occupation
    187      -0.0427      1.00000
    188       0.0169      1.00000
    189       0.1809      1.00000
    190       0.4301      1.00000
    191       0.5086      1.00000
    192       0.5978      1.00000
    193       1.0162      0.00000
    194       1.4460      0.00000
    195       1.4732      0.00000
    196       1.5049      0.00000
    197       1.5259      0.00000
    198       1.5294      0.00000
 spin component 2
 k-point     1 :       0.2300    0.2700    0.3330
  band No.  band energies     occupation
    188      -0.0451      1.00000
    189       0.0008      1.00000
    190       0.1584      1.00000
    191       0.4213      1.00000
    192       0.5034      1.00000
    193       0.5896      1.00000
    194       1.3775      0.00000
    195       1.4199      0.00000
    196       1.4247      0.00000
    197       1.4442      0.00000
    198       1.4570      0.00000
    199       1.4679      0.00000
```

The mean potential at the atoms differs from the perfect cell's so that +0.154 eV is added to each, and the perfect cell's highest filled level, −0.340 eV, is taken away. The shares are from VASP's projections on the atoms.

| Spin | Band | Level (eV) | Filling | Atoms spanned | Largest shares |
|---|---|---|---|---|---|
| up | 187 | 0.45 | 1.00 | 5.5 | Br55 31%, Br43 21%, Br26 18% |
| up | 188 | 0.51 | 1.00 | 4.9 | Br43 31%, Br39 30%, Br55 10% |
| up | 189 | 0.67 | 1.00 | 6.7 | Br39 20%, Br55 20%, Br26 18% |
| up | 190 | 0.92 | 1.00 | 3.5 | Br26 40%, Br55 34%, Br43 7% |
| up | 191 | 1.00 | 1.00 | 3.3 | Br39 48%, Br26 22%, Br55 15% |
| up | 192 | 1.09 | 1.00 | 2.5 | Br43 61%, Br55 15%, Br39 9% |
| up | 193 | 1.51 | 0.00 | 2.2 | Br42 47%, Br45 47% |
| up | 194 | 1.94 | 0.00 | 2 | Fe18 68%, Fe14 15%, Br22 5% |
| up | 195 | 1.97 | 0.00 | 2 | Fe18 69%, Fe14 12%, Br21 5% |
| up | 196 | 2.00 | 0.00 | 2 | Fe18 70%, Fe14 12%, Br52 4% |
| up | 197 | 2.02 | 0.00 | 2.6 | Fe18 54%, Fe14 30%, Br52 3% |
| up | 198 | 2.02 | 0.00 | 2.8 | Fe18 52%, Fe14 29%, Br22 3% |
| down | 188 | 0.45 | 1.00 | 5.4 | Br55 31%, Br43 23%, Br26 18% |
| down | 189 | 0.49 | 1.00 | 4.7 | Br39 36%, Br43 27%, Br55 8% |
| down | 190 | 0.65 | 1.00 | 6.5 | Br55 22%, Br43 21%, Br26 17% |
| down | 191 | 0.91 | 1.00 | 3.7 | Br26 39%, Br55 33%, Br43 8% |
| down | 192 | 1.00 | 1.00 | 3.2 | Br39 49%, Br26 23%, Br55 14% |
| down | 193 | 1.08 | 1.00 | 2.5 | Br43 61%, Br55 16%, Br39 9% |
| down | 194 | 1.87 | 0.00 | 2.9 | Fe13 51%, Fe15 29%, Fe17 6% |
| down | 195 | 1.91 | 0.00 | 3 | Fe13 48%, Fe15 32%, Fe17 3% |
| down | 196 | 1.92 | 0.00 | 2.2 | Fe13 66%, Fe15 14%, Br23 5% |
| down | 197 | 1.94 | 0.00 | 3 | Fe13 45%, Fe15 36%, Fe17 4% |
| down | 198 | 1.95 | 0.00 | 3 | Fe15 45%, Fe13 36%, Br37 4% |
| down | 199 | 1.96 | 0.00 | 2.1 | Fe15 66%, Fe13 14%, Fe17 4% |

VASP's potentials at the atoms were these, in eV.

```
       1 -31.0177       2 -30.6249       3 -31.0496       4 -30.3411       5 -31.0698
       6 -31.0893       7 -29.7903       8 -30.2158       9 -29.8225      10 -31.1410
      11 -29.8092      12 -31.0610      13 -56.3917      14 -56.2765      15 -56.3891
      16 -56.0897      17 -56.2372      18 -56.3316      19 -69.4913      20 -69.4053
      21 -69.5136      22 -69.3982      23 -69.3896      24 -69.3339      25 -69.3663
      26 -67.2589      27 -69.4435      28 -69.4091      29 -69.4601      30 -69.4772
      31 -69.4916      32 -69.4671      33 -69.3887      34 -69.3107      35 -69.2990
      36 -69.3135      37 -69.3802      38 -69.1672      39 -67.2468      40 -69.3517
      41 -69.4189      42 -68.8924      43 -67.1646      44 -69.1560      45 -68.9038
      46 -69.4713      47 -69.5545      48 -69.4356      49 -69.1758      50 -69.0352
      51 -69.1579      52 -69.3685      53 -69.4399      54 -69.4843      55 -67.2504
      56 -69.4414      57 -69.3297      58 -69.3656      59 -69.3805      60 -69.4761
      61-112.7244      62-112.7512
```

The point-charge model gives +2.163 eV for the images. Beyond 5.11 Å the 42 far atoms' potentials differ from the model's by +0.171 V, with a scatter of 0.101 V. So E_corr = 2.163 − (−3)(0.171) = +2.677 eV.

E_defect − E_perfect = −765.6720 − (−798.0098) = 32.338 eV.

With the second sampling of k the same atoms gave this.

```
   1 F= -.76568495E+03 E0= -.76568495E+03  d E =-.179268E-21  mag=    -1.0002
```

There the difference is −765.6849 − (−798.0107) = 32.326 eV. The error bar is √(0.012² + 0.302² + 0.003²), which is rounded to 0.30 eV.

Against the pure elements, with E_F = 0, E_f = 32.338 + (2.677) + (−24.336) + (−3)(−0.259) = 11.46 ± 0.30 eV. It becomes 11.46 + (−3.91) = 7.54 eV when Br-rich and 11.46 + (−2.78) = 8.68 eV when Br-poor.

##### Charge −4

VASP printed this energy after each step of the relaxation, in eV, and then these last iterations.

```
   1 F= -.76341387E+03 E0= -.76341386E+03  d E =-.182623E-04  mag=    -0.0000
   1 F= -.76400078E+03 E0= -.76400078E+03  d E =-.764001E+03  mag=     0.0000
   2 F= -.76437678E+03 E0= -.76437678E+03  d E =-.764377E+03  mag=     0.0000
   3 F= -.76474703E+03 E0= -.76474703E+03  d E =-.764747E+03  mag=    -0.0000
   4 F= -.76494034E+03 E0= -.76494034E+03  d E =-.764940E+03  mag=    -0.0000
   5 F= -.76506827E+03 E0= -.76506827E+03  d E =-.765068E+03  mag=    -0.0000
   6 F= -.76510378E+03 E0= -.76510378E+03  d E =-.765104E+03  mag=     0.0000
   7 F= -.76513252E+03 E0= -.76513252E+03  d E =-.765133E+03  mag=     0.0000
   8 F= -.76514386E+03 E0= -.76514386E+03  d E =-.765144E+03  mag=    -0.0000
   9 F= -.76514764E+03 E0= -.76514764E+03  d E =-.765148E+03  mag=     0.0000
  10 F= -.76514976E+03 E0= -.76514976E+03  d E =-.765150E+03  mag=    -0.0000
   1 F= -.76515015E+03 E0= -.76515015E+03  d E =-.217633E-23  mag=    -0.0000

       N       E                     dE             d eps       ncg     rms          rms(c)
DAV:   1    -0.765150145567E+03   -0.76515E+03   -0.81978E-05   488   0.302E-02    0.177E-02
DAV:   2    -0.765150147240E+03   -0.16726E-05   -0.34374E-05   456   0.238E-02    0.145E-02
DAV:   3    -0.765150148391E+03   -0.11517E-05   -0.13566E-05   464   0.112E-02    0.122E-02
DAV:   4    -0.765150148505E+03   -0.11358E-06   -0.77327E-06   448   0.117E-02
   1 F= -.76515015E+03 E0= -.76515015E+03  d E =-.217633E-23  mag=    -0.0000

  free  energy   TOTEN  =      -765.1501485051 eV
  energy  without entropy=     -765.1501485051  energy(sigma->0) =     -765.15014851
```

At this charge every ion could keep its nominal one. It started from the perfect crystal's positions, slightly shaken. In 12 steps F fell by 1.74 eV, E0 ended at −765.1502 eV, and the largest force ended at 0.024 eV/Å. The cell's moment is 0.00 μB, against 0.00 without the defect. The relaxation and the second sampling of k took 85 min of wall time on 16 CPU cores.

Its atoms are Li 1 to 12, Fe 13 to 18, Br 19 to 60 and Sn 61 to 62. These are the relaxed atoms nearest to the defect, and any others that moved far, with the moments that VASP found in their spheres.

| Atom | From the defect (Å) | Offset x, y, z (Å) | Moved (Å) | Moment (μB) |
|---|---|---|---|---|
| Br42 | 2.84 | −2.27 0.87 −1.47 | 0.22 | 0.02 |
| Br43 | 2.84 | 2.27 −0.87 1.47 | 0.22 | −0.02 |
| Br45 | 2.92 | 1.14 −1.06 −2.47 | 0.29 | 0.00 |
| Br39 | 2.92 | −1.15 1.06 2.47 | 0.29 | 0.00 |
| Br55 | 2.97 | 1.32 2.62 −0.44 | 0.35 | −0.01 |
| Br26 | 2.97 | −1.32 −2.62 0.44 | 0.35 | 0.01 |
| Li7 | 3.28 | 0.80 −2.78 1.54 | 0.58 | 0.00 |
| Li8 | 3.28 | −0.80 2.78 −1.54 | 0.57 | 0.00 |
| Li11 | 3.33 | −0.05 2.97 1.51 | 0.53 | 0.00 |
| Li4 | 3.34 | 0.05 −2.97 −1.52 | 0.52 | 0.00 |
| Li9 | 3.35 | 0.88 0.03 3.23 | 0.58 | 0.00 |
| Li2 | 3.35 | −0.89 −0.03 −3.23 | 0.58 | 0.00 |
| Br58 | 4.73 | 2.30 2.66 3.17 | 0.07 | −0.18 |
| Br32 | 4.73 | −2.29 −2.66 −3.17 | 0.07 | 0.18 |

These pairs are much closer than any of their kind in the perfect crystal: Li–Li at 3.15 Å and Li–Li at 3.15 Å.

VASP's levels round the last filled one were these, in eV.

```
 spin component 1
 k-point     1 :       0.2300    0.2700    0.3330
  band No.  band energies     occupation
    188      -0.0227      1.00000
    189       0.3236      1.00000
    190       0.3826      1.00000
    191       0.4565      1.00000
    192       0.4852      1.00000
    193       0.5751      1.00000
    194       1.3413      0.00000
    195       1.3630      0.00000
    196       1.3962      0.00000
    197       1.4137      0.00000
    198       1.4329      0.00000
    199       1.5229      0.00000
 spin component 2
 k-point     1 :       0.2300    0.2700    0.3330
  band No.  band energies     occupation
    188      -0.0226      1.00000
    189       0.3236      1.00000
    190       0.3827      1.00000
    191       0.4565      1.00000
    192       0.4854      1.00000
    193       0.5752      1.00000
    194       1.3373      0.00000
    195       1.3595      0.00000
    196       1.3928      0.00000
    197       1.4100      0.00000
    198       1.4292      0.00000
    199       1.5210      0.00000
```

The mean potential at the atoms differs from the perfect cell's so that +0.130 eV is added to each, and the perfect cell's highest filled level, −0.340 eV, is taken away. The shares are from VASP's projections on the atoms.

| Spin | Band | Level (eV) | Filling | Atoms spanned | Largest shares |
|---|---|---|---|---|---|
| up | 188 | 0.45 | 1.00 | 7.3 | Br39 21%, Br45 19%, Br43 17% |
| up | 189 | 0.79 | 1.00 | 6.9 | Br55 20%, Br26 20%, Br45 16% |
| up | 190 | 0.85 | 1.00 | 6.4 | Br45 25%, Br39 24%, Br26 11% |
| up | 191 | 0.93 | 1.00 | 5.9 | Br42 26%, Br43 23%, Br26 16% |
| up | 192 | 0.96 | 1.00 | 6 | Br55 23%, Br26 21%, Br39 19% |
| up | 193 | 1.05 | 1.00 | 4.8 | Br43 32%, Br42 29%, Br39 9% |
| up | 194 | 1.81 | 0.00 | 1.6 | Fe18 79%, Br22 6%, Br58 4% |
| up | 195 | 1.83 | 0.00 | 1.6 | Fe18 78%, Br21 6%, Br52 5% |
| up | 196 | 1.87 | 0.00 | 1.6 | Fe18 80%, Br21 4%, Br52 4% |
| up | 197 | 1.88 | 0.00 | 1.5 | Fe18 80%, Br52 4%, Br58 4% |
| up | 198 | 1.90 | 0.00 | 1.6 | Fe18 78%, Br58 5%, Br52 4% |
| up | 199 | 1.99 | 0.00 | 1.9 | Fe14 71%, Fe16 8%, Br30 6% |
| down | 188 | 0.45 | 1.00 | 7.3 | Br45 21%, Br39 19%, Br42 17% |
| down | 189 | 0.79 | 1.00 | 6.9 | Br26 20%, Br55 20%, Br39 16% |
| down | 190 | 0.85 | 1.00 | 6.4 | Br39 24%, Br45 24%, Br26 11% |
| down | 191 | 0.93 | 1.00 | 5.9 | Br43 26%, Br42 22%, Br55 16% |
| down | 192 | 0.96 | 1.00 | 6 | Br26 23%, Br55 20%, Br45 19% |
| down | 193 | 1.05 | 1.00 | 4.8 | Br42 32%, Br43 28%, Br45 9% |
| down | 194 | 1.81 | 0.00 | 1.6 | Fe13 79%, Br48 6%, Br32 4% |
| down | 195 | 1.83 | 0.00 | 1.6 | Fe13 78%, Br47 6%, Br23 5% |
| down | 196 | 1.86 | 0.00 | 1.5 | Fe13 80%, Br47 4%, Br23 4% |
| down | 197 | 1.88 | 0.00 | 1.5 | Fe13 80%, Br23 4%, Br32 3% |
| down | 198 | 1.90 | 0.00 | 1.6 | Fe13 78%, Br32 5%, Br23 4% |
| down | 199 | 1.99 | 0.00 | 2 | Fe17 70%, Fe15 9%, Br60 6% |

VASP's potentials at the atoms were these, in eV.

```
       1 -31.1626       2 -29.9414       3 -31.1537       4 -29.9060       5 -31.1509
       6 -31.1537       7 -29.8509       8 -29.8551       9 -29.9387      10 -31.1677
      11 -29.9045      12 -31.1581      13 -56.4378      14 -56.2356      15 -56.2065
      16 -56.2001      17 -56.2368      18 -56.4336      19 -69.3403      20 -69.1884
      21 -69.6455      22 -69.5289      23 -69.4935      24 -69.2180      25 -69.4383
      26 -67.2999      27 -69.5635      28 -69.4447      29 -69.5294      30 -69.5588
      31 -69.5509      32 -69.5088      33 -69.3628      34 -69.3393      35 -69.3602
      36 -69.3381      37 -69.3051      38 -69.3045      39 -67.3420      40 -69.4363
      41 -69.4342      42 -67.2617      43 -67.2629      44 -69.2698      45 -67.3427
      46 -69.2740      47 -69.6478      48 -69.5302      49 -69.3374      50 -69.1854
      51 -69.2184      52 -69.4924      53 -69.5459      54 -69.5636      55 -67.3009
      56 -69.5329      57 -69.4402      58 -69.5071      59 -69.4467      60 -69.5622
      61-112.8320      62-112.8310
```

The point-charge model gives +3.846 eV for the images. Beyond 5.11 Å the 42 far atoms' potentials differ from the model's by +0.142 V, with a scatter of 0.086 V. So E_corr = 3.846 − (−4)(0.142) = +4.415 eV.

E_defect − E_perfect = −765.1502 − (−798.0098) = 32.860 eV.

With the second sampling of k the same atoms gave this.

```
   1 F= -.76515810E+03 E0= -.76515810E+03  d E =-.317233E-25  mag=    -0.0000
```

There the difference is −765.1581 − (−798.0107) = 32.853 eV. The error bar is √(0.007² + 0.343² + 0.001²), which is rounded to 0.35 eV.

Against the pure elements, with E_F = 0, E_f = 32.860 + (4.415) + (−24.336) + (−4)(−0.259) = 13.97 ± 0.35 eV. It becomes 13.97 + (−3.91) = 10.06 eV when Br-rich and 13.97 + (−2.78) = 11.20 eV when Br-poor.

##### Its transition levels

Of these states, that at −2 is lowest for every Fermi level in the gap. This leaves out charge −1, for which no run reached a usable energy, and which could add a level.

#### The Sn interstitial, from void 4

##### Charge +4

VASP printed this energy after each step of the relaxation, in eV, and then these last iterations.

```
   1 F= -.82494322E+03 E0= -.82493875E+03  d E =-.894280E-02  mag=    -0.0000
   1 F= -.82543539E+03 E0= -.82543307E+03  d E =-.825435E+03  mag=    -0.0000
   2 F= -.82573427E+03 E0= -.82573427E+03  d E =-.825734E+03  mag=    -0.0000
   3 F= -.82588275E+03 E0= -.82588275E+03  d E =-.825883E+03  mag=    -0.0000
   4 F= -.82595586E+03 E0= -.82595586E+03  d E =-.825956E+03  mag=     0.0000
   5 F= -.82600163E+03 E0= -.82600163E+03  d E =-.826002E+03  mag=     0.0000
   6 F= -.82601816E+03 E0= -.82601816E+03  d E =-.826018E+03  mag=    -0.0000
   7 F= -.82602710E+03 E0= -.82602710E+03  d E =-.826027E+03  mag=    -0.0000
   8 F= -.82602524E+03 E0= -.82602524E+03  d E =-.826025E+03  mag=    -0.0000
   9 F= -.82603144E+03 E0= -.82603144E+03  d E =-.826031E+03  mag=    -0.0000
  10 F= -.82599340E+03 E0= -.82599340E+03  d E =-.825993E+03  mag=    -0.0000
  11 F= -.82603322E+03 E0= -.82603322E+03  d E =-.826033E+03  mag=    -0.0000
  12 F= -.82603451E+03 E0= -.82603451E+03  d E =-.826035E+03  mag=    -0.0000
  13 F= -.82602367E+03 E0= -.82602367E+03  d E =-.826024E+03  mag=     0.0000
  14 F= -.82603352E+03 E0= -.82603352E+03  d E =-.826034E+03  mag=    -0.0000
  15 F= -.82603059E+03 E0= -.82603059E+03  d E =-.826031E+03  mag=    -0.0000
  16 F= -.82603512E+03 E0= -.82603512E+03  d E =-.826035E+03  mag=    -0.0000
   1 F= -.82603522E+03 E0= -.82603522E+03  d E =-.717449E-19  mag=    -0.0000

       N       E                     dE             d eps       ncg     rms          rms(c)
...
DAV:   5    -0.826037407570E+03    0.71877E-02   -0.12435E-01  1216   0.761E-01    0.700E-01
DAV:   6    -0.826037223041E+03    0.18453E-03   -0.15839E-02  1152   0.367E-01    0.568E-01
DAV:   7    -0.826036192938E+03    0.10301E-02   -0.62134E-03   944   0.195E-01    0.194E-01
DAV:   8    -0.826035265810E+03    0.92713E-03   -0.37744E-03   888   0.153E-01    0.153E-01
DAV:   9    -0.826035295722E+03   -0.29912E-04   -0.13094E-03   856   0.775E-02    0.889E-02
DAV:  10    -0.826035218393E+03    0.77329E-04   -0.10115E-04   472   0.428E-02
   1 F= -.82603522E+03 E0= -.82603522E+03  d E =-.717449E-19  mag=    -0.0000

  free  energy   TOTEN  =      -826.0352183929 eV
  energy  without entropy=     -826.0352183929  energy(sigma->0) =     -826.03521839
```

At this charge every ion could keep its nominal one. It started from PET-OMat's structure, slightly shaken. In 18 steps F fell by 1.09 eV, E0 ended at −826.0352 eV, and the largest force ended at 0.073 eV/Å. The cell's moment is 0.00 μB, against 0.00 without the defect. The relaxation and the second sampling of k took 41 min of wall time on 16 CPU cores.

Its atoms are Li 1 to 12, Fe 13 to 18, Br 19 to 60 and Sn 61 to 64. These are the relaxed atoms nearest to the defect, and any others that moved far, with the moments that VASP found in their spheres.

| Atom | From the defect (Å) | Offset x, y, z (Å) | Moved (Å) | Moment (μB) |
|---|---|---|---|---|
| Sn64 (the defect's) | 0.00 | 0.00 0.00 0.00 |  | 0.00 |
| Br52 | 2.60 | 0.90 2.43 −0.19 | 0.19 | −0.05 |
| Br50 | 2.60 | 0.94 −0.84 −2.28 | 0.24 | −0.05 |
| Br47 | 2.62 | 1.95 −0.75 1.59 | 0.14 | 0.05 |
| Br51 | 2.72 | −2.42 0.65 −1.07 | 0.20 | 0.11 |
| Br34 | 2.75 | −1.30 −2.37 0.50 | 0.31 | 0.10 |
| Br60 | 2.81 | −1.43 0.73 2.31 | 0.38 | 0.12 |
| Fe17 | 3.17 | −2.95 −0.65 0.97 | 0.54 | 3.98 |
| Li9 | 4.23 | −1.75 −0.44 −3.83 | 0.54 | 0.00 |
| Li6 | 4.25 | 0.79 −3.47 2.32 | 0.53 | 0.00 |
| Fe16 | 4.39 | 1.97 −3.18 −2.29 | 0.22 | −3.98 |
| Fe18 | 4.44 | 0.74 3.59 −2.50 | 0.19 | −3.98 |
| Li12 | 4.44 | 0.88 0.23 4.34 | 0.43 | 0.00 |
| Br23 | 4.45 | 4.23 0.76 −1.17 | 0.13 | 0.19 |
| Li10 | 4.48 | −0.26 3.84 2.29 | 0.45 | 0.00 |
| Br33 | 5.38 | −5.14 −0.58 1.49 | 0.36 | 0.23 |

These pairs are much closer than any of their kind in the perfect crystal: Fe–Sn at 3.17 Å.

VASP's levels round the last filled one were these, in eV.

```
 spin component 1
 k-point     1 :       0.2300    0.2700    0.3330
  band No.  band energies     occupation
    198      -0.1879      1.00000
    199      -0.1558      1.00000
    200      -0.1179      1.00000
    201      -0.0865      1.00000
    202      -0.0563      1.00000
    203      -0.0462      1.00000
    204       0.7251      0.00000
    205       1.6568      0.00000
    206       1.6852      0.00000
    207       1.7047      0.00000
    208       1.7243      0.00000
    209       1.7411      0.00000
 spin component 2
 k-point     1 :       0.2300    0.2700    0.3330
  band No.  band energies     occupation
    198      -0.1851      1.00000
    199      -0.1501      1.00000
    200      -0.1271      1.00000
    201      -0.0736      1.00000
    202      -0.0558      1.00000
    203      -0.0237      1.00000
    204       0.7095      0.00000
    205       0.8939      0.00000
    206       0.9310      0.00000
    207       0.9680      0.00000
    208       1.0114      0.00000
    209       1.1819      0.00000
```

The mean potential at the atoms differs from the perfect cell's so that −0.187 eV is added to each, and the perfect cell's highest filled level, −0.340 eV, is taken away. The shares are from VASP's projections on the atoms.

| Spin | Band | Level (eV) | Filling | Atoms spanned | Largest shares |
|---|---|---|---|---|---|
| up | 203 | 0.11 | 1.00 | 14.7 | Br20 19%, Br36 9%, Br42 8% |
| up | 204 | 0.88 | 0.00 | 7.1 | Sn64 31%, Br47 9%, Br52 9% |
| up | 205 | 1.81 | 0.00 | 2.6 | Fe18 50%, Fe16 37%, Br22 4% |
| up | 206 | 1.84 | 0.00 | 2.4 | Fe18 58%, Fe16 27%, Br22 5% |
| up | 207 | 1.86 | 0.00 | 1.8 | Fe16 74%, Fe18 10%, Br50 3% |
| up | 208 | 1.88 | 0.00 | 1.5 | Fe16 82%, Fe18 5%, Br49 3% |
| up | 209 | 1.89 | 0.00 | 2.1 | Fe18 67%, Fe16 19%, Br21 4% |
| down | 203 | 0.13 | 1.00 | 17.1 | Br37 13%, Br36 10%, Br25 10% |
| down | 204 | 0.86 | 0.00 | 6.3 | Fe17 28%, Sn64 24%, Br50 8% |
| down | 205 | 1.05 | 0.00 | 1.6 | Fe17 77%, Br51 7%, Br60 5% |
| down | 206 | 1.08 | 0.00 | 1.5 | Fe17 82%, Br33 5%, Br34 4% |
| down | 207 | 1.12 | 0.00 | 1.2 | Fe17 90%, Br60 3%, Br33 3% |
| down | 208 | 1.16 | 0.00 | 1.9 | Fe17 72%, Br33 7%, Br60 6% |
| down | 209 | 1.34 | 0.00 | 1.8 | Fe17 75%, Br33 6%, Br34 6% |

VASP's potentials at the atoms were these, in eV.

```
       1 -30.1743       2 -30.1035       3 -29.9190       4 -29.9134       5 -30.0723
       6 -30.3473       7 -29.8620       8 -29.9435       9 -30.2357      10 -30.1413
      11 -29.9633      12 -29.9839      13 -56.0478      14 -55.5915      15 -55.5710
      16 -56.0696      17 -56.8726      18 -56.0375      19 -68.5890      20 -68.4661
      21 -68.8622      22 -68.8126      23 -68.8856      24 -68.4735      25 -68.4314
      26 -68.4785      27 -68.6344      28 -68.4946      29 -68.4483      30 -68.5347
      31 -68.5708      32 -68.9085      33 -69.6420      34 -70.3448      35 -68.6142
      36 -68.4606      37 -68.3560      38 -68.9527      39 -68.5648      40 -68.5971
      41 -68.4251      42 -68.5219      43 -68.5460      44 -68.8452      45 -68.5690
      46 -68.6581      47 -70.3038      48 -68.8569      49 -68.9082      50 -70.3422
      51 -70.3402      52 -70.2452      53 -68.6118      54 -68.5034      55 -68.5451
      56 -68.6430      57 -68.5790      58 -68.9931      59 -68.6680      60 -70.2342
      61-111.8138      62-111.6604      63-111.7224      64-113.3095
```

The point-charge model gives +3.846 eV for the images. Beyond 5.11 Å the 42 far atoms' potentials differ from the model's by −0.119 V, with a scatter of 0.183 V. So E_corr = 3.846 − (+4)(−0.119) = +4.321 eV.

E_defect − E_perfect = −826.0352 − (−798.0098) = −28.025 eV.

With the second sampling of k the same atoms gave this.

```
   1 F= -.82603295E+03 E0= -.82603295E+03  d E =-.297206E-16  mag=    -0.0000
```

There the difference is −826.0330 − (−798.0107) = −28.022 eV. The error bar is √(0.003² + 0.732² + 0.001²), which is rounded to 0.73 eV.

Against the pure elements, with E_F = 0, E_f = −28.025 + (4.321) − (−24.336) + (+4)(−0.259) = −0.40 ± 0.73 eV. It becomes −0.40 − (−3.91) = 3.51 eV when Br-rich and −0.40 − (−2.78) = 2.37 eV when Br-poor.

##### Charge +3

VASP printed this energy after each step of the relaxation, in eV, and then these last iterations.

```
   1 F= -.82443449E+03 E0= -.82443042E+03  d E =-.813756E-02  mag=     0.9803
   1 F= -.82521611E+03 E0= -.82521611E+03  d E =-.260798E-07  mag=    -1.0000
   1 F= -.82539073E+03 E0= -.82539073E+03  d E =-.378162E-22  mag=     0.9983
   1 F= -.82550527E+03 E0= -.82550527E+03  d E =-.209454E-31  mag=     1.0000
   1 F= -.82553913E+03 E0= -.82553913E+03  d E =-.114695E-26  mag=     1.0000
   1 F= -.82556505E+03 E0= -.82556505E+03  d E =-.340148E-14  mag=     1.0000
   1 F= -.82557414E+03 E0= -.82557414E+03  d E =-.166067E-13  mag=     1.0000
   1 F= -.82557971E+03 E0= -.82557971E+03  d E =-.254659E-16  mag=     1.0000
   1 F= -.82557958E+03 E0= -.82557958E+03  d E =-.832905E-26  mag=     1.0000
   1 F= -.82558292E+03 E0= -.82558292E+03  d E =-.341175E-22  mag=     1.0000
   1 F= -.82555702E+03 E0= -.82555702E+03  d E =-.110725E-17  mag=     1.0144
   1 F= -.82558293E+03 E0= -.82558293E+03  d E =-.364864E-16  mag=     1.0000

       N       E                     dE             d eps       ncg     rms          rms(c)
...
DAV:  11    -0.825594720423E+03   -0.67401E-03   -0.73759E-03   928   0.218E-01    0.444E-01
DAV:  12    -0.825582050210E+03    0.12670E-01   -0.32169E-02  1288   0.797E-01    0.316E-01
DAV:  13    -0.825582509094E+03   -0.45888E-03   -0.27254E-02   968   0.306E-01    0.281E-01
DAV:  14    -0.825583216908E+03   -0.70781E-03   -0.46694E-03   920   0.210E-01    0.195E-01
DAV:  15    -0.825582972327E+03    0.24458E-03   -0.14949E-03  1000   0.133E-01    0.101E-01
DAV:  16    -0.825582933271E+03    0.39056E-04   -0.11646E-03   840   0.752E-02
   1 F= -.82558293E+03 E0= -.82558293E+03  d E =-.364864E-16  mag=     1.0000

  free  energy   TOTEN  =      -825.5829332714 eV
  energy  without entropy=     -825.5829332714  energy(sigma->0) =     -825.58293327
```

It has 1 electron more than the nominal charges would give. It started from PET-OMat's structure, with the bonds round one or two ions bent to hold the extra charge, slightly shaken. In 12 steps F fell by 1.15 eV, E0 ended at −825.5829 eV, and the largest force ended at 0.030 eV/Å. The cell's moment is 1.00 μB, against 0.00 without the defect. The relaxation and the second sampling of k took 61 min of wall time on 16 CPU cores.

Its atoms are Li 1 to 12, Fe 13 to 18, Br 19 to 60 and Sn 61 to 64. These are the relaxed atoms nearest to the defect, and any others that moved far, with the moments that VASP found in their spheres.

| Atom | From the defect (Å) | Offset x, y, z (Å) | Moved (Å) | Moment (μB) |
|---|---|---|---|---|
| Sn64 (the defect's) | 0.00 | 0.00 0.00 0.00 |  | 0.23 |
| Br50 | 2.70 | 0.82 −0.98 −2.37 | 0.29 | 0.01 |
| Br52 | 2.70 | 0.81 2.57 −0.19 | 0.22 | 0.02 |
| Br47 | 2.73 | 1.95 −0.83 1.72 | 0.25 | 0.17 |
| Br51 | 2.88 | −2.60 0.68 −1.06 | 0.07 | 0.21 |
| Br34 | 2.93 | −1.52 −2.41 0.67 | 0.12 | 0.20 |
| Br60 | 3.03 | −1.54 0.83 2.47 | 0.17 | 0.19 |
| Fe17 | 3.14 | −2.92 −0.50 1.03 | 0.36 | 3.98 |
| Li9 | 4.15 | −1.83 −0.49 −3.69 | 0.45 | 0.00 |
| Li6 | 4.21 | 0.71 −3.47 2.28 | 0.44 | 0.00 |
| Br23 | 4.24 | 4.03 0.68 −1.13 | 0.03 | 0.19 |
| Li12 | 4.36 | 0.81 0.19 4.28 | 0.35 | 0.00 |
| Fe16 | 4.38 | 1.87 −3.22 −2.31 | 0.19 | −3.98 |
| Li10 | 4.38 | −0.33 3.75 2.25 | 0.38 | 0.00 |

These pairs are much closer than any of their kind in the perfect crystal: Fe–Sn at 3.14 Å.

VASP's levels round the last filled one were these, in eV.

```
 spin component 1
 k-point     1 :       0.2300    0.2700    0.3330
  band No.  band energies     occupation
    199      -0.2123      1.00000
    200      -0.1674      1.00000
    201      -0.1432      1.00000
    202      -0.1036      1.00000
    203      -0.0805      1.00000
    204       0.2313      1.00000
    205       1.7138      0.00000
    206       1.7470      0.00000
    207       1.8172      0.00000
    208       1.8238      0.00000
    209       1.8481      0.00000
    210       1.8751      0.00000
 spin component 2
 k-point     1 :       0.2300    0.2700    0.3330
  band No.  band energies     occupation
    198      -0.2356      1.00000
    199      -0.1970      1.00000
    200      -0.1637      1.00000
    201      -0.1160      1.00000
    202      -0.0953      1.00000
    203      -0.0554      1.00000
    204       0.6504      0.00000
    205       1.2928      0.00000
    206       1.3349      0.00000
    207       1.3449      0.00000
    208       1.3985      0.00000
    209       1.4361      0.00000
```

The mean potential at the atoms differs from the perfect cell's so that −0.200 eV is added to each, and the perfect cell's highest filled level, −0.340 eV, is taken away. The shares are from VASP's projections on the atoms.

| Spin | Band | Level (eV) | Filling | Atoms spanned | Largest shares |
|---|---|---|---|---|---|
| up | 204 | 0.37 | 1.00 | 8.6 | Sn64 26%, Br47 10%, Br52 9% |
| up | 205 | 1.85 | 0.00 | 2.7 | Fe16 44%, Fe18 43%, Br58 3% |
| up | 206 | 1.89 | 0.00 | 2.1 | Fe16 67%, Fe18 16%, Br50 4% |
| up | 207 | 1.96 | 0.00 | 2.7 | Fe18 44%, Fe16 42%, Br22 4% |
| up | 208 | 1.96 | 0.00 | 2.1 | Fe16 66%, Fe18 21%, Br44 3% |
| up | 209 | 1.99 | 0.00 | 2.3 | Fe18 62%, Fe16 22%, Br21 5% |
| up | 210 | 2.02 | 0.00 | 1.9 | Fe18 70%, Fe16 13%, Br52 5% |
| down | 203 | 0.09 | 1.00 | 12 | Br36 17%, Br37 17%, Br24 8% |
| down | 204 | 0.79 | 0.00 | 6.8 | Sn64 31%, Br52 11%, Br50 11% |
| down | 205 | 1.43 | 0.00 | 1.6 | Fe17 79%, Br33 7%, Br34 5% |
| down | 206 | 1.48 | 0.00 | 1.4 | Fe17 85%, Br34 5%, Br60 4% |
| down | 207 | 1.49 | 0.00 | 1.3 | Fe17 87%, Br51 5%, Br60 4% |
| down | 208 | 1.54 | 0.00 | 1.5 | Fe17 82%, Br33 7%, Br60 3% |
| down | 209 | 1.58 | 0.00 | 1.5 | Fe17 81%, Br33 7%, Br34 5% |

VASP's potentials at the atoms were these, in eV.

```
       1 -30.2463       2 -30.1369       3 -30.0022       4 -30.0050       5 -30.1258
       6 -30.4091       7 -29.9898       8 -30.0271       9 -30.3372      10 -30.2358
      11 -30.0444      12 -30.1183      13 -56.0023      14 -55.5807      15 -55.5895
      16 -55.9964      17 -56.5025      18 -55.9600      19 -68.6234      20 -68.4695
      21 -68.8384      22 -68.7755      23 -68.8743      24 -68.4201      25 -68.5573
      26 -68.5686      27 -68.7056      28 -68.6151      29 -68.5662      30 -68.5687
      31 -68.6582      32 -68.8996      33 -69.3565      34 -69.7786      35 -68.6195
      36 -68.4607      37 -68.4030      38 -68.8550      39 -68.6524      40 -68.6665
      41 -68.5486      42 -68.5986      43 -68.6388      44 -68.8496      45 -68.6243
      46 -68.6824      47 -69.9381      48 -68.8344      49 -68.8806      50 -70.0109
      51 -69.7855      52 -69.8848      53 -68.6769      54 -68.6111      55 -68.6161
      56 -68.7166      57 -68.6570      58 -68.9218      59 -68.7359      60 -69.7236
      61-111.9040      62-111.8033      63-111.8241      64-112.3920
```

The point-charge model gives +2.163 eV for the images. Beyond 5.11 Å the 42 far atoms' potentials differ from the model's by −0.149 V, with a scatter of 0.130 V. So E_corr = 2.163 − (+3)(−0.149) = +2.610 eV.

E_defect − E_perfect = −825.5829 − (−798.0098) = −27.573 eV.

With the second sampling of k the same atoms gave this.

```
   1 F= -.82557543E+03 E0= -.82557543E+03  d E =-.706694E-21  mag=     1.0000
```

There the difference is −825.5754 − (−798.0107) = −27.565 eV. The error bar is √(0.008² + 0.389² + 0.001²), which is rounded to 0.39 eV.

Against the pure elements, with E_F = 0, E_f = −27.573 + (2.610) − (−24.336) + (+3)(−0.259) = −1.40 ± 0.39 eV. It becomes −1.40 − (−3.91) = 2.51 eV when Br-rich and −1.40 − (−2.78) = 1.37 eV when Br-poor.

##### Charge +2

VASP printed this energy after each step of the relaxation, in eV, and then these last iterations.

```
   1 F= -.82395309E+03 E0= -.82395309E+03  d E =-.124458E-23  mag=    -0.0007
   1 F= -.82495617E+03 E0= -.82495617E+03  d E =-.824956E+03  mag=     0.0000
   2 F= -.82504488E+03 E0= -.82504488E+03  d E =-.825045E+03  mag=     0.0001
   3 F= -.82512587E+03 E0= -.82512587E+03  d E =-.825126E+03  mag=     0.0001
   4 F= -.82514401E+03 E0= -.82514401E+03  d E =-.825144E+03  mag=    -0.0001
   5 F= -.82515391E+03 E0= -.82515391E+03  d E =-.825154E+03  mag=    -0.0001
   6 F= -.82516121E+03 E0= -.82516121E+03  d E =-.825161E+03  mag=    -0.0000
   7 F= -.82516192E+03 E0= -.82516192E+03  d E =-.825162E+03  mag=     0.0001
   8 F= -.82516625E+03 E0= -.82516625E+03  d E =-.825166E+03  mag=     0.0001
   9 F= -.82516378E+03 E0= -.82516378E+03  d E =-.825164E+03  mag=     0.0001
  10 F= -.82516704E+03 E0= -.82516704E+03  d E =-.825167E+03  mag=    -0.0000
  11 F= -.82516296E+03 E0= -.82516296E+03  d E =-.825163E+03  mag=    -0.0000
  12 F= -.82516808E+03 E0= -.82516808E+03  d E =-.825168E+03  mag=    -0.0000
  13 F= -.82516585E+03 E0= -.82516585E+03  d E =-.825166E+03  mag=    -0.0001
  14 F= -.82516859E+03 E0= -.82516859E+03  d E =-.825169E+03  mag=     0.0000
  15 F= -.82516726E+03 E0= -.82516726E+03  d E =-.825167E+03  mag=     0.0001
   1 F= -.82516934E+03 E0= -.82516934E+03  d E =-.169565E-14  mag=     0.0000

       N       E                     dE             d eps       ncg     rms          rms(c)
...
DAV:   4    -0.825171316264E+03    0.23338E-01   -0.10339E-01   920   0.626E-01    0.699E-01
DAV:   5    -0.825170901963E+03    0.41430E-03   -0.42975E-02  1192   0.421E-01    0.495E-01
DAV:   6    -0.825170293820E+03    0.60814E-03   -0.42619E-03  1168   0.195E-01    0.300E-01
DAV:   7    -0.825169748511E+03    0.54531E-03   -0.17139E-03   896   0.105E-01    0.123E-01
DAV:   8    -0.825169387975E+03    0.36054E-03   -0.14592E-03   832   0.864E-02    0.707E-02
DAV:   9    -0.825169339018E+03    0.48958E-04   -0.48085E-04   712   0.600E-02
   1 F= -.82516934E+03 E0= -.82516934E+03  d E =-.169565E-14  mag=     0.0000

  free  energy   TOTEN  =      -825.1693390175 eV
  energy  without entropy=     -825.1693390175  energy(sigma->0) =     -825.16933902
```

It has 2 electrons more than the nominal charges would give. It started from PET-OMat's structure, with the bonds round one or two ions bent to hold the extra charge, slightly shaken. In 17 steps F fell by 1.22 eV, E0 ended at −825.1693 eV, and the largest force ended at 0.036 eV/Å. The cell's moment is 0.00 μB, against 0.00 without the defect. The relaxation and the second sampling of k took 36 min of wall time on 16 CPU cores.

Its atoms are Li 1 to 12, Fe 13 to 18, Br 19 to 60 and Sn 61 to 64. These are the relaxed atoms nearest to the defect, and any others that moved far, with the moments that VASP found in their spheres.

| Atom | From the defect (Å) | Offset x, y, z (Å) | Moved (Å) | Moment (μB) |
|---|---|---|---|---|
| Sn64 (the defect's) | 0.00 | 0.00 0.00 0.00 |  | −0.01 |
| Br52 | 2.84 | 0.62 2.77 −0.07 | 0.38 | −0.10 |
| Br50 | 2.84 | 0.63 −1.13 −2.53 | 0.53 | −0.12 |
| Br47 | 2.88 | 1.89 −0.89 1.99 | 0.44 | 0.10 |
| Br51 | 3.03 | −2.79 0.64 −0.98 | 0.08 | 0.15 |
| Br34 | 3.14 | −1.76 −2.47 0.84 | 0.04 | 0.15 |
| Br60 | 3.20 | −1.70 0.86 2.57 | 0.14 | 0.14 |
| Fe17 | 3.26 | −3.02 −0.49 1.12 | 0.30 | 3.98 |
| Br23 | 3.88 | 3.70 0.62 −0.99 | 0.19 | 0.17 |
| Li9 | 4.06 | −1.97 −0.51 −3.52 | 0.38 | 0.00 |
| Li6 | 4.15 | 0.54 −3.39 2.32 | 0.35 | 0.00 |
| Fe13 | 4.25 | 4.09 −0.44 1.05 | 0.18 | 3.98 |
| Fe16 | 4.34 | 1.69 −3.28 −2.29 | 0.23 | −3.98 |
| Br58 | 4.35 | −0.57 2.13 −3.75 | 0.10 | −0.15 |
| Li10 | 4.39 | −0.52 3.71 2.28 | 0.31 | 0.00 |

These pairs are much closer than any of their kind in the perfect crystal: Fe–Sn at 3.26 Å.

VASP's levels round the last filled one were these, in eV.

```
 spin component 1
 k-point     1 :       0.2300    0.2700    0.3330
  band No.  band energies     occupation
    199      -0.2463      1.00000
    200      -0.2110      1.00000
    201      -0.1876      1.00000
    202      -0.1488      1.00000
    203      -0.1207      1.00000
    204       0.1926      1.00000
    205       1.8030      0.00000
    206       1.8748      0.00000
    207       1.9067      0.00000
    208       1.9152      0.00000
    209       1.9288      0.00000
    210       1.9559      0.00000
 spin component 2
 k-point     1 :       0.2300    0.2700    0.3330
  band No.  band energies     occupation
    199      -0.2444      1.00000
    200      -0.2115      1.00000
    201      -0.1600      1.00000
    202      -0.1440      1.00000
    203      -0.1017      1.00000
    204       0.2291      1.00000
    205       1.5847      0.00000
    206       1.6529      0.00000
    207       1.6565      0.00000
    208       1.7103      0.00000
    209       1.7360      0.00000
    210       1.8790      0.00000
```

The mean potential at the atoms differs from the perfect cell's so that −0.218 eV is added to each, and the perfect cell's highest filled level, −0.340 eV, is taken away. The shares are from VASP's projections on the atoms.

| Spin | Band | Level (eV) | Filling | Atoms spanned | Largest shares |
|---|---|---|---|---|---|
| up | 204 | 0.32 | 1.00 | 9.9 | Sn64 22%, Br47 12%, Br52 10% |
| up | 205 | 1.93 | 0.00 | 2.6 | Fe18 49%, Fe16 38%, Br58 3% |
| up | 206 | 2.00 | 0.00 | 1.7 | Fe16 76%, Fe18 7%, Br38 5% |
| up | 207 | 2.03 | 0.00 | 2.6 | Fe18 54%, Fe16 31%, Br22 4% |
| up | 208 | 2.04 | 0.00 | 2.7 | Fe18 45%, Fe16 40%, Br22 3% |
| up | 209 | 2.05 | 0.00 | 2.6 | Fe18 53%, Fe16 33%, Br21 4% |
| down | 204 | 0.35 | 1.00 | 8.4 | Sn64 24%, Br50 14%, Br52 12% |
| down | 205 | 1.71 | 0.00 | 1.6 | Fe17 78%, Br33 7%, Br34 4% |
| down | 206 | 1.78 | 0.00 | 1.4 | Fe17 85%, Br51 5%, Br60 4% |
| down | 207 | 1.78 | 0.00 | 1.5 | Fe17 82%, Br60 5%, Br51 5% |
| down | 208 | 1.83 | 0.00 | 1.5 | Fe17 81%, Fe13 6%, Br33 5% |
| down | 209 | 1.86 | 0.00 | 1.5 | Fe17 81%, Br33 6%, Br34 6% |
| down | 210 | 2.00 | 0.00 | 1.5 | Fe13 82%, Br32 5%, Br23 4% |

VASP's potentials at the atoms were these, in eV.

```
       1 -30.3418       2 -30.1853       3 -30.0447       4 -30.0669       5 -30.1848
       6 -30.4632       7 -30.1164       8 -30.0896       9 -30.4140      10 -30.2648
      11 -30.1196      12 -30.1981      13 -55.9041      14 -55.6171      15 -55.6325
      16 -55.9217      17 -56.1971      18 -55.9146      19 -68.6641      20 -68.5150
      21 -68.8226      22 -68.7532      23 -68.8250      24 -68.4751      25 -68.6663
      26 -68.6436      27 -68.7226      28 -68.7068      29 -68.6621      30 -68.6405
      31 -68.7438      32 -68.8742      33 -69.1442      34 -69.2658      35 -68.6777
      36 -68.5050      37 -68.4731      38 -68.7967      39 -68.7258      40 -68.7068
      41 -68.6533      42 -68.6970      43 -68.7156      44 -68.8336      45 -68.6937
      46 -68.7330      47 -69.4701      48 -68.7719      49 -68.8507      50 -69.4455
      51 -69.3087      52 -69.3760      53 -68.7260      54 -68.6926      55 -68.6733
      56 -68.7712      57 -68.7118      58 -68.9018      59 -68.7708      60 -69.2948
      61-111.9650      62-111.9168      63-111.9053      64-111.6082
```

The point-charge model gives +0.962 eV for the images. Beyond 5.11 Å the 42 far atoms' potentials differ from the model's by −0.179 V, with a scatter of 0.092 V. So E_corr = 0.962 − (+2)(−0.179) = +1.320 eV.

E_defect − E_perfect = −825.1693 − (−798.0098) = −27.160 eV.

With the second sampling of k the same atoms gave this.

```
   1 F= -.82515838E+03 E0= -.82515838E+03  d E =-.662667E-17  mag=    -0.0000
```

There the difference is −825.1584 − (−798.0107) = −27.148 eV. The error bar is √(0.012² + 0.183² + 0.003²), which is rounded to 0.19 eV.

Against the pure elements, with E_F = 0, E_f = −27.160 + (1.320) − (−24.336) + (+2)(−0.259) = −2.02 ± 0.19 eV. It becomes −2.02 − (−3.91) = 1.89 eV when Br-rich and −2.02 − (−2.78) = 0.76 eV when Br-poor.

Another start, started with one Sn reduced by two, ended at nearly the same energy, in 56 min of wall time on 16 CPU cores.

```
1 F= -.82516630E+03 E0= -.82516630E+03  d E =-.102526E-18  mag=     0.0052
```

##### Its transition levels

Of these states, that at +2 is lowest for every Fermi level in the gap.

#### The Sn-on-Li antisite, on site Li1

##### Charge +3

VASP printed this energy after each step of the relaxation, in eV, and then these last iterations.

```
   1 F= -.81966152E+03 E0= -.81966152E+03  d E =-.112222E-04  mag=    -0.0000
   1 F= -.82033490E+03 E0= -.82033490E+03  d E =-.820335E+03  mag=     0.0000
   2 F= -.82050999E+03 E0= -.82050999E+03  d E =-.820510E+03  mag=     0.0000
   3 F= -.82062740E+03 E0= -.82062740E+03  d E =-.820627E+03  mag=    -0.0000
   4 F= -.82065421E+03 E0= -.82065421E+03  d E =-.820654E+03  mag=     0.0000
   5 F= -.82067215E+03 E0= -.82067215E+03  d E =-.820672E+03  mag=     0.0000
   6 F= -.82067830E+03 E0= -.82067830E+03  d E =-.820678E+03  mag=     0.0000
   7 F= -.82068687E+03 E0= -.82068687E+03  d E =-.820687E+03  mag=     0.0000
   8 F= -.82068415E+03 E0= -.82068415E+03  d E =-.820684E+03  mag=     0.0000
   9 F= -.82068933E+03 E0= -.82068933E+03  d E =-.820689E+03  mag=    -0.0000
  10 F= -.82068222E+03 E0= -.82068222E+03  d E =-.820682E+03  mag=     0.0000
  11 F= -.82069113E+03 E0= -.82069113E+03  d E =-.820691E+03  mag=     0.0000
  12 F= -.82069184E+03 E0= -.82069184E+03  d E =-.820692E+03  mag=     0.0000
  13 F= -.82069009E+03 E0= -.82069009E+03  d E =-.820690E+03  mag=     0.0000
  14 F= -.82069155E+03 E0= -.82069155E+03  d E =-.820692E+03  mag=     0.0000
   1 F= -.82068537E+03 E0= -.82068537E+03  d E =-.253951E-16  mag=     0.0000

       N       E                     dE             d eps       ncg     rms          rms(c)
...
DAV:   7    -0.820687457772E+03    0.74900E-02   -0.16597E-02  1016   0.374E-01    0.867E-01
DAV:   8    -0.820685656889E+03    0.18009E-02   -0.15744E-02  1008   0.300E-01    0.201E-01
DAV:   9    -0.820685721838E+03   -0.64949E-04   -0.35476E-03  1080   0.155E-01    0.156E-01
DAV:  10    -0.820685563539E+03    0.15830E-03   -0.28779E-04   544   0.630E-02    0.117E-01
DAV:  11    -0.820685387306E+03    0.17623E-03   -0.55618E-04   736   0.669E-02    0.904E-02
DAV:  12    -0.820685365534E+03    0.21772E-04   -0.50821E-04   704   0.556E-02
   1 F= -.82068537E+03 E0= -.82068537E+03  d E =-.253951E-16  mag=     0.0000

  free  energy   TOTEN  =      -820.6853655341 eV
  energy  without entropy=     -820.6853655341  energy(sigma->0) =     -820.68536553
```

At this charge every ion could keep its nominal one. It started from the perfect crystal's positions, slightly shaken. In 16 steps F fell by 1.02 eV, E0 ended at −820.6854 eV, and the largest force ended at 0.137 eV/Å. The cell's moment is 0.00 μB, against 0.00 without the defect. The relaxation and the second sampling of k took 27 min of wall time on 16 CPU cores.

Its atoms are Li 1 to 11, Fe 12 to 17, Br 18 to 59 and Sn 60 to 63. These are the relaxed atoms nearest to the defect, and any others that moved far, with the moments that VASP found in their spheres.

| Atom | From the defect (Å) | Offset x, y, z (Å) | Moved (Å) | Moment (μB) |
|---|---|---|---|---|
| Sn62 (the defect's) | 0.00 | 0.00 0.00 0.00 | 0.08 | 0.00 |
| Br50 | 2.64 | −1.12 1.07 2.14 | 0.08 | 0.06 |
| Br42 | 2.66 | 1.05 −0.87 −2.28 | 0.17 | −0.01 |
| Br49 | 2.66 | 2.24 −0.61 1.30 | 0.14 | −0.08 |
| Br34 | 2.66 | −0.99 −2.43 0.45 | 0.16 | −0.06 |
| Br38 | 2.66 | −2.14 0.75 −1.39 | 0.19 | 0.00 |
| Br57 | 2.70 | 1.08 2.40 −0.61 | 0.08 | −0.07 |
| Li7 | 4.11 | −0.01 −3.54 −2.08 | 0.21 | 0.00 |
| Sn63 | 4.17 | −1.19 −0.15 −3.99 | 0.21 | 0.00 |
| Li10 | 4.20 | −1.33 3.44 −2.01 | 0.23 | 0.00 |
| Fe16 | 4.46 | −1.04 −0.18 4.33 | 0.12 | 3.98 |
| Fe15 | 4.48 | 3.30 −2.85 1.02 | 0.07 | −3.98 |
| Fe13 | 4.55 | −3.46 −2.75 1.06 | 0.09 | −3.98 |
| Fe17 | 4.56 | 2.21 3.82 1.15 | 0.14 | −3.98 |

VASP's levels round the last filled one were these, in eV.

```
 spin component 1
 k-point     1 :       0.2300    0.2700    0.3330
  band No.  band energies     occupation
    198      -0.2419      1.00000
    199      -0.2192      1.00000
    200      -0.1774      1.00000
    201      -0.1234      1.00000
    202      -0.1050      1.00000
    203      -0.0536      1.00000
    204       0.9246      0.00000
    205       1.6517      0.00000
    206       1.7155      0.00000
    207       1.7423      0.00000
    208       1.7761      0.00000
    209       1.8089      0.00000
 spin component 2
 k-point     1 :       0.2300    0.2700    0.3330
  band No.  band energies     occupation
    198      -0.2775      1.00000
    199      -0.2452      1.00000
    200      -0.2137      1.00000
    201      -0.1644      1.00000
    202      -0.1423      1.00000
    203      -0.0811      1.00000
    204       1.0486      0.00000
    205       1.7418      0.00000
    206       1.8045      0.00000
    207       1.8117      0.00000
    208       1.9029      0.00000
    209       1.9474      0.00000
```

The mean potential at the atoms differs from the perfect cell's so that −0.123 eV is added to each, and the perfect cell's highest filled level, −0.340 eV, is taken away. The shares are from VASP's projections on the atoms.

| Spin | Band | Level (eV) | Filling | Atoms spanned | Largest shares |
|---|---|---|---|---|---|
| up | 202 | 0.11 | 1.00 | 14.3 | Br19 18%, Br22 9%, Br47 8% |
| up | 203 | 0.16 | 1.00 | 10.9 | Br47 25%, Br36 10%, Br22 8% |
| up | 204 | 1.14 | 0.00 | 8 | Sn62 28%, Fe15 12%, Br50 9% |
| up | 205 | 1.87 | 0.00 | 1.6 | Fe15 78%, Br49 4%, Fe17 4% |
| up | 206 | 1.93 | 0.00 | 2.5 | Fe15 60%, Fe13 19%, Sn63 3% |
| up | 207 | 1.96 | 0.00 | 1.9 | Fe15 71%, Fe13 12%, Br37 4% |
| up | 208 | 1.99 | 0.00 | 6.8 | Fe13 30%, Sn63 18%, Fe17 8% |
| up | 209 | 2.03 | 0.00 | 3.9 | Fe13 42%, Fe17 20%, Fe15 19% |
| down | 203 | 0.14 | 1.00 | 11.1 | Br36 20%, Br21 16%, Br18 12% |
| down | 204 | 1.27 | 0.00 | 6.7 | Sn62 31%, Fe16 11%, Br49 9% |
| down | 205 | 1.96 | 0.00 | 3.7 | Fe16 48%, Sn63 18%, Br25 6% |
| down | 206 | 2.02 | 0.00 | 1.4 | Fe16 83%, Br59 4%, Br50 3% |
| down | 207 | 2.03 | 0.00 | 1.8 | Fe16 74%, Sn63 4%, Br32 4% |

VASP's potentials at the atoms were these, in eV.

```
       1 -30.2857       2 -30.4236       3 -30.0678       4 -30.1506       5 -30.2062
       6 -30.2417       7 -30.4057       8 -30.2484       9 -30.1436      10 -30.4085
      11 -30.0460      12 -55.6009      13 -55.9305      14 -55.6010      15 -56.1192
      16 -56.0201      17 -55.8886      18 -68.5548      19 -68.4685      20 -68.7950
      21 -68.6913      22 -68.4377      23 -68.7475      24 -68.7102      25 -69.2357
      26 -68.6613      27 -68.6376      28 -68.6815      29 -68.8766      30 -68.6383
      31 -68.5788      32 -68.9135      33 -68.8933      34 -69.9733      35 -68.8217
      36 -68.4466      37 -68.8629      38 -69.9142      39 -68.7108      40 -68.6452
      41 -69.1584      42 -69.9152      43 -69.0278      44 -69.1607      45 -68.6358
      46 -68.5897      47 -68.4388      48 -68.9996      49 -69.9555      50 -69.9467
      51 -68.7319      52 -68.7147      53 -68.6461      54 -69.2600      55 -68.6825
      56 -68.7396      57 -69.9173      58 -68.6884      59 -68.8722      60-111.9158
      61-111.8736      62-113.0622      63-112.4937
```

The point-charge model gives +2.163 eV for the images. Beyond 5.11 Å the 41 far atoms' potentials differ from the model's by −0.082 V, with a scatter of 0.129 V. So E_corr = 2.163 − (+3)(−0.082) = +2.408 eV.

E_defect − E_perfect = −820.6854 − (−798.0098) = −22.676 eV.

With the second sampling of k the same atoms gave this.

```
   1 F= -.82067916E+03 E0= -.82067916E+03  d E =-.494372E-17  mag=    -0.0000
```

There the difference is −820.6792 − (−798.0107) = −22.668 eV. The error bar is √(0.007² + 0.387² + 0.012²), which is rounded to 0.39 eV.

Against the pure elements, with E_F = 0, E_f = −22.676 + (2.408) + (−2.320) − (−24.336) + (+3)(−0.259) = 0.97 ± 0.39 eV. It becomes 0.97 + (−3.47) − (−3.91) = 1.42 eV when Br-rich and 0.97 + (−3.18) − (−2.78) = 0.56 eV when Br-poor.

##### Charge +2

VASP printed this energy after each step of the relaxation, in eV, and then these last iterations.

```
   1 F= -.81926902E+03 E0= -.81926902E+03  d E =-.235399E-13  mag=     1.0000
   1 F= -.81980026E+03 E0= -.81980026E+03  d E =-.819800E+03  mag=     1.0007
   2 F= -.81989645E+03 E0= -.81989645E+03  d E =-.819896E+03  mag=     1.0000
   3 F= -.81996449E+03 E0= -.81996449E+03  d E =-.819964E+03  mag=     1.0005
   4 F= -.81997540E+03 E0= -.81997540E+03  d E =-.819975E+03  mag=     0.9998
   5 F= -.81998488E+03 E0= -.81998488E+03  d E =-.819985E+03  mag=     0.9998
   6 F= -.81998960E+03 E0= -.81998960E+03  d E =-.819990E+03  mag=     1.0000
   7 F= -.81998739E+03 E0= -.81998739E+03  d E =-.819987E+03  mag=     1.0001
   8 F= -.81998787E+03 E0= -.81998787E+03  d E =-.819988E+03  mag=     1.0001
   9 F= -.81997574E+03 E0= -.81997574E+03  d E =-.819976E+03  mag=     0.9994
  10 F= -.81999103E+03 E0= -.81999103E+03  d E =-.819991E+03  mag=     0.9999
  11 F= -.81999251E+03 E0= -.81999251E+03  d E =-.819993E+03  mag=     1.0000
  12 F= -.81999197E+03 E0= -.81999197E+03  d E =-.819992E+03  mag=     1.0004
  13 F= -.81999257E+03 E0= -.81999257E+03  d E =-.819993E+03  mag=     0.9996
   1 F= -.81999116E+03 E0= -.81999116E+03  d E =-.741820E-13  mag=     1.0000

       N       E                     dE             d eps       ncg     rms          rms(c)
...
DAV:   7    -0.819993966418E+03    0.24715E-02   -0.39338E-03  1056   0.188E-01    0.430E-01
DAV:   8    -0.819991794883E+03    0.21715E-02   -0.54916E-03  1128   0.233E-01    0.127E-01
DAV:   9    -0.819991641110E+03    0.15377E-03   -0.28002E-03  1008   0.122E-01    0.136E-01
DAV:  10    -0.819991466258E+03    0.17485E-03   -0.16725E-04   528   0.626E-02    0.103E-01
DAV:  11    -0.819991254657E+03    0.21160E-03   -0.54546E-04   712   0.718E-02    0.572E-02
DAV:  12    -0.819991164966E+03    0.89691E-04   -0.58664E-04   760   0.716E-02
   1 F= -.81999116E+03 E0= -.81999116E+03  d E =-.741820E-13  mag=     1.0000

  free  energy   TOTEN  =      -819.9911649665 eV
  energy  without entropy=     -819.9911649665  energy(sigma->0) =     -819.99116497
```

It has 1 electron more than the nominal charges would give. It started from the perfect crystal's positions, with the bonds round one or two ions bent to hold the extra charge, slightly shaken. In 15 steps F fell by 0.72 eV, E0 ended at −819.9912 eV, and the largest force ended at 0.060 eV/Å. The cell's moment is 1.00 μB, against 0.00 without the defect. The relaxation and the second sampling of k took 31 min of wall time on 16 CPU cores.

Its atoms are Li 1 to 11, Fe 12 to 17, Br 18 to 59 and Sn 60 to 63. These are the relaxed atoms nearest to the defect, and any others that moved far, with the moments that VASP found in their spheres.

| Atom | From the defect (Å) | Offset x, y, z (Å) | Moved (Å) | Moment (μB) |
|---|---|---|---|---|
| Sn62 (the defect's) | 0.00 | 0.00 0.00 0.00 | 0.08 | 0.23 |
| Br50 | 2.76 | −1.19 1.11 2.23 | 0.14 | 0.18 |
| Br49 | 2.76 | 2.36 −0.65 1.28 | 0.16 | −0.03 |
| Br34 | 2.77 | −1.08 −2.52 0.38 | 0.05 | −0.02 |
| Br38 | 2.78 | −2.18 0.77 −1.53 | 0.06 | 0.07 |
| Br42 | 2.81 | 1.03 −0.91 −2.45 | 0.06 | 0.07 |
| Br57 | 2.82 | 1.13 2.50 −0.65 | 0.04 | −0.03 |
| Li7 | 4.08 | −0.03 −3.49 −2.10 | 0.17 | 0.00 |
| Sn63 | 4.13 | −1.15 −0.16 −3.96 | 0.15 | 0.00 |
| Li10 | 4.16 | −1.28 3.39 −2.05 | 0.16 | 0.00 |
| Fe16 | 4.47 | −1.06 −0.13 4.34 | 0.12 | 3.99 |
| Fe15 | 4.48 | 3.33 −2.83 0.99 | 0.07 | −3.96 |
| Br33 | 4.54 | 0.00 −2.15 4.00 | 0.06 | 0.20 |
| Fe13 | 4.57 | −3.46 −2.80 1.03 | 0.07 | −3.97 |

VASP's levels round the last filled one were these, in eV.

```
 spin component 1
 k-point     1 :       0.2300    0.2700    0.3330
  band No.  band energies     occupation
    199      -0.2600      1.00000
    200      -0.2129      1.00000
    201      -0.1720      1.00000
    202      -0.1552      1.00000
    203      -0.1069      1.00000
    204       0.4648      1.00000
    205       1.7296      0.00000
    206       1.7756      0.00000
    207       1.9042      0.00000
    208       1.9214      0.00000
    209       1.9411      0.00000
    210       1.9641      0.00000
 spin component 2
 k-point     1 :       0.2300    0.2700    0.3330
  band No.  band energies     occupation
    198      -0.3163      1.00000
    199      -0.2653      1.00000
    200      -0.2545      1.00000
    201      -0.2078      1.00000
    202      -0.1786      1.00000
    203      -0.1151      1.00000
    204       0.8859      0.00000
    205       1.8513      0.00000
    206       1.8847      0.00000
    207       1.9038      0.00000
    208       1.9681      0.00000
    209       2.0032      0.00000
```

The mean potential at the atoms differs from the perfect cell's so that −0.141 eV is added to each, and the perfect cell's highest filled level, −0.340 eV, is taken away. The shares are from VASP's projections on the atoms.

| Spin | Band | Level (eV) | Filling | Atoms spanned | Largest shares |
|---|---|---|---|---|---|
| up | 204 | 0.66 | 1.00 | 8.4 | Sn62 27%, Br50 11%, Br42 9% |
| up | 205 | 1.93 | 0.00 | 2.2 | Fe15 65%, Fe13 17%, Br43 4% |
| up | 206 | 1.98 | 0.00 | 4 | Fe13 35%, Fe17 32%, Fe15 16% |
| down | 203 | 0.08 | 1.00 | 11.5 | Br36 20%, Br21 15%, Br18 9% |
| down | 204 | 1.09 | 0.00 | 6.8 | Sn62 31%, Br49 10%, Br38 9% |
| down | 205 | 2.05 | 0.00 | 2 | Fe16 70%, Sn63 7%, Br32 4% |

VASP's potentials at the atoms were these, in eV.

```
       1 -30.3308       2 -30.4115       3 -30.1521       4 -30.2252       5 -30.2915
       6 -30.3221       7 -30.4047       8 -30.2727       9 -30.2502      10 -30.3888
      11 -30.1204      12 -55.6587      13 -55.8541      14 -55.6547      15 -55.9174
      16 -55.9654      17 -55.8217      18 -68.6648      19 -68.5332      20 -68.7972
      21 -68.6883      22 -68.5088      23 -68.7106      24 -68.7660      25 -69.1050
      26 -68.7298      27 -68.7231      28 -68.7431      29 -68.8659      30 -68.7245
      31 -68.6826      32 -68.9027      33 -68.8663      34 -69.6624      35 -68.7528
      36 -68.5072      37 -68.7575      38 -69.6568      39 -68.7834      40 -68.7458
      41 -69.0726      42 -69.6118      43 -68.9271      44 -69.0850      45 -68.6922
      46 -68.6480      47 -68.5157      48 -68.9313      49 -69.6177      50 -69.5004
      51 -68.6750      52 -68.7768      53 -68.7136      54 -69.1090      55 -68.7585
      56 -68.7843      57 -69.5845      58 -68.7587      59 -68.8780      60-111.9997
      61-111.9686      62-112.1901      63-112.4016
```

The point-charge model gives +0.962 eV for the images. Beyond 5.11 Å the 41 far atoms' potentials differ from the model's by −0.115 V, with a scatter of 0.088 V. So E_corr = 0.962 − (+2)(−0.115) = +1.192 eV.

E_defect − E_perfect = −819.9912 − (−798.0098) = −21.981 eV.

With the second sampling of k the same atoms gave this.

```
   1 F= -.81997962E+03 E0= -.81997962E+03  d E =-.163398E-18  mag=     1.0000
```

There the difference is −819.9796 − (−798.0107) = −21.969 eV. The error bar is √(0.012² + 0.176² + 0.003²), which is rounded to 0.18 eV.

Against the pure elements, with E_F = 0, E_f = −21.981 + (1.192) + (−2.320) − (−24.336) + (+2)(−0.259) = 0.71 ± 0.18 eV. It becomes 0.71 + (−3.47) − (−3.91) = 1.15 eV when Br-rich and 0.71 + (−3.18) − (−2.78) = 0.30 eV when Br-poor.

##### Charge +1

VASP printed this energy after each step of the relaxation, in eV, and then these last iterations.

```
   1 F= -.81864590E+03 E0= -.81864590E+03  d E =-.923310E-23  mag=    -0.0004
   1 F= -.81925195E+03 E0= -.81925195E+03  d E =-.819252E+03  mag=     0.0018
   2 F= -.81930301E+03 E0= -.81930301E+03  d E =-.819303E+03  mag=     0.0000
   3 F= -.81934006E+03 E0= -.81934006E+03  d E =-.819340E+03  mag=     0.0004
   4 F= -.81934700E+03 E0= -.81934700E+03  d E =-.819347E+03  mag=    -0.0004
   5 F= -.81934949E+03 E0= -.81934949E+03  d E =-.819349E+03  mag=    -0.0008
   6 F= -.81935276E+03 E0= -.81935276E+03  d E =-.819353E+03  mag=     0.0002
   7 F= -.81932260E+03 E0= -.81932260E+03  d E =-.819323E+03  mag=     0.0005
   8 F= -.81935359E+03 E0= -.81935359E+03  d E =-.819354E+03  mag=    -0.0004
   9 F= -.81935546E+03 E0= -.81935546E+03  d E =-.819355E+03  mag=     0.0001
  10 F= -.81935118E+03 E0= -.81935118E+03  d E =-.819351E+03  mag=    -0.0005
  11 F= -.81935551E+03 E0= -.81935551E+03  d E =-.819356E+03  mag=     0.0002
  12 F= -.81935370E+03 E0= -.81935370E+03  d E =-.819354E+03  mag=     0.0002
   1 F= -.81935647E+03 E0= -.81935647E+03  d E =-.431823E-13  mag=    -0.0000

       N       E                     dE             d eps       ncg     rms          rms(c)
...
DAV:   4    -0.819354895125E+03    0.48167E-01   -0.23417E-01   936   0.959E-01    0.883E-01
DAV:   5    -0.819358765462E+03   -0.38703E-02   -0.76026E-02  1160   0.596E-01    0.796E-01
DAV:   6    -0.819358542065E+03    0.22340E-03   -0.42245E-03  1280   0.243E-01    0.417E-01
DAV:   7    -0.819356862897E+03    0.16792E-02   -0.33064E-03  1072   0.176E-01    0.259E-01
DAV:   8    -0.819356505851E+03    0.35705E-03   -0.33558E-03  1024   0.139E-01    0.102E-01
DAV:   9    -0.819356473634E+03    0.32217E-04   -0.53585E-04   728   0.666E-02
   1 F= -.81935647E+03 E0= -.81935647E+03  d E =-.431823E-13  mag=    -0.0000

  free  energy   TOTEN  =      -819.3564736338 eV
  energy  without entropy=     -819.3564736338  energy(sigma->0) =     -819.35647363
```

It has 2 electrons more than the nominal charges would give. It started from the perfect crystal's positions, with the bonds round one or two ions bent to hold the extra charge, slightly shaken. In 14 steps F fell by 0.71 eV, E0 ended at −819.3565 eV, and the largest force ended at 0.036 eV/Å. The cell's moment is 0.00 μB, against 0.00 without the defect. The relaxation and the second sampling of k took 28 min of wall time on 16 CPU cores.

Its atoms are Li 1 to 11, Fe 12 to 17, Br 18 to 59 and Sn 60 to 63. These are the relaxed atoms nearest to the defect, and any others that moved far, with the moments that VASP found in their spheres.

| Atom | From the defect (Å) | Offset x, y, z (Å) | Moved (Å) | Moment (μB) |
|---|---|---|---|---|
| Sn62 (the defect's) | 0.00 | 0.00 0.00 0.00 | 0.13 | −0.02 |
| Br49 | 2.88 | 2.51 −0.70 1.23 | 0.28 | −0.14 |
| Br50 | 2.89 | −1.20 1.16 2.35 | 0.31 | 0.14 |
| Br34 | 2.92 | −1.10 −2.69 0.29 | 0.17 | −0.11 |
| Br42 | 2.97 | 1.01 −0.97 −2.62 | 0.12 | 0.00 |
| Br38 | 2.97 | −2.26 0.79 −1.76 | 0.14 | −0.01 |
| Br57 | 2.97 | 1.21 2.59 −0.81 | 0.20 | −0.12 |
| Li7 | 4.09 | −0.06 −3.47 −2.17 | 0.13 | 0.00 |
| Li10 | 4.13 | −1.23 3.31 −2.15 | 0.12 | 0.00 |
| Sn63 | 4.17 | −1.16 −0.18 −4.00 | 0.13 | 0.00 |
| Fe16 | 4.47 | −1.07 −0.13 4.34 | 0.17 | 3.98 |
| Br33 | 4.50 | 0.00 −2.15 3.95 | 0.06 | 0.17 |
| Br35 | 4.54 | −4.34 −0.71 1.11 | 0.07 | −0.18 |
| Fe15 | 4.54 | 3.38 −2.88 0.95 | 0.12 | −3.98 |

VASP's levels round the last filled one were these, in eV.

```
 spin component 1
 k-point     1 :       0.2300    0.2700    0.3330
  band No.  band energies     occupation
    199      -0.2766      1.00000
    200      -0.2427      1.00000
    201      -0.2160      1.00000
    202      -0.1810      1.00000
    203      -0.1510      1.00000
    204       0.3810      1.00000
    205       1.8530      0.00000
    206       1.8771      0.00000
    207       1.9773      0.00000
    208       1.9925      0.00000
    209       1.9969      0.00000
    210       2.0165      0.00000
 spin component 2
 k-point     1 :       0.2300    0.2700    0.3330
  band No.  band energies     occupation
    199      -0.2985      1.00000
    200      -0.2825      1.00000
    201      -0.2463      1.00000
    202      -0.2049      1.00000
    203      -0.1455      1.00000
    204       0.4248      1.00000
    205       1.9611      0.00000
    206       2.0143      0.00000
    207       2.0358      0.00000
    208       2.0693      0.00000
    209       2.1058      0.00000
    210       2.1342      0.00000
```

The mean potential at the atoms differs from the perfect cell's so that −0.163 eV is added to each, and the perfect cell's highest filled level, −0.340 eV, is taken away. The shares are from VASP's projections on the atoms.

| Spin | Band | Level (eV) | Filling | Atoms spanned | Largest shares |
|---|---|---|---|---|---|
| up | 204 | 0.56 | 1.00 | 9.2 | Sn62 24%, Br50 13%, Br42 8% |
| up | 205 | 2.03 | 0.00 | 3.3 | Fe13 45%, Fe15 29%, Fe17 11% |
| up | 206 | 2.05 | 0.00 | 3 | Fe15 52%, Fe17 24%, Fe13 8% |
| down | 204 | 0.60 | 1.00 | 8.2 | Sn62 26%, Br49 11%, Br50 10% |
| down | 205 | 2.14 | 0.00 | 1.8 | Fe16 74%, Br33 6%, Br50 3% |

VASP's potentials at the atoms were these, in eV.

```
       1 -30.4253       2 -30.3367       3 -30.2416       4 -30.2693       5 -30.3911
       6 -30.3820       7 -30.3774       8 -30.2708       9 -30.3811      10 -30.3635
      11 -30.1951      12 -55.7048      13 -55.8306      14 -55.7023      15 -55.8539
      16 -55.8099      17 -55.8148      18 -68.7316      19 -68.6192      20 -68.8224
      21 -68.7008      22 -68.5796      23 -68.6982      24 -68.8390      25 -68.9694
      26 -68.8099      27 -68.8020      28 -68.8112      29 -68.8698      30 -68.8130
      31 -68.7647      32 -68.8412      33 -68.7444      34 -69.2455      35 -68.7411
      36 -68.5666      37 -68.7138      38 -69.2474      39 -68.8431      40 -68.8213
      41 -68.9585      42 -69.2378      43 -68.9028      44 -68.9775      45 -68.7640
      46 -68.7311      47 -68.6097      48 -68.9168      49 -69.1702      50 -69.0810
      51 -68.6887      52 -68.8420      53 -68.7986      54 -68.9761      55 -68.8333
      56 -68.8509      57 -69.2129      58 -68.8249      59 -68.8474      60-112.0812
      61-112.0568      62-111.3852      63-112.2672
```

The point-charge model gives +0.240 eV for the images. Beyond 5.11 Å the 41 far atoms' potentials differ from the model's by −0.151 V, with a scatter of 0.043 V. So E_corr = 0.240 − (+1)(−0.151) = +0.391 eV.

E_defect − E_perfect = −819.3565 − (−798.0098) = −21.347 eV.

With the second sampling of k the same atoms gave this.

```
   1 F= -.81934117E+03 E0= -.81934117E+03  d E =-.494763E-17  mag=    -0.0000
```

There the difference is −819.3412 − (−798.0107) = −21.330 eV. The error bar is √(0.016² + 0.043² + 0.003²), which is rounded to 0.05 eV.

Against the pure elements, with E_F = 0, E_f = −21.347 + (0.391) + (−2.320) − (−24.336) + (+1)(−0.259) = 0.80 ± 0.05 eV. It becomes 0.80 + (−3.47) − (−3.91) = 1.25 eV when Br-rich and 0.80 + (−3.18) − (−2.78) = 0.39 eV when Br-poor.

Another start, started with one Sn reduced by two, ended at nearly the same energy, in 24 min of wall time on 16 CPU cores.

```
1 F= -.81935640E+03 E0= -.81935640E+03  d E =-.988816E-15  mag=    -0.0000
```

##### Its transition levels

Its lowest states cross where E_F = (0.80 − (0.71))/1 = 0.09 eV, from +2 to +1. This leaves out charge 0, for which no run reached a usable energy, and which could add a level or replace one.

#### The Sn-on-Fe antisite, on site Fe1

##### Charge +1

VASP printed this energy after each step of the relaxation, in eV, and then these last iterations.

```
   1 F= -.80989798E+03 E0= -.80989798E+03  d E =-.802734E-34  mag=    -5.0000
   1 F= -.81030161E+03 E0= -.81030161E+03  d E =-.810302E+03  mag=    -5.0001
   2 F= -.81040095E+03 E0= -.81040095E+03  d E =-.810401E+03  mag=    -4.9999
   3 F= -.81042338E+03 E0= -.81042338E+03  d E =-.810423E+03  mag=    -4.9999
   4 F= -.81046044E+03 E0= -.81046044E+03  d E =-.810460E+03  mag=    -5.0000
   5 F= -.81047458E+03 E0= -.81047458E+03  d E =-.810475E+03  mag=    -4.9999
   6 F= -.81047078E+03 E0= -.81047078E+03  d E =-.810471E+03  mag=    -5.0001
   7 F= -.81048525E+03 E0= -.81048525E+03  d E =-.810485E+03  mag=    -5.0001
   8 F= -.81047984E+03 E0= -.81047984E+03  d E =-.810480E+03  mag=    -5.0000
   9 F= -.81048802E+03 E0= -.81048802E+03  d E =-.810488E+03  mag=    -5.0000
  10 F= -.81048885E+03 E0= -.81048885E+03  d E =-.810489E+03  mag=    -5.0000
  11 F= -.81048800E+03 E0= -.81048800E+03  d E =-.810488E+03  mag=    -5.0000
  12 F= -.81048842E+03 E0= -.81048842E+03  d E =-.810488E+03  mag=    -4.9999
  13 F= -.81048600E+03 E0= -.81048600E+03  d E =-.810486E+03  mag=    -5.0000
  14 F= -.81048891E+03 E0= -.81048891E+03  d E =-.810489E+03  mag=    -5.0000
   1 F= -.81048891E+03 E0= -.81048891E+03  d E =-.484000E-33  mag=    -5.0000

       N       E                     dE             d eps       ncg     rms          rms(c)
DAV:   1    -0.810488916983E+03   -0.81049E+03   -0.93141E-05   488   0.640E-02    0.539E-02
DAV:   2    -0.810488909344E+03    0.76395E-05   -0.11345E-04   480   0.700E-02    0.365E-02
DAV:   3    -0.810488912805E+03   -0.34610E-05   -0.36896E-05   456   0.218E-02    0.121E-02
DAV:   4    -0.810488912574E+03    0.23062E-06   -0.10329E-05   440   0.139E-02
   1 F= -.81048891E+03 E0= -.81048891E+03  d E =-.484000E-33  mag=    -5.0000

  free  energy   TOTEN  =      -810.4889125743 eV
  energy  without entropy=     -810.4889125743  energy(sigma->0) =     -810.48891257
```

At this charge every ion could keep its nominal one. It started from the perfect crystal's positions, slightly shaken. In 16 steps F fell by 0.59 eV, E0 ended at −810.4889 eV, and the largest force ended at 0.054 eV/Å. The cell's moment is −5.00 μB, against 0.00 without the defect. The relaxation and the second sampling of k took 30 min of wall time on 16 CPU cores.

Its atoms are Li 1 to 12, Fe 13 to 17, Br 18 to 59 and Sn 60 to 63. These are the relaxed atoms nearest to the defect, and any others that moved far, with the moments that VASP found in their spheres.

| Atom | From the defect (Å) | Offset x, y, z (Å) | Moved (Å) | Moment (μB) |
|---|---|---|---|---|
| Sn62 (the defect's) | 0.00 | 0.00 0.00 0.00 | 0.06 | 0.00 |
| Br33 | 2.45 | 1.08 −2.19 −0.20 | 0.14 | 0.00 |
| Br50 | 2.45 | −0.04 1.25 −2.11 | 0.17 | 0.00 |
| Br59 | 2.47 | 1.03 1.37 1.78 | 0.11 | 0.00 |
| Br32 | 2.48 | −2.39 −0.28 0.63 | 0.16 | 0.00 |
| Br46 | 4.46 | 4.39 −0.28 0.70 | 0.04 | 0.12 |
| Br51 | 4.46 | 3.26 2.84 −1.12 | 0.03 | −0.16 |
| Br49 | 4.51 | 3.31 −0.58 −3.02 | 0.03 | −0.17 |
| Br34 | 4.51 | −0.04 −2.37 −3.84 | 0.03 | −0.13 |
| Li9 | 4.54 | 1.10 0.00 −4.40 | 0.20 | 0.00 |
| Br23 | 4.54 | −2.28 −3.76 −1.13 | 0.04 | −0.17 |
| Br35 | 4.55 | −3.34 −0.60 −3.04 | 0.03 | −0.18 |
| Br44 | 4.56 | −1.21 −3.54 2.60 | 0.06 | 0.00 |
| Br47 | 4.56 | −0.06 4.56 −0.10 | 0.03 | 0.17 |

VASP's levels round the last filled one were these, in eV.

```
 spin component 1
 k-point     1 :       0.2300    0.2700    0.3330
  band No.  band energies     occupation
    193      -0.3739      1.00000
    194      -0.3342      1.00000
    195      -0.3223      1.00000
    196      -0.2887      1.00000
    197      -0.2304      1.00000
    198      -0.2164      1.00000
    199       1.9901      0.00000
    200       2.0305      0.00000
    201       2.0514      0.00000
    202       2.0576      0.00000
    203       2.0709      0.00000
    204       2.0850      0.00000
 spin component 2
 k-point     1 :       0.2300    0.2700    0.3330
  band No.  band energies     occupation
    198      -0.3650      1.00000
    199      -0.3066      1.00000
    200      -0.2774      1.00000
    201      -0.2564      1.00000
    202      -0.2369      1.00000
    203      -0.1823      1.00000
    204       2.0003      0.00000
    205       2.0381      0.00000
    206       2.0403      0.00000
    207       2.0521      0.00000
    208       2.0618      0.00000
    209       2.0859      0.00000
```

The mean potential at the atoms differs from the perfect cell's so that −0.116 eV is added to each, and the perfect cell's highest filled level, −0.340 eV, is taken away. The shares are from VASP's projections on the atoms.

| Spin | Band | Level (eV) | Filling | Atoms spanned | Largest shares |
|---|---|---|---|---|---|
| up | 198 | 0.01 | 1.00 | 14.2 | Br36 16%, Br37 14%, Br47 8% |
| up | 199 | 2.21 | 0.00 | 3.6 | Fe16 45%, Fe17 22%, Fe14 15% |
| down | 203 | 0.04 | 1.00 | 15.4 | Br21 14%, Br36 12%, Br23 8% |
| down | 204 | 2.22 | 0.00 | 2.6 | Fe13 50%, Fe15 35%, Br31 3% |

VASP's potentials at the atoms were these, in eV.

```
       1 -30.3925       2 -30.4878       3 -30.2866       4 -30.3067       5 -30.3941
       6 -30.5078       7 -30.3021       8 -30.3807       9 -30.4972      10 -30.4270
      11 -30.3062      12 -30.3361      13 -55.8220      14 -55.7700      15 -55.8103
      16 -55.8223      17 -55.7849      18 -68.8574      19 -68.7293      20 -68.7873
      21 -68.6605      22 -68.6643      23 -68.6494      24 -68.8488      25 -68.8728
      26 -68.8955      27 -68.8704      28 -68.8543      29 -68.8169      30 -68.8750
      31 -68.8893      32 -69.7230      33 -69.6842      34 -68.8151      35 -68.6767
      36 -68.6658      37 -68.7036      38 -68.9050      39 -68.9022      40 -68.8325
      41 -68.9124      42 -68.9072      43 -68.8253      44 -68.9095      45 -68.8968
      46 -68.8874      47 -68.7099      48 -68.8436      49 -68.7352      50 -69.6310
      51 -68.6524      52 -68.8869      53 -68.8569      54 -68.8929      55 -68.9095
      56 -68.8829      57 -68.8449      58 -68.9410      59 -69.7705      60-112.1586
      61-112.1003      62-112.7493      63-112.1463
```

The point-charge model gives +0.240 eV for the images. Beyond 5.11 Å the 39 far atoms' potentials differ from the model's by −0.106 V, with a scatter of 0.024 V. So E_corr = 0.240 − (+1)(−0.106) = +0.347 eV.

E_defect − E_perfect = −810.4889 − (−798.0098) = −12.479 eV.

With the second sampling of k the same atoms gave this.

```
   1 F= -.81048373E+03 E0= -.81048373E+03  d E =-.401784E-19  mag=    -5.0000
```

There the difference is −810.4837 − (−798.0107) = −12.473 eV. The error bar is √(0.006² + 0.024² + 0.006²), which is rounded to 0.03 eV.

Against the pure elements, with E_F = 0, E_f = −12.479 + (0.347) + (−12.580) − (−24.336) + (+1)(−0.259) = −0.64 ± 0.03 eV. It becomes −0.64 + (−3.37) − (−3.91) = −0.09 eV when Br-rich and −0.64 + (−2.52) − (−2.78) = −0.38 eV when Br-poor.

##### Charge 0

VASP printed this energy after each step of the relaxation, in eV, and then these last iterations.

```
   1 F= -.80850748E+03 E0= -.80850748E+03  d E =-.284953E-14  mag=    -3.9984
   1 F= -.80858848E+03 E0= -.80858848E+03  d E =-.808588E+03  mag=    -6.0028
   2 F= -.80863759E+03 E0= -.80863759E+03  d E =-.808638E+03  mag=    -5.9982
   3 F= -.80866964E+03 E0= -.80866964E+03  d E =-.808670E+03  mag=    -6.0016
   4 F= -.80869016E+03 E0= -.80869016E+03  d E =-.808690E+03  mag=    -5.9981
   5 F= -.80832297E+03 E0= -.80832297E+03  d E =-.808323E+03  mag=    -6.0000
   1 F= -.80877049E+03 E0= -.80877049E+03  d E =-.199883E-12  mag=    -6.0000
   1 F= -.80860469E+03 E0= -.80860469E+03  d E =-.166141E-21  mag=    -5.9999
   1 F= -.80882854E+03 E0= -.80882854E+03  d E =-.872600E-25  mag=    -6.0021
   1 F= -.80888160E+03 E0= -.80888160E+03  d E =-.219365E-35  mag=    -6.0000
   1 F= -.80891244E+03 E0= -.80891244E+03  d E =-.130329E-30  mag=    -6.0000
   1 F= -.80893500E+03 E0= -.80893500E+03  d E =-.182750E-30  mag=    -6.0000
   1 F= -.80894109E+03 E0= -.80894109E+03  d E =-.100806E-32  mag=    -6.0000
   1 F= -.80894380E+03 E0= -.80894380E+03  d E =-.688474E-33  mag=    -6.0000

       N       E                     dE             d eps       ncg     rms          rms(c)
...
DAV:   7    -0.808949203856E+03    0.55325E-02   -0.44940E-03   912   0.175E-01    0.780E-01
DAV:   8    -0.808944588190E+03    0.46157E-02   -0.10244E-02  1040   0.321E-01    0.242E-01
DAV:   9    -0.808944384736E+03    0.20345E-03   -0.65442E-03   968   0.164E-01    0.170E-01
DAV:  10    -0.808944133941E+03    0.25079E-03   -0.82553E-04   880   0.762E-02    0.139E-01
DAV:  11    -0.808943862339E+03    0.27160E-03   -0.60641E-04   736   0.883E-02    0.886E-02
DAV:  12    -0.808943797589E+03    0.64749E-04   -0.90418E-04   920   0.834E-02
   1 F= -.80894380E+03 E0= -.80894380E+03  d E =-.688474E-33  mag=    -6.0000

  free  energy   TOTEN  =      -808.9437975894 eV
  energy  without entropy=     -808.9437975894  energy(sigma->0) =     -808.94379759
```

It has 1 electron more than the nominal charges would give. It started from PET-OMat's structure, with the bonds round one or two ions bent to hold the extra charge, slightly shaken. In 14 steps F fell by 0.44 eV, E0 ended at −808.9438 eV, and the largest force ended at 0.085 eV/Å. The cell's moment is −6.00 μB, against 0.00 without the defect. The relaxation and the second sampling of k took 86 min of wall time on 16 CPU cores.

Its atoms are Li 1 to 12, Fe 13 to 17, Br 18 to 59 and Sn 60 to 63. These are the relaxed atoms nearest to the defect, and any others that moved far, with the moments that VASP found in their spheres.

| Atom | From the defect (Å) | Offset x, y, z (Å) | Moved (Å) | Moment (μB) |
|---|---|---|---|---|
| Sn62 (the defect's) | 0.00 | 0.00 0.00 0.00 | 0.09 | 0.00 |
| Br33 | 2.45 | 1.08 −2.19 −0.24 | 0.19 | 0.00 |
| Br50 | 2.46 | 0.00 1.27 −2.11 | 0.14 | 0.00 |
| Br59 | 2.48 | 1.05 1.39 1.77 | 0.11 | 0.00 |
| Br32 | 2.49 | −2.40 −0.24 0.59 | 0.21 | 0.00 |
| Br46 | 4.47 | 4.40 −0.31 0.71 | 0.09 | 0.12 |
| Br44 | 4.49 | −1.22 −3.47 2.58 | 0.10 | 0.00 |
| Br51 | 4.50 | 3.29 2.87 −1.09 | 0.04 | −0.17 |
| Br23 | 4.51 | −2.23 −3.74 −1.18 | 0.05 | −0.18 |
| Br34 | 4.52 | −0.02 −2.31 −3.89 | 0.08 | −0.12 |
| Br49 | 4.53 | 3.32 −0.55 −3.04 | 0.04 | −0.17 |
| Br35 | 4.54 | −3.30 −0.55 −3.08 | 0.07 | −0.18 |
| Li9 | 4.56 | 1.12 0.05 −4.42 | 0.21 | 0.00 |
| Br47 | 4.56 | −0.04 4.56 −0.09 | 0.06 | 0.17 |
| Li10 | 4.98 | 2.41 4.23 1.03 | 0.33 | 0.00 |
| Fe15 | 6.58 | −6.58 0.09 0.02 | 0.05 | 3.65 |

VASP's levels round the last filled one were these, in eV.

```
 spin component 1
 k-point     1 :       0.2300    0.2700    0.3330
  band No.  band energies     occupation
    193      -0.1913      1.00000
    194      -0.1231      1.00000
    195       0.1174      1.00000
    196       0.2543      1.00000
    197       0.3433      1.00000
    198       0.3691      1.00000
    199       1.9268      0.00000
    200       1.9696      0.00000
    201       1.9929      0.00000
    202       2.0037      0.00000
    203       2.0123      0.00000
    204       2.0352      0.00000
 spin component 2
 k-point     1 :       0.2300    0.2700    0.3330
  band No.  band energies     occupation
    199      -0.2571      1.00000
    200      -0.1508      1.00000
    201      -0.1061      1.00000
    202       0.0711      1.00000
    203       0.1245      1.00000
    204       1.4375      1.00000
    205       1.9845      0.00000
    206       2.0056      0.00000
    207       2.0366      0.00000
    208       2.0595      0.00000
    209       2.0836      0.00000
    210       2.1418      0.00000
```

The mean potential at the atoms differs from the perfect cell's so that −0.177 eV is added to each, and the perfect cell's highest filled level, −0.340 eV, is taken away. The shares are from VASP's projections on the atoms.

| Spin | Band | Level (eV) | Filling | Atoms spanned | Largest shares |
|---|---|---|---|---|---|
| up | 195 | 0.28 | 1.00 | 5.8 | Br19 33%, Fe15 19%, Br36 12% |
| up | 196 | 0.42 | 1.00 | 5.2 | Br19 32%, Fe15 20%, Br36 20% |
| up | 197 | 0.51 | 1.00 | 4.4 | Br19 36%, Br36 25%, Fe15 17% |
| up | 198 | 0.53 | 1.00 | 3.7 | Br36 48%, Fe15 16%, Br19 10% |
| up | 199 | 2.09 | 0.00 | 2.9 | Fe16 54%, Fe17 22%, Fe14 6% |
| down | 202 | 0.23 | 1.00 | 4.1 | Br19 44%, Br36 19%, Br18 7% |
| down | 203 | 0.29 | 1.00 | 4.5 | Br36 43%, Br19 15%, Br37 6% |
| down | 204 | 1.60 | 1.00 | 1.5 | Fe15 82%, Br36 7%, Br19 5% |
| down | 205 | 2.15 | 0.00 | 1.4 | Fe13 83%, Br31 6%, Br46 3% |

The extra carrier sits on Fe15, 6.6 Å away, so this state is a polaron at a distance from the defect, and a nearer ion might bind it more strongly.

E_defect − E_perfect = −808.9438 − (−798.0098) = −10.934 eV.

With the second sampling of k the same atoms gave this.

```
   1 F= -.80893543E+03 E0= -.80893543E+03  d E =-.418466E-11  mag=    -5.9968
```

There the difference is −808.9354 − (−798.0107) = −10.925 eV. The error bar is √(0.009² + 0.031²), which is rounded to 0.03 eV.

Against the pure elements, with E_F = 0, E_f = −10.934 + (−12.580) − (−24.336) = 0.82 ± 0.03 eV. It becomes 0.82 + (−3.37) − (−3.91) = 1.36 eV when Br-rich and 0.82 + (−2.52) − (−2.78) = 1.08 eV when Br-poor.

##### Charge −1

VASP printed this energy after each step of the relaxation, in eV, and then these last iterations.

```
   1 F= -.80678046E+03 E0= -.80678046E+03  d E =-.574868E-05  mag=    -3.0000
   1 F= -.80709312E+03 E0= -.80709204E+03  d E =-.807093E+03  mag=    -3.0000
   2 F= -.80715599E+03 E0= -.80715505E+03  d E =-.807156E+03  mag=    -3.0000
   3 F= -.80724965E+03 E0= -.80724965E+03  d E =-.807250E+03  mag=    -3.0000
   4 F= -.80734226E+03 E0= -.80734226E+03  d E =-.807342E+03  mag=    -3.0000
   5 F= -.80740374E+03 E0= -.80740374E+03  d E =-.807404E+03  mag=    -3.0000
   6 F= -.80742576E+03 E0= -.80742576E+03  d E =-.807426E+03  mag=    -3.0000
   7 F= -.80744002E+03 E0= -.80744002E+03  d E =-.807440E+03  mag=    -3.0000
   8 F= -.80744780E+03 E0= -.80744780E+03  d E =-.807448E+03  mag=    -3.0000
   9 F= -.80745096E+03 E0= -.80745096E+03  d E =-.807451E+03  mag=    -3.0000
  10 F= -.80745203E+03 E0= -.80745203E+03  d E =-.807452E+03  mag=    -3.0000
  11 F= -.80745241E+03 E0= -.80745241E+03  d E =-.807452E+03  mag=    -3.0000
  12 F= -.80745101E+03 E0= -.80745101E+03  d E =-.807451E+03  mag=    -3.0000
  13 F= -.80745357E+03 E0= -.80745357E+03  d E =-.807454E+03  mag=    -3.0000
  14 F= -.80742810E+03 E0= -.80742810E+03  d E =-.807428E+03  mag=    -3.0000
  15 F= -.80745391E+03 E0= -.80745391E+03  d E =-.807454E+03  mag=    -3.0000
   1 F= -.80745383E+03 E0= -.80745383E+03  d E =-.337117E-28  mag=    -3.0000

       N       E                     dE             d eps       ncg     rms          rms(c)
DAV:   1    -0.807453836413E+03   -0.80745E+03   -0.15682E-04   552   0.554E-02    0.632E-02
DAV:   2    -0.807453827043E+03    0.93698E-05   -0.32746E-05   472   0.360E-02    0.361E-02
DAV:   3    -0.807453826020E+03    0.10230E-05   -0.10254E-05   456   0.184E-02    0.222E-02
DAV:   4    -0.807453829104E+03   -0.30844E-05   -0.78778E-06   456   0.162E-02
   1 F= -.80745383E+03 E0= -.80745383E+03  d E =-.337117E-28  mag=    -3.0000

  free  energy   TOTEN  =      -807.45382910 eV
  energy  without entropy=     -807.45382910  energy(sigma->0) =     -807.45382910
```

It has 2 electrons more than the nominal charges would give. It started from the perfect crystal's positions, with the bonds round one or two ions bent to hold the extra charge, slightly shaken. In 17 steps F fell by 0.67 eV, E0 ended at −807.4538 eV, and the largest force ended at 0.023 eV/Å. The cell's moment is −3.00 μB, against 0.00 without the defect. The relaxation and the second sampling of k took 93 min of wall time on 16 CPU cores.

Its atoms are Li 1 to 12, Fe 13 to 17, Br 18 to 59 and Sn 60 to 63. These are the relaxed atoms nearest to the defect, and any others that moved far, with the moments that VASP found in their spheres.

| Atom | From the defect (Å) | Offset x, y, z (Å) | Moved (Å) | Moment (μB) |
|---|---|---|---|---|
| Sn62 (the defect's) | 0.00 | 0.00 0.00 0.00 | 0.15 | 0.00 |
| Br33 | 2.45 | 1.13 −2.16 −0.16 | 0.16 | 0.00 |
| Br50 | 2.45 | −0.07 1.34 −2.04 | 0.27 | 0.00 |
| Br59 | 2.49 | 1.04 1.36 1.81 | 0.09 | 0.00 |
| Br32 | 2.49 | −2.36 −0.30 0.73 | 0.17 | 0.00 |
| Li9 | 4.35 | 1.16 −0.16 −4.19 | 0.25 | 0.00 |
| Br49 | 4.40 | 3.29 −0.42 −2.90 | 0.21 | −0.04 |
| Br34 | 4.46 | −0.01 −2.37 −3.78 | 0.05 | −0.03 |
| Br35 | 4.46 | −3.31 −0.46 −2.95 | 0.15 | −0.05 |
| Br51 | 4.49 | 3.29 2.88 −1.03 | 0.06 | −0.15 |
| Br46 | 4.51 | 4.43 −0.24 0.80 | 0.06 | 0.12 |
| Br23 | 4.53 | −2.23 −3.83 −0.93 | 0.12 | −0.03 |
| Br47 | 4.57 | −0.02 4.57 −0.01 | 0.03 | 0.17 |
| Br37 | 4.59 | −3.41 2.92 −0.93 | 0.15 | −0.03 |
| Fe14 | 4.71 | −2.39 −2.67 −3.05 | 0.12 | −3.64 |

VASP's levels round the last filled one were these, in eV.

```
 spin component 1
 k-point     1 :       0.2300    0.2700    0.3330
  band No.  band energies     occupation
    195      -0.0793      1.00000
    196      -0.0275      1.00000
    197       0.0080      1.00000
    198       0.0459      1.00000
    199       1.3454      1.00000
    200       1.3782      1.00000
    201       2.0184      0.00000
    202       2.0334      0.00000
    203       2.0709      0.00000
    204       2.0851      0.00000
    205       2.1069      0.00000
    206       2.1182      0.00000
 spin component 2
 k-point     1 :       0.2300    0.2700    0.3330
  band No.  band energies     occupation
    198       0.1093      1.00000
    199       0.1372      1.00000
    200       0.2238      1.00000
    201       0.2401      1.00000
    202       0.2984      1.00000
    203       0.3433      1.00000
    204       1.8816      0.00000
    205       1.9206      0.00000
    206       1.9312      0.00000
    207       1.9498      0.00000
    208       1.9665      0.00000
    209       1.9865      0.00000
```

The mean potential at the atoms differs from the perfect cell's so that −0.235 eV is added to each, and the perfect cell's highest filled level, −0.340 eV, is taken away. The shares are from VASP's projections on the atoms.

| Spin | Band | Level (eV) | Filling | Atoms spanned | Largest shares |
|---|---|---|---|---|---|
| up | 197 | 0.11 | 1.00 | 5.6 | Br35 37%, Br23 16%, Br37 7% |
| up | 198 | 0.15 | 1.00 | 8.2 | Br23 26%, Br37 16%, Br49 9% |
| up | 199 | 1.45 | 1.00 | 1.7 | Fe16 76%, Fe14 7%, Br37 6% |
| up | 200 | 1.48 | 1.00 | 1.7 | Fe14 77%, Fe16 7%, Br29 4% |
| up | 201 | 2.12 | 0.00 | 2.7 | Fe17 60%, Sn62 8%, Br33 4% |
| down | 198 | 0.21 | 1.00 | 12.1 | Br49 15%, Br23 13%, Br37 9% |
| down | 199 | 0.24 | 1.00 | 9.8 | Br49 21%, Fe16 13%, Br23 11% |
| down | 200 | 0.33 | 1.00 | 5.3 | Br37 38%, Fe16 17%, Br49 9% |
| down | 201 | 0.34 | 1.00 | 7.7 | Br35 26%, Br23 18%, Fe14 13% |
| down | 202 | 0.40 | 1.00 | 10.2 | Br34 14%, Br49 14%, Br35 13% |
| down | 203 | 0.45 | 1.00 | 10 | Br35 16%, Br23 14%, Br49 13% |
| down | 204 | 1.99 | 0.00 | 1.9 | Fe13 71%, Fe15 15%, Br31 3% |
| down | 205 | 2.03 | 0.00 | 1.9 | Fe13 72%, Br22 6%, Fe15 6% |
| down | 206 | 2.04 | 0.00 | 2.3 | Fe13 61%, Fe15 24%, Br47 3% |
| down | 207 | 2.05 | 0.00 | 3 | Fe15 49%, Fe13 30% |

VASP's potentials at the atoms were these, in eV.

```
       1 -30.2893       2 -30.3945       3 -30.3249       4 -30.5113       5 -30.1863
       6 -30.3541       7 -30.1215       8 -30.5880       9 -30.1487      10 -30.5977
      11 -30.2959      12 -30.5364      13 -55.9152      14 -52.8665      15 -55.8619
      16 -52.9403      17 -55.8025      18 -68.9821      19 -68.8449      20 -68.8237
      21 -68.7257      22 -68.7807      23 -67.8722      24 -68.9537      25 -68.9714
      26 -69.0677      27 -69.0622      28 -68.9888      29 -68.1120      30 -69.0790
      31 -69.0470      32 -69.8006      33 -69.7561      34 -68.0484      35 -67.8645
      36 -68.7239      37 -67.8388      38 -68.9918      39 -69.0738      40 -68.9562
      41 -69.0591      42 -68.9841      43 -68.1661      44 -69.0636      45 -69.0060
      46 -69.0352      47 -68.8864      48 -68.1809      49 -67.8381      50 -69.6990
      51 -68.7602      52 -69.0225      53 -69.0252      54 -69.0175      55 -69.1011
      56 -69.0071      57 -68.8580      58 -69.1285      59 -69.8833      60-112.3543
      61-112.2910      62-112.8588      63-112.2900
```

Fe14, 4.7 Å away, lies 2.9 V from the far atoms' median, and its moment has gone from −3.98 to −3.64 μB, so it holds a carrier. So the alignment leaves out Br29. Fe16, 5.9 Å away, lies 2.9 V from the far atoms' median, and its moment has gone from −3.98 to −3.65 μB, so it holds a carrier. So the alignment leaves out Fe16, Br43 and Br48.

The point-charge model gives +0.240 eV for the images. Beyond 5.11 Å the 35 remaining far atoms' potentials differ from the model's by −0.182 V, with a scatter of 0.118 V. So E_corr = 0.240 − (−1)(−0.182) = +0.058 eV.

E_defect − E_perfect = −807.4538 − (−798.0098) = −9.444 eV.

With the second sampling of k the same atoms gave this.

```
   1 F= -.80744299E+03 E0= -.80744299E+03  d E =-.494777E-29  mag=    -3.0000
```

There the difference is −807.4430 − (−798.0107) = −9.432 eV. The error bar is √(0.012² + 0.118² + 0.001²), which is rounded to 0.12 eV.

Against the pure elements, with E_F = 0, E_f = −9.444 + (0.058) + (−12.580) − (−24.336) + (−1)(−0.259) = 2.63 ± 0.12 eV. It becomes 2.63 + (−3.37) − (−3.91) = 3.17 eV when Br-rich and 2.63 + (−2.52) − (−2.78) = 2.89 eV when Br-poor.

##### Charge −1, another start, started with one Sn reduced by two

VASP printed this energy after each step of the relaxation, in eV, and then these last iterations.

```
   1 F= -.80645188E+03 E0= -.80645188E+03  d E =-.149344E-19  mag=    -5.0000
   1 F= -.80710764E+03 E0= -.80710764E+03  d E =-.807108E+03  mag=    -5.0000
   2 F= -.80713429E+03 E0= -.80713429E+03  d E =-.807134E+03  mag=    -5.0000
   3 F= -.80715639E+03 E0= -.80715639E+03  d E =-.807156E+03  mag=    -5.0000
   4 F= -.80717117E+03 E0= -.80717117E+03  d E =-.807171E+03  mag=    -5.0000
   5 F= -.80718216E+03 E0= -.80718216E+03  d E =-.807182E+03  mag=    -5.0000
   6 F= -.80718774E+03 E0= -.80718774E+03  d E =-.807188E+03  mag=    -5.0000
   7 F= -.80719316E+03 E0= -.80719316E+03  d E =-.807193E+03  mag=    -5.0000
   8 F= -.80719477E+03 E0= -.80719477E+03  d E =-.807195E+03  mag=    -5.0000
   1 F= -.80719653E+03 E0= -.80719653E+03  d E =-.101643E-19  mag=    -5.0000

       N       E                     dE             d eps       ncg     rms          rms(c)
DAV:   1    -0.807196537365E+03   -0.80720E+03   -0.19021E-04   624   0.524E-02    0.532E-02
DAV:   2    -0.807196532376E+03    0.49889E-05   -0.29692E-05   472   0.308E-02    0.278E-02
DAV:   3    -0.807196531849E+03    0.52645E-06   -0.11337E-05   456   0.128E-02    0.181E-02
DAV:   4    -0.807196532758E+03   -0.90868E-06   -0.57678E-06   456   0.120E-02
   1 F= -.80719653E+03 E0= -.80719653E+03  d E =-.101643E-19  mag=    -5.0000

  free  energy   TOTEN  =      -807.19653276 eV
  energy  without entropy=     -807.19653276  energy(sigma->0) =     -807.19653276
```

It has 2 electrons more than the nominal charges would give. It started from the atoms of charge 0, with that cation's neighbours pushed out. In 10 steps F fell by 0.74 eV, E0 ended at −807.1965 eV, and the largest force ended at 0.031 eV/Å. The cell's moment is −5.00 μB, against 0.00 without the defect. The relaxation and the second sampling of k took 72 min of wall time on 16 CPU cores.

Its atoms are Li 1 to 12, Fe 13 to 17, Br 18 to 59 and Sn 60 to 63. These are the relaxed atoms nearest to the defect, and any others that moved far, with the moments that VASP found in their spheres.

| Atom | From the defect (Å) | Offset x, y, z (Å) | Moved (Å) | Moment (μB) |
|---|---|---|---|---|
| Sn62 (the defect's) | 0.00 | 0.00 0.00 0.00 | 0.12 | 0.22 |
| Br33 | 2.60 | 0.96 −2.41 −0.23 | 0.38 | 0.15 |
| Br50 | 2.61 | −0.25 1.23 −2.29 | 0.30 | 0.12 |
| Br32 | 2.64 | −2.54 −0.27 0.65 | 0.16 | 0.08 |
| Br59 | 2.68 | 1.01 1.61 1.90 | 0.32 | 0.15 |
| Br46 | 4.29 | 4.22 −0.30 0.69 | 0.07 | 0.12 |
| Br51 | 4.31 | 3.05 2.82 −1.15 | 0.08 | −0.17 |
| Br49 | 4.40 | 3.14 −0.57 −3.03 | 0.04 | −0.16 |
| Li9 | 4.41 | 0.88 0.07 −4.32 | 0.09 | 0.00 |
| Li6 | 4.42 | 3.13 −2.91 1.13 | 0.23 | 0.00 |
| Br55 | 4.49 | 2.17 −1.79 3.50 | 0.05 | 0.00 |
| Li12 | 4.50 | 3.25 0.66 3.04 | 0.04 | 0.00 |
| Br34 | 4.54 | −0.19 −2.36 −3.88 | 0.05 | −0.13 |
| Br47 | 4.56 | −0.24 4.55 −0.11 | 0.05 | 0.17 |
| Fe15 | 6.69 | 1.03 −6.61 0.02 | 0.04 | 3.65 |

VASP's levels round the last filled one were these, in eV.

```
 spin component 1
 k-point     1 :       0.2300    0.2700    0.3330
  band No.  band energies     occupation
    194      -0.1397      1.00000
    195       0.0790      1.00000
    196       0.2446      1.00000
    197       0.2991      1.00000
    198       0.3115      1.00000
    199       1.4011      1.00000
    200       1.8901      0.00000
    201       1.9263      0.00000
    202       1.9613      0.00000
    203       1.9682      0.00000
    204       1.9740      0.00000
    205       1.9853      0.00000
 spin component 2
 k-point     1 :       0.2300    0.2700    0.3330
  band No.  band energies     occupation
    199      -0.2458      1.00000
    200      -0.1668      1.00000
    201      -0.1166      1.00000
    202       0.0371      1.00000
    203       0.0898      1.00000
    204       1.4072      1.00000
    205       1.9539      0.00000
    206       1.9766      0.00000
    207       1.9872      0.00000
    208       2.0198      0.00000
    209       2.0378      0.00000
    210       2.0646      0.00000
```

The mean potential at the atoms differs from the perfect cell's so that −0.189 eV is added to each, and the perfect cell's highest filled level, −0.340 eV, is taken away. The shares are from VASP's projections on the atoms.

| Spin | Band | Level (eV) | Filling | Atoms spanned | Largest shares |
|---|---|---|---|---|---|
| up | 195 | 0.23 | 1.00 | 5.8 | Br19 33%, Fe15 19%, Br45 11% |
| up | 196 | 0.40 | 1.00 | 5.5 | Br36 28%, Br19 23%, Fe15 19% |
| up | 197 | 0.45 | 1.00 | 4.2 | Br36 43%, Fe15 18%, Br19 12% |
| up | 198 | 0.46 | 1.00 | 3.9 | Br19 43%, Br36 18%, Fe15 16% |
| up | 199 | 1.55 | 1.00 | 5.6 | Sn62 29%, Br33 18%, Br59 17% |
| up | 200 | 2.04 | 0.00 | 3.6 | Fe17 38%, Fe16 34%, Fe14 13% |
| down | 202 | 0.19 | 1.00 | 5.3 | Br36 37%, Br19 16%, Br18 11% |
| down | 203 | 0.24 | 1.00 | 4.4 | Br19 41%, Br36 24%, Br35 5% |
| down | 204 | 1.56 | 1.00 | 1.5 | Fe15 82%, Br36 6%, Br19 5% |
| down | 205 | 2.10 | 0.00 | 7.1 | Fe13 26%, Sn62 19%, Br33 11% |

An extra carrier sits on Fe15, 6.7 Å away, so this state is a polaron at a distance from the defect, and a nearer ion might bind it more strongly.

VASP's potentials at the atoms were these, in eV.

```
       1 -30.5981       2 -30.2542       3 -30.4776       4 -30.2688       5 -30.2238
       6 -30.3798       7 -30.4815       8 -30.3010       9 -30.4960      10 -30.3540
      11 -30.5289      12 -30.4534      13 -55.8658      14 -55.8260      15 -52.8922
      16 -55.8715      17 -55.8728      18 -68.1537      19 -67.7593      20 -68.9208
      21 -68.8144      22 -68.7698      23 -68.7091      24 -69.0104      25 -68.9832
      26 -69.0639      27 -68.9668      28 -69.0020      29 -69.0011      30 -68.9995
      31 -68.9039      32 -68.9410      33 -68.7822      34 -68.9249      35 -68.7760
      36 -67.7587      37 -68.7534      38 -69.0513      39 -69.0358      40 -68.9735
      41 -68.9944      42 -69.0484      43 -68.9353      44 -69.0092      45 -68.2231
      46 -68.9365      47 -68.7930      48 -68.9743      49 -68.8572      50 -68.7923
      51 -68.7757      52 -69.0844      53 -68.9950      54 -69.0081      55 -69.0446
      56 -69.0712      57 -68.9984      58 -69.0486      59 -68.9133      60-112.3553
      61-112.2663      62-111.5705      63-112.2875
```

Fe15, 6.7 Å away, lies 3.0 V from the far atoms' median, and its moment has gone from 3.98 to 3.65 μB, so it holds a carrier. So the alignment leaves out Br18, Br19, Fe15, Br36 and Br45.

The point-charge model gives +0.240 eV for the images. Beyond 5.11 Å the 34 remaining far atoms' potentials differ from the model's by −0.155 V, with a scatter of 0.081 V. So E_corr = 0.240 − (−1)(−0.155) = +0.085 eV.

E_defect − E_perfect = −807.1965 − (−798.0098) = −9.187 eV.

With the second sampling of k the same atoms gave this.

```
   1 F= -.80718856E+03 E0= -.80718856E+03  d E =-.179829E-23  mag=    -5.0000
```

There the difference is −807.1886 − (−798.0107) = −9.178 eV. The error bar is √(0.009² + 0.081² + 0.002²), which is rounded to 0.08 eV.

Against the pure elements, with E_F = 0, E_f = −9.187 + (0.085) + (−12.580) − (−24.336) + (−1)(−0.259) = 2.91 ± 0.08 eV. It becomes 2.91 + (−3.37) − (−3.91) = 3.46 eV when Br-rich and 2.91 + (−2.52) − (−2.78) = 3.17 eV when Br-poor. The first start shown for this charge has a formation energy lower by 0.284 eV, and that one counts.

##### Its transition levels

Its lowest states cross where E_F = (0.82 − (−0.64))/1 = 1.46 eV, from +1 to 0 and E_F = (2.63 − (0.82))/1 = 1.81 eV, from 0 to −1.

#### The Br vacancy, on site Br1

##### Charge +1

VASP printed this energy after each step of the relaxation, in eV, and then these last iterations.

```
   1 F= -.78322839E+03 E0= -.78322839E+03  d E =-.599709E-12  mag=     0.0000
   1 F= -.78361292E+03 E0= -.78361292E+03  d E =-.783613E+03  mag=    -0.0000
   2 F= -.78381104E+03 E0= -.78381104E+03  d E =-.783811E+03  mag=    -0.0000
   3 F= -.78394971E+03 E0= -.78394971E+03  d E =-.783950E+03  mag=    -0.0000
   4 F= -.78405288E+03 E0= -.78405288E+03  d E =-.784053E+03  mag=    -0.0000
   5 F= -.78416919E+03 E0= -.78416919E+03  d E =-.784169E+03  mag=    -0.0000
   6 F= -.78428818E+03 E0= -.78428818E+03  d E =-.784288E+03  mag=    -0.0000
   7 F= -.78434926E+03 E0= -.78434926E+03  d E =-.784349E+03  mag=     0.0000
   8 F= -.78434680E+03 E0= -.78434680E+03  d E =-.784347E+03  mag=     0.0000
   9 F= -.78444398E+03 E0= -.78444398E+03  d E =-.784444E+03  mag=     0.0000
  10 F= -.78449186E+03 E0= -.78449186E+03  d E =-.784492E+03  mag=    -0.0000
  11 F= -.78453262E+03 E0= -.78453262E+03  d E =-.784533E+03  mag=    -0.0000
  12 F= -.78455541E+03 E0= -.78455541E+03  d E =-.784555E+03  mag=     0.0000
  13 F= -.78457114E+03 E0= -.78457114E+03  d E =-.784571E+03  mag=    -0.0000
  14 F= -.78458030E+03 E0= -.78458030E+03  d E =-.784580E+03  mag=    -0.0000
  15 F= -.78458875E+03 E0= -.78458875E+03  d E =-.784589E+03  mag=    -0.0000
  16 F= -.78458988E+03 E0= -.78458988E+03  d E =-.784590E+03  mag=    -0.0000
  17 F= -.78459198E+03 E0= -.78459198E+03  d E =-.784592E+03  mag=    -0.0000
  18 F= -.78458832E+03 E0= -.78458832E+03  d E =-.784588E+03  mag=     0.0000
  19 F= -.78459285E+03 E0= -.78459285E+03  d E =-.784593E+03  mag=    -0.0000
  20 F= -.78458736E+03 E0= -.78458736E+03  d E =-.784587E+03  mag=    -0.0000
  21 F= -.78459345E+03 E0= -.78459345E+03  d E =-.784593E+03  mag=    -0.0000
  22 F= -.78459256E+03 E0= -.78459256E+03  d E =-.784593E+03  mag=    -0.0000
   1 F= -.78459379E+03 E0= -.78459379E+03  d E =-.137825E-11  mag=    -0.0000

       N       E                     dE             d eps       ncg     rms          rms(c)
...
DAV:   4    -0.784598331134E+03    0.37559E-01   -0.13877E-01   888   0.711E-01    0.727E-01
DAV:   5    -0.784595328661E+03    0.30025E-02   -0.53457E-02  1136   0.513E-01    0.478E-01
DAV:   6    -0.784594770016E+03    0.55865E-03   -0.57235E-03  1104   0.210E-01    0.304E-01
DAV:   7    -0.784594149304E+03    0.62071E-03   -0.14320E-03   872   0.108E-01    0.133E-01
DAV:   8    -0.784593833517E+03    0.31579E-03   -0.15182E-03   816   0.873E-02    0.835E-02
DAV:   9    -0.784593793539E+03    0.39977E-04   -0.50847E-04   768   0.645E-02
   1 F= -.78459379E+03 E0= -.78459379E+03  d E =-.137825E-11  mag=    -0.0000

  free  energy   TOTEN  =      -784.5937935394 eV
  energy  without entropy=     -784.5937935394  energy(sigma->0) =     -784.59379354
```

At this charge every ion could keep its nominal one. It started from the perfect crystal's positions, slightly shaken. In 24 steps F fell by 1.37 eV, E0 ended at −784.5938 eV, and the largest force ended at 0.039 eV/Å. The cell's moment is 0.00 μB, against 0.00 without the defect. The relaxation and the second sampling of k took 48 min of wall time on 16 CPU cores.

Its atoms are Li 1 to 12, Fe 13 to 18, Br 19 to 59 and Sn 60 to 62. These are the relaxed atoms nearest to the defect, and any others that moved far, with the moments that VASP found in their spheres.

| Atom | From the defect (Å) | Offset x, y, z (Å) | Moved (Å) | Moment (μB) |
|---|---|---|---|---|
| Li12 | 2.97 | −1.24 0.92 2.54 | 0.24 | 0.00 |
| Li6 | 3.02 | −1.26 −2.71 0.44 | 0.31 | 0.00 |
| Br51 | 3.71 | −1.11 3.06 −1.77 | 0.09 | −0.19 |
| Br55 | 3.77 | −2.12 −1.56 2.71 | 0.11 | 0.00 |
| Br23 | 3.79 | 2.28 1.31 −2.72 | 0.13 | 0.18 |
| Br27 | 3.80 | 1.03 0.03 3.66 | 0.13 | 0.00 |
| Br49 | 3.83 | −1.10 −0.28 −3.65 | 0.06 | −0.17 |
| Br31 | 3.84 | −0.12 3.30 1.96 | 0.06 | 0.00 |
| Br38 | 3.85 | 0.02 −3.43 −1.75 | 0.13 | −0.16 |
| Br59 | 3.86 | −3.37 1.61 0.98 | 0.04 | 0.13 |
| Br32 | 3.89 | 3.46 1.59 0.76 | 0.31 | 0.14 |
| Br58 | 3.91 | 1.02 −3.27 1.89 | 0.08 | 0.00 |
| Br47 | 3.92 | 3.45 −1.64 −0.87 | 0.25 | 0.18 |
| Br34 | 3.93 | −3.39 −1.81 −0.86 | 0.06 | 0.17 |
| Fe13 | 4.36 | 4.09 0.58 −1.38 | 2.02 | 4.00 |

VASP's levels round the last filled one were these, in eV.

```
 spin component 1
 k-point     1 :       0.2300    0.2700    0.3330
  band No.  band energies     occupation
    189      -0.6310      1.00000
    190      -0.6053      1.00000
    191      -0.5667      1.00000
    192      -0.5269      1.00000
    193      -0.5138      1.00000
    194      -0.4885      1.00000
    195       1.5261      0.00000
    196       1.5703      0.00000
    197       1.5912      0.00000
    198       1.6041      0.00000
    199       1.6233      0.00000
    200       1.6351      0.00000
 spin component 2
 k-point     1 :       0.2300    0.2700    0.3330
  band No.  band energies     occupation
    189      -0.6448      1.00000
    190      -0.6062      1.00000
    191      -0.5692      1.00000
    192      -0.5147      1.00000
    193      -0.4746      1.00000
    194      -0.4427      1.00000
    195       1.4020      0.00000
    196       1.4621      0.00000
    197       1.5597      0.00000
    198       1.6037      0.00000
    199       1.6505      0.00000
    200       1.6952      0.00000
```

The mean potential at the atoms differs from the perfect cell's so that +0.127 eV is added to each, and the perfect cell's highest filled level, −0.340 eV, is taken away. The shares are from VASP's projections on the atoms.

| Spin | Band | Level (eV) | Filling | Atoms spanned | Largest shares |
|---|---|---|---|---|---|
| up | 194 | −0.02 | 1.00 | 18.3 | Br47 12%, Br20 9%, Br51 9% |
| up | 195 | 1.99 | 0.00 | 2.6 | Fe18 55%, Fe14 28%, Br22 4% |
| up | 196 | 2.04 | 0.00 | 2.6 | Fe18 54%, Fe14 31%, Br30 3% |
| up | 197 | 2.06 | 0.00 | 2.1 | Fe18 67%, Fe14 17%, Br57 5% |
| down | 194 | 0.02 | 1.00 | 13 | Br47 22%, Br32 11%, Br23 5% |
| down | 195 | 1.87 | 0.00 | 2.7 | Fe13 51%, Fe15 33%, Br23 6% |
| down | 196 | 1.93 | 0.00 | 1.4 | Fe13 84%, Fe15 5%, Br23 3% |
| down | 197 | 2.03 | 0.00 | 2 | Fe13 67%, Fe15 21% |

VASP's potentials at the atoms were these, in eV.

```
       1 -30.6649       2 -30.6522       3 -30.6421       4 -30.5270       5 -30.7369
       6 -30.7735       7 -30.5753       8 -30.5850       9 -30.6988      10 -30.6075
      11 -30.5621      12 -30.6783      13 -56.3910      14 -56.2484      15 -56.1765
      16 -56.0462      17 -56.0610      18 -56.2755      19 -69.4796      20 -69.0383
      21 -69.1864      22 -69.5943      23 -68.9519      24 -69.5239      25 -69.1298
      26 -69.0866      27 -69.1531      28 -69.1295      29 -69.1530      30 -69.2507
      31 -69.1531      32 -68.9834      33 -69.0615      34 -68.9698      35 -69.1852
      36 -69.0846      37 -69.0756      38 -68.8924      39 -69.0947      40 -69.1250
      41 -69.1245      42 -69.1106      43 -69.1125      44 -69.0643      45 -69.0768
      46 -69.2201      47 -68.8430      48 -69.0448      49 -68.9264      50 -68.9036
      51 -69.0772      52 -69.1684      53 -69.1706      54 -69.0892      55 -69.2013
      56 -69.1623      57 -69.1831      58 -69.1543      59 -69.1453      60-112.4134
      61-112.4007      62-112.3452
```

The point-charge model gives +0.240 eV for the images. Beyond 5.11 Å the 43 far atoms' potentials differ from the model's by +0.215 V, with a scatter of 0.162 V. So E_corr = 0.240 − (+1)(0.215) = +0.026 eV.

E_defect − E_perfect = −784.5938 − (−798.0098) = 13.416 eV.

With the second sampling of k the same atoms gave this.

```
   1 F= -.78459346E+03 E0= -.78459346E+03  d E =-.365070E-14  mag=    -0.0001
```

There the difference is −784.5935 − (−798.0107) = 13.417 eV. The error bar is √(0.001² + 0.162² + 0.002²), which is rounded to 0.16 eV.

Against the pure elements, with E_F = 0, E_f = 13.416 + (0.026) + (−13.062) + (+1)(−0.259) = 0.12 ± 0.16 eV. It becomes 0.12 + (0.01) = 0.13 eV when Br-rich and 0.12 + (−0.27) = −0.15 eV when Br-poor.

##### Charge 0

VASP printed this energy after each step of the relaxation, in eV, and then these last iterations.

```
   1 F= -.78344268E+03 E0= -.78344268E+03  d E =-.236036E-16  mag=    -0.9987
   1 F= -.78355924E+03 E0= -.78355924E+03  d E =-.783559E+03  mag=    -1.0000
   2 F= -.78359307E+03 E0= -.78359307E+03  d E =-.783593E+03  mag=    -1.0000
   3 F= -.78362229E+03 E0= -.78362229E+03  d E =-.783622E+03  mag=    -1.0000
   4 F= -.78363142E+03 E0= -.78363142E+03  d E =-.783631E+03  mag=    -1.0000
   5 F= -.78363557E+03 E0= -.78363557E+03  d E =-.783636E+03  mag=    -1.0000
   6 F= -.78363809E+03 E0= -.78363809E+03  d E =-.783638E+03  mag=    -1.0000
   7 F= -.78363961E+03 E0= -.78363961E+03  d E =-.783640E+03  mag=    -1.0000
   1 F= -.78364053E+03 E0= -.78364053E+03  d E =-.599699E-21  mag=    -1.0000

       N       E                     dE             d eps       ncg     rms          rms(c)
...
DAV:   3    -0.783659424133E+03    0.63985E-01   -0.83660E-02   952   0.701E-01    0.106E+00
DAV:   4    -0.783639919788E+03    0.19504E-01   -0.10381E-01   840   0.608E-01    0.378E-01
DAV:   5    -0.783641181820E+03   -0.12620E-02   -0.23258E-02  1144   0.347E-01    0.434E-01
DAV:   6    -0.783641001774E+03    0.18005E-03   -0.71925E-04   792   0.110E-01    0.237E-01
DAV:   7    -0.783640577181E+03    0.42459E-03   -0.11295E-03   912   0.112E-01    0.864E-02
DAV:   8    -0.783640534875E+03    0.42306E-04   -0.59513E-04   752   0.616E-02
   1 F= -.78364053E+03 E0= -.78364053E+03  d E =-.599699E-21  mag=    -1.0000

  free  energy   TOTEN  =      -783.6405348747 eV
  energy  without entropy=     -783.6405348747  energy(sigma->0) =     -783.64053487
```

It has 1 electron more than the nominal charges would give. It started from PET-OMat's structure, with the bonds round one or two ions bent to hold the extra charge, slightly shaken. In 9 steps F fell by 0.20 eV, E0 ended at −783.6405 eV, and the largest force ended at 0.020 eV/Å. The cell's moment is −1.00 μB, against 0.00 without the defect. The relaxation and the second sampling of k took 20 min of wall time on 16 CPU cores.

Its atoms are Li 1 to 12, Fe 13 to 18, Br 19 to 59 and Sn 60 to 62. These are the relaxed atoms nearest to the defect, and any others that moved far, with the moments that VASP found in their spheres.

| Atom | From the defect (Å) | Offset x, y, z (Å) | Moved (Å) | Moment (μB) |
|---|---|---|---|---|
| Li12 | 2.95 | −1.18 0.92 2.53 | 0.24 | 0.00 |
| Li6 | 3.02 | −1.22 −2.73 0.42 | 0.31 | 0.00 |
| Br51 | 3.71 | −1.07 3.06 −1.81 | 0.09 | −0.18 |
| Br55 | 3.74 | −2.07 −1.57 2.69 | 0.11 | 0.00 |
| Br59 | 3.79 | −3.30 1.58 0.98 | 0.08 | 0.13 |
| Br27 | 3.80 | 1.07 0.02 3.65 | 0.12 | 0.00 |
| Br31 | 3.84 | −0.09 3.30 1.95 | 0.05 | 0.00 |
| Br49 | 3.84 | −1.09 −0.32 −3.66 | 0.04 | −0.18 |
| Br23 | 3.88 | 2.21 1.39 −2.87 | 0.18 | 0.04 |
| Br38 | 3.91 | 0.02 −3.48 −1.77 | 0.08 | −0.16 |
| Br34 | 3.91 | −3.35 −1.83 −0.86 | 0.06 | 0.17 |
| Br47 | 3.91 | 3.40 −1.78 −0.79 | 0.11 | 0.06 |
| Br58 | 3.93 | 1.05 −3.28 1.89 | 0.07 | 0.00 |
| Br32 | 3.93 | 3.43 1.67 0.93 | 0.13 | 0.04 |
| Fe13 | 4.01 | 3.76 0.55 −1.25 | 1.63 | 3.64 |

VASP's levels round the last filled one were these, in eV.

```
 spin component 1
 k-point     1 :       0.2300    0.2700    0.3330
  band No.  band energies     occupation
    189      -0.5214      1.00000
    190      -0.4685      1.00000
    191      -0.3465      1.00000
    192      -0.2788      1.00000
    193      -0.1021      1.00000
    194      -0.0284      1.00000
    195       1.6415      0.00000
    196       1.6621      0.00000
    197       1.6932      0.00000
    198       1.7016      0.00000
    199       1.7193      0.00000
    200       1.7319      0.00000
 spin component 2
 k-point     1 :       0.2300    0.2700    0.3330
  band No.  band energies     occupation
    190      -0.5857      1.00000
    191      -0.5243      1.00000
    192      -0.4793      1.00000
    193      -0.2541      1.00000
    194      -0.2152      1.00000
    195       0.8539      1.00000
    196       1.6723      0.00000
    197       1.6952      0.00000
    198       1.7264      0.00000
    199       1.7405      0.00000
    200       1.7501      0.00000
    201       1.7672      0.00000
```

The mean potential at the atoms differs from the perfect cell's so that +0.068 eV is added to each, and the perfect cell's highest filled level, −0.340 eV, is taken away. The shares are from VASP's projections on the atoms.

| Spin | Band | Level (eV) | Filling | Atoms spanned | Largest shares |
|---|---|---|---|---|---|
| up | 192 | 0.13 | 1.00 | 5.5 | Br23 36%, Fe13 17%, Br47 11% |
| up | 193 | 0.31 | 1.00 | 4.3 | Br47 42%, Br23 18%, Fe13 13% |
| up | 194 | 0.38 | 1.00 | 4.6 | Br23 36%, Br47 24%, Fe13 14% |
| up | 195 | 2.05 | 0.00 | 2.6 | Fe14 58%, Fe18 19%, Fe16 8% |
| down | 193 | 0.15 | 1.00 | 3.5 | Br47 52%, Br32 10%, Br51 6% |
| down | 194 | 0.19 | 1.00 | 3.5 | Br23 51%, Br47 13%, Br24 6% |
| down | 195 | 1.26 | 1.00 | 1.5 | Fe13 82%, Br23 5%, Br32 3% |
| down | 196 | 2.08 | 0.00 | 2.5 | Fe15 58%, Fe17 24%, Br46 4% |

E_defect − E_perfect = −783.6405 − (−798.0098) = 14.369 eV.

With the second sampling of k the same atoms gave this.

```
   1 F= -.78364269E+03 E0= -.78364269E+03  d E =-.226999E-30  mag=    -0.9998
```

There the difference is −783.6427 − (−798.0107) = 14.368 eV. The error bar is √(0.001² + 0.001²), which is rounded to 0.01 eV.

Against the pure elements, with E_F = 0, E_f = 14.369 + (−13.062) = 1.31 ± 0.01 eV. It becomes 1.31 + (0.01) = 1.32 eV when Br-rich and 1.31 + (−0.27) = 1.04 eV when Br-poor.

##### Charge −1

VASP printed this energy after each step of the relaxation, in eV, and then these last iterations.

```
   1 F= -.78151977E+03 E0= -.78151977E+03  d E =-.295838E-27  mag=    -2.0000
   1 F= -.78196332E+03 E0= -.78196332E+03  d E =-.781963E+03  mag=    -2.0000
   2 F= -.78224604E+03 E0= -.78224604E+03  d E =-.782246E+03  mag=    -2.0000
   3 F= -.78236079E+03 E0= -.78236079E+03  d E =-.782361E+03  mag=    -2.0000
   4 F= -.78240739E+03 E0= -.78240739E+03  d E =-.782407E+03  mag=    -2.0000
   5 F= -.78242046E+03 E0= -.78242046E+03  d E =-.782420E+03  mag=    -2.0000
   6 F= -.78242814E+03 E0= -.78242814E+03  d E =-.782428E+03  mag=    -2.0000
   7 F= -.78243225E+03 E0= -.78243225E+03  d E =-.782432E+03  mag=    -2.0000
   8 F= -.78243582E+03 E0= -.78243582E+03  d E =-.782436E+03  mag=    -2.0000
   9 F= -.78243666E+03 E0= -.78243666E+03  d E =-.782437E+03  mag=    -2.0000
  10 F= -.78243842E+03 E0= -.78243842E+03  d E =-.782438E+03  mag=    -2.0000
   1 F= -.78243907E+03 E0= -.78243907E+03  d E =-.319432E-29  mag=    -2.0000

       N       E                     dE             d eps       ncg     rms          rms(c)
DAV:   1    -0.782439063700E+03   -0.78244E+03   -0.21381E-04   504   0.300E-02    0.254E-02
DAV:   2    -0.782439064696E+03   -0.99622E-06   -0.27823E-05   472   0.229E-02    0.183E-02
DAV:   3    -0.782439067344E+03   -0.26480E-05   -0.11331E-05   440   0.112E-02    0.145E-02
DAV:   4    -0.782439071948E+03   -0.46037E-05   -0.15731E-05   440   0.121E-02
   1 F= -.78243907E+03 E0= -.78243907E+03  d E =-.319432E-29  mag=    -2.0000

  free  energy   TOTEN  =      -782.4390719476 eV
  energy  without entropy=     -782.4390719476  energy(sigma->0) =     -782.43907195
```

It has 2 electrons more than the nominal charges would give. It started from the perfect crystal's positions, with the bonds round one or two ions bent to hold the extra charge, slightly shaken. In 12 steps F fell by 0.92 eV, E0 ended at −782.4391 eV, and the largest force ended at 0.028 eV/Å. The cell's moment is −2.00 μB, against 0.00 without the defect. The relaxation and the second sampling of k took 148 min of wall time on 16 CPU cores.

Its atoms are Li 1 to 12, Fe 13 to 18, Br 19 to 59 and Sn 60 to 62. These are the relaxed atoms nearest to the defect, and any others that moved far, with the moments that VASP found in their spheres.

| Atom | From the defect (Å) | Offset x, y, z (Å) | Moved (Å) | Moment (μB) |
|---|---|---|---|---|
| Li12 | 2.97 | −1.32 0.95 2.48 | 0.31 | 0.00 |
| Li6 | 3.10 | −1.34 −2.76 0.39 | 0.42 | 0.00 |
| Fe13 | 3.51 | 3.31 0.51 −1.03 | 1.14 | 3.64 |
| Br59 | 3.75 | −3.23 1.63 0.98 | 0.12 | 0.02 |
| Br51 | 3.77 | −1.11 3.09 −1.84 | 0.06 | −0.19 |
| Br27 | 3.78 | 1.01 0.04 3.64 | 0.16 | 0.00 |
| Br55 | 3.80 | −2.12 −1.58 2.73 | 0.08 | 0.00 |
| Br49 | 3.81 | −1.13 −0.33 −3.63 | 0.07 | −0.18 |
| Br47 | 3.87 | 3.31 −1.84 −0.77 | 0.07 | 0.06 |
| Br23 | 3.87 | 2.15 1.41 −2.88 | 0.20 | 0.04 |
| Br31 | 3.90 | −0.06 3.35 2.00 | 0.04 | 0.00 |
| Br58 | 3.90 | 1.02 −3.26 1.89 | 0.08 | 0.00 |
| Br38 | 3.93 | 0.02 −3.50 −1.78 | 0.07 | −0.18 |
| Br32 | 3.95 | 3.39 1.75 1.03 | 0.12 | 0.05 |
| Fe17 | 4.43 | −4.36 0.21 −0.75 | 0.16 | 3.65 |

VASP's levels round the last filled one were these, in eV.

```
 spin component 1
 k-point     1 :       0.2300    0.2700    0.3330
  band No.  band energies     occupation
    189      -0.2917      1.00000
    190      -0.2595      1.00000
    191      -0.2287      1.00000
    192      -0.0847      1.00000
    193      -0.0463      1.00000
    194       0.0320      1.00000
    195       1.6233      0.00000
    196       1.6629      0.00000
    197       1.6795      0.00000
    198       1.6915      0.00000
    199       1.7022      0.00000
    200       1.7182      0.00000
 spin component 2
 k-point     1 :       0.2300    0.2700    0.3330
  band No.  band energies     occupation
    191      -0.4329      1.00000
    192      -0.3904      1.00000
    193      -0.2820      1.00000
    194      -0.1888      1.00000
    195       0.5400      1.00000
    196       1.0879      1.00000
    197       1.6994      0.00000
    198       1.7263      0.00000
    199       1.7701      0.00000
    200       1.7872      0.00000
    201       1.8145      0.00000
    202       1.8954      0.00000
```

The mean potential at the atoms differs from the perfect cell's so that +0.006 eV is added to each, and the perfect cell's highest filled level, −0.340 eV, is taken away. The shares are from VASP's projections on the atoms.

| Spin | Band | Level (eV) | Filling | Atoms spanned | Largest shares |
|---|---|---|---|---|---|
| up | 191 | 0.12 | 1.00 | 9.5 | Br59 18%, Fe17 17%, Br34 15% |
| up | 192 | 0.26 | 1.00 | 6.2 | Br50 31%, Br34 17%, Fe17 15% |
| up | 193 | 0.30 | 1.00 | 6.6 | Br34 26%, Br50 22%, Fe17 15% |
| up | 194 | 0.38 | 1.00 | 5.9 | Br50 32%, Br34 18%, Fe17 16% |
| up | 195 | 1.97 | 0.00 | 3 | Fe14 52%, Fe18 23%, Fe16 10% |
| up | 196 | 2.01 | 0.00 | 2.3 | Fe14 64%, Fe18 16%, Br24 4% |
| up | 197 | 2.03 | 0.00 | 3.2 | Fe14 49%, Fe18 24%, Fe16 10% |
| up | 198 | 2.04 | 0.00 | 3 | Fe14 52%, Fe18 23%, Fe16 9% |
| up | 199 | 2.05 | 0.00 | 4.1 | Fe18 33%, Fe14 31%, Fe16 18% |
| up | 200 | 2.06 | 0.00 | 3.5 | Fe18 44%, Fe14 27%, Fe16 11% |
| down | 194 | 0.16 | 1.00 | 3.1 | Br50 55%, Br51 9%, Br33 7% |
| down | 195 | 0.89 | 1.00 | 1.4 | Fe13 85%, Br23 4% |
| down | 196 | 1.43 | 1.00 | 1.4 | Fe17 85%, Br59 4%, Br33 3% |
| down | 197 | 2.05 | 0.00 | 1.6 | Fe15 78%, Br46 5%, Br19 5% |

VASP's potentials at the atoms were these, in eV.

```
       1 -30.6498       2 -30.5736       3 -30.8221       4 -30.6616       5 -30.8363
       6 -30.6564       7 -30.7415       8 -30.5312       9 -30.5390      10 -30.4649
      11 -30.7598      12 -30.6661      13 -53.6004      14 -56.1749      15 -56.1065
      16 -56.0971      17 -53.1405      18 -56.1354      19 -69.2239      20 -69.0344
      21 -69.1999      22 -69.1363      23 -68.4571      24 -69.1120      25 -69.3131
      26 -69.2473      27 -69.2934      28 -69.2726      29 -69.3249      30 -69.2657
      31 -69.2583      32 -68.8022      33 -68.3347      34 -68.1622      35 -69.2077
      36 -69.0973      37 -69.0464      38 -68.9707      39 -69.2657      40 -69.2571
      41 -69.2958      42 -69.2186      43 -69.2709      44 -69.2239      45 -69.2279
      46 -69.2485      47 -68.4039      48 -69.1351      49 -69.0184      50 -68.0859
      51 -68.9834      52 -69.3131      53 -69.3293      54 -69.2429      55 -69.3349
      56 -69.3189      57 -69.2010      58 -69.2852      59 -68.4070      60-112.5718
      61-112.5901      62-112.5321
```

Fe17, 4.4 Å away, lies 2.9 V from the far atoms' median, and its moment has gone from 3.98 to 3.65 μB, so it holds a carrier. So the alignment leaves out Br33 and Br50.

The point-charge model gives +0.240 eV for the images. Beyond 5.11 Å the 41 remaining far atoms' potentials differ from the model's by +0.105 V, with a scatter of 0.079 V. So E_corr = 0.240 − (−1)(0.105) = +0.346 eV.

E_defect − E_perfect = −782.4391 − (−798.0098) = 15.571 eV.

With the second sampling of k the same atoms gave this.

```
   1 F= -.78243638E+03 E0= -.78243638E+03  d E =-.273325E-30  mag=    -2.0000
```

There the difference is −782.4364 − (−798.0107) = 15.574 eV. The error bar is √(0.004² + 0.079² + 0.000²), which is rounded to 0.08 eV.

Against the pure elements, with E_F = 0, E_f = 15.571 + (0.346) + (−13.062) + (−1)(−0.259) = 3.11 ± 0.08 eV. It becomes 3.11 + (0.01) = 3.13 eV when Br-rich and 3.11 + (−0.27) = 2.84 eV when Br-poor.

##### Its transition levels

Its lowest states cross where E_F = (1.31 − (0.12))/1 = 1.19 eV, from +1 to 0 and E_F = (3.11 − (1.31))/1 = 1.81 eV, from 0 to −1.

#### The Br interstitial, from void 7

##### Charge +1

VASP printed this energy after each step of the relaxation, in eV, and then these last iterations.

```
   1 F= -.80979175E+03 E0= -.80979175E+03  d E =-.384129E-14  mag=    -0.0012
   1 F= -.81048294E+03 E0= -.81048294E+03  d E =-.810483E+03  mag=     0.0019
   2 F= -.81054945E+03 E0= -.81054945E+03  d E =-.810549E+03  mag=    -0.0044
   3 F= -.81059553E+03 E0= -.81059553E+03  d E =-.810596E+03  mag=    -0.0009
   4 F= -.81061117E+03 E0= -.81061117E+03  d E =-.810611E+03  mag=     0.0016
   5 F= -.81062090E+03 E0= -.81062090E+03  d E =-.810621E+03  mag=    -0.0029
   6 F= -.81062289E+03 E0= -.81062289E+03  d E =-.810623E+03  mag=    -0.0011
   7 F= -.81062615E+03 E0= -.81062615E+03  d E =-.810626E+03  mag=    -0.0002
   8 F= -.81062485E+03 E0= -.81062485E+03  d E =-.810625E+03  mag=     0.0003
   9 F= -.81061796E+03 E0= -.81061796E+03  d E =-.810618E+03  mag=     0.0010
  10 F= -.81062550E+03 E0= -.81062550E+03  d E =-.810626E+03  mag=    -0.0007
  11 F= -.81062586E+03 E0= -.81062586E+03  d E =-.810626E+03  mag=    -0.0006
  12 F= -.81062670E+03 E0= -.81062670E+03  d E =-.810627E+03  mag=    -0.0006
   1 F= -.81062795E+03 E0= -.81062795E+03  d E =-.364857E-11  mag=    -0.0000

       N       E                     dE             d eps       ncg     rms          rms(c)
...
DAV:   4    -0.810631039344E+03    0.29482E-01   -0.11855E-01   896   0.626E-01    0.690E-01
DAV:   5    -0.810628498498E+03    0.25408E-02   -0.39310E-02  1216   0.419E-01    0.433E-01
DAV:   6    -0.810628446785E+03    0.51713E-04   -0.37438E-03  1152   0.177E-01    0.316E-01
DAV:   7    -0.810628255984E+03    0.19080E-03   -0.15415E-03   920   0.975E-02    0.110E-01
DAV:   8    -0.810627948972E+03    0.30701E-03   -0.13045E-03   832   0.803E-02    0.768E-02
DAV:   9    -0.810627945431E+03    0.35413E-05   -0.34521E-04   608   0.456E-02
   1 F= -.81062795E+03 E0= -.81062795E+03  d E =-.364857E-11  mag=    -0.0000

  free  energy   TOTEN  =      -810.62794543 eV
  energy  without entropy=     -810.62794543  energy(sigma->0) =     -810.62794543
```

It has 2 holes more than the nominal charges would give. It started from PET-OMat's structure, with the bonds round one or two ions bent to hold the extra charge, slightly shaken. In 14 steps F fell by 0.84 eV, E0 ended at −810.6280 eV, and the largest force ended at 0.056 eV/Å. The cell's moment is 0.00 μB, against 0.00 without the defect. The relaxation and the second sampling of k took 23 min of wall time on 16 CPU cores.

Its atoms are Li 1 to 12, Fe 13 to 18, Br 19 to 61 and Sn 62 to 64. These are the relaxed atoms nearest to the defect, and any others that moved far, with the moments that VASP found in their spheres.

| Atom | From the defect (Å) | Offset x, y, z (Å) | Moved (Å) | Moment (μB) |
|---|---|---|---|---|
| Br61 (the defect's) | 0.00 | 0.00 0.00 0.00 |  | 0.02 |
| Br48 | 2.45 | −0.35 1.95 −1.44 | 0.88 | 0.11 |
| Br60 | 2.61 | 0.63 −2.24 1.20 | 0.47 | 0.12 |
| Li10 | 2.64 | 2.47 0.84 0.38 | 0.54 | 0.00 |
| Br59 | 3.39 | −2.72 −0.17 2.01 | 0.14 | 0.00 |
| Br28 | 3.49 | 0.98 1.66 2.91 | 0.14 | 0.00 |
| Fe17 | 3.50 | −0.37 −3.40 −0.72 | 0.26 | 3.98 |
| Br51 | 3.54 | −0.28 −2.24 −2.73 | 0.17 | 0.17 |
| Br52 | 3.55 | 2.99 −0.32 −1.89 | 0.11 | −0.16 |
| Br38 | 4.00 | −3.58 −0.32 −1.76 | 0.13 | −0.16 |
| Fe13 | 4.21 | −1.63 3.83 −0.62 | 0.47 | 3.96 |
| Br33 | 4.38 | −2.63 −3.51 −0.03 | 0.11 | 0.14 |
| Br19 | 4.41 | 2.97 3.27 0.00 | 0.13 | 0.12 |
| Br31 | 4.56 | 4.09 −0.17 2.01 | 0.06 | 0.00 |

These pairs are much closer than any of their kind in the perfect crystal: Br–Br at 2.45 Å and Br–Br at 2.61 Å.

VASP's levels round the last filled one were these, in eV.

```
 spin component 1
 k-point     1 :       0.2300    0.2700    0.3330
  band No.  band energies     occupation
    196      -0.3344      1.00000
    197      -0.3128      1.00000
    198      -0.2730      1.00000
    199      -0.2462      1.00000
    200      -0.2300      1.00000
    201      -0.1663      1.00000
    202       1.9725      0.00000
    203       2.0295      0.00000
    204       2.0566      0.00000
    205       2.0714      0.00000
    206       2.0879      0.00000
    207       2.0922      0.00000
 spin component 2
 k-point     1 :       0.2300    0.2700    0.3330
  band No.  band energies     occupation
    196      -0.3015      1.00000
    197      -0.2746      1.00000
    198      -0.2572      1.00000
    199      -0.2189      1.00000
    200      -0.2041      1.00000
    201      -0.1810      1.00000
    202       1.3927      0.00000
    203       1.5791      0.00000
    204       1.6889      0.00000
    205       1.7702      0.00000
    206       1.8132      0.00000
    207       1.8377      0.00000
```

The mean potential at the atoms differs from the perfect cell's so that −0.124 eV is added to each, and the perfect cell's highest filled level, −0.340 eV, is taken away. The shares are from VASP's projections on the atoms.

| Spin | Band | Level (eV) | Filling | Atoms spanned | Largest shares |
|---|---|---|---|---|---|
| up | 201 | 0.05 | 1.00 | 20 | Br61 12%, Br52 9%, Br24 8% |
| up | 202 | 2.19 | 0.00 | 6.1 | Fe18 30%, Br61 19%, Br48 12% |
| down | 201 | 0.03 | 1.00 | 18 | Br36 16%, Br24 10%, Br38 6% |
| down | 202 | 1.61 | 0.00 | 3.4 | Fe13 50%, Br61 15%, Fe17 11% |
| down | 203 | 1.79 | 0.00 | 1.5 | Fe13 80%, Br48 7%, Br23 6% |
| down | 204 | 1.90 | 0.00 | 1.4 | Fe13 85%, Br32 3%, Fe17 3% |
| down | 205 | 1.99 | 0.00 | 2.1 | Fe17 65%, Fe13 20%, Br60 4% |
| down | 206 | 2.03 | 0.00 | 2.6 | Fe17 56%, Fe13 27%, Br34 3% |
| down | 207 | 2.05 | 0.00 | 2.6 | Fe17 54%, Fe13 29%, Br23 3% |

VASP's potentials at the atoms were these, in eV.

```
       1 -30.5304       2 -30.4094       3 -30.2614       4 -30.2870       5 -30.3056
       6 -30.5207       7 -30.2469       8 -30.2971       9 -30.3314      10 -30.3562
      11 -30.2200      12 -30.3730      13 -56.1061      14 -55.7264      15 -55.8122
      16 -55.7710      17 -55.9988      18 -55.8031      19 -68.9526      20 -68.7383
      21 -68.8197      22 -68.7423      23 -69.0509      24 -68.6017      25 -68.8604
      26 -68.8445      27 -68.8769      28 -68.8244      29 -68.8712      30 -68.8101
      31 -68.9851      32 -69.1003      33 -68.9343      34 -68.8882      35 -68.7460
      36 -68.6284      37 -68.6664      38 -68.6496      39 -68.8289      40 -68.8351
      41 -68.8424      42 -68.8406      43 -68.8413      44 -68.8040      45 -68.8591
      46 -68.8837      47 -69.1449      48 -70.2608      49 -68.8180      50 -68.6721
      51 -68.7931      52 -68.7307      53 -68.9269      54 -68.8672      55 -68.8500
      56 -68.9057      57 -68.8729      58 -68.8068      59 -68.9323      60 -69.8541
      61 -70.2314      62-112.1296      63-112.1191      64-112.0820
```

The point-charge model gives +0.240 eV for the images. Beyond 5.11 Å the 44 far atoms' potentials differ from the model's by −0.123 V, with a scatter of 0.078 V. So E_corr = 0.240 − (+1)(−0.123) = +0.364 eV.

E_defect − E_perfect = −810.6280 − (−798.0098) = −12.618 eV.

With the second sampling of k the same atoms gave this.

```
   1 F= -.81062123E+03 E0= -.81062123E+03  d E =-.643707E-14  mag=    -0.0001
```

There the difference is −810.6212 − (−798.0107) = −12.611 eV. The error bar is √(0.008² + 0.078² + 0.001²), which is rounded to 0.08 eV.

Against the pure elements, with E_F = 0, E_f = −12.618 + (0.364) − (−13.062) + (+1)(−0.259) = 0.55 ± 0.08 eV. It becomes 0.55 − (0.01) = 0.54 eV when Br-rich and 0.55 − (−0.27) = 0.82 eV when Br-poor.

##### Charge 0

VASP printed this energy after each step of the relaxation, in eV, and then these last iterations.

```
   1 F= -.80933666E+03 E0= -.80933666E+03  d E =-.431309E-25  mag=    -0.9997
   1 F= -.80954585E+03 E0= -.80954585E+03  d E =-.809546E+03  mag=    -1.0027
   2 F= -.80960210E+03 E0= -.80960210E+03  d E =-.809602E+03  mag=    -1.0026
   3 F= -.80964314E+03 E0= -.80964314E+03  d E =-.809643E+03  mag=    -1.0002
   4 F= -.80966950E+03 E0= -.80966950E+03  d E =-.809669E+03  mag=    -0.9995
   5 F= -.80968447E+03 E0= -.80968447E+03  d E =-.809684E+03  mag=    -0.9999
   6 F= -.80969260E+03 E0= -.80969260E+03  d E =-.809693E+03  mag=    -1.0002
   7 F= -.80970036E+03 E0= -.80970036E+03  d E =-.809700E+03  mag=    -1.0002
   8 F= -.80969012E+03 E0= -.80969012E+03  d E =-.809690E+03  mag=    -1.0002
   9 F= -.80970843E+03 E0= -.80970843E+03  d E =-.809708E+03  mag=    -0.9999
  10 F= -.80971117E+03 E0= -.80971117E+03  d E =-.809711E+03  mag=    -0.9998
  11 F= -.80971398E+03 E0= -.80971398E+03  d E =-.809714E+03  mag=    -1.0000
   1 F= -.80971635E+03 E0= -.80971635E+03  d E =-.240389E-29  mag=    -1.0000
   1 F= -.80966081E+03 E0= -.80966081E+03  d E =-.251219E-16  mag=    -0.9951
   1 F= -.80971648E+03 E0= -.80971648E+03  d E =-.430180E-28  mag=    -0.9983

       N       E                     dE             d eps       ncg     rms          rms(c)
...
DAV:  12    -0.809716329312E+03    0.87678E-02   -0.91335E-02  1312   0.174E+00    0.771E-01
DAV:  13    -0.809717318507E+03   -0.98920E-03   -0.35569E-02  1112   0.592E-01    0.550E-01
DAV:  14    -0.809716565112E+03    0.75340E-03   -0.92853E-03  1344   0.507E-01    0.316E-01
DAV:  15    -0.809716519841E+03    0.45270E-04   -0.51986E-03  1288   0.342E-01    0.218E-01
DAV:  16    -0.809716489621E+03    0.30221E-04   -0.36735E-03  1152   0.211E-01    0.174E-01
DAV:  17    -0.809716484500E+03    0.51207E-05   -0.44234E-04   592   0.115E-01
   1 F= -.80971648E+03 E0= -.80971648E+03  d E =-.430180E-28  mag=    -0.9983

  free  energy   TOTEN  =      -809.7164845000 eV
  energy  without entropy=     -809.7164845000  energy(sigma->0) =     -809.71648450
```

It has 1 hole more than the nominal charges would give. It started from PET-OMat's structure, slightly shaken. In 15 steps F fell by 0.38 eV, E0 ended at −809.7165 eV, and the largest force ended at 0.038 eV/Å. The cell's moment is −1.00 μB, against 0.00 without the defect. The relaxation and the second sampling of k took 45 min of wall time on 16 CPU cores.

Its atoms are Li 1 to 12, Fe 13 to 18, Br 19 to 61 and Sn 62 to 64. These are the relaxed atoms nearest to the defect, and any others that moved far, with the moments that VASP found in their spheres.

| Atom | From the defect (Å) | Offset x, y, z (Å) | Moved (Å) | Moment (μB) |
|---|---|---|---|---|
| Br61 (the defect's) | 0.00 | 0.00 0.00 0.00 |  | 0.01 |
| Br48 | 2.39 | −0.44 1.94 −1.32 | 1.24 | 0.05 |
| Li10 | 2.57 | 2.46 0.42 0.61 | 0.39 | 0.00 |
| Br60 | 2.95 | 0.74 −2.48 1.41 | 0.37 | 0.13 |
| Br59 | 3.44 | −2.58 −0.51 2.22 | 0.11 | 0.00 |
| Br28 | 3.54 | 1.07 1.24 3.14 | 0.10 | 0.00 |
| Br51 | 3.57 | −0.13 −2.61 −2.44 | 0.16 | 0.17 |
| Br52 | 3.65 | 3.17 −0.70 −1.66 | 0.12 | −0.16 |
| Fe17 | 3.75 | −0.21 −3.72 −0.38 | 0.18 | 3.98 |
| Br38 | 3.87 | −3.48 −0.70 −1.54 | 0.09 | −0.17 |
| Fe13 | 4.13 | −1.68 3.76 −0.26 | 0.83 | 3.63 |
| Br19 | 4.20 | 3.08 2.85 0.22 | 0.10 | 0.12 |
| Br49 | 4.63 | −1.33 0.64 −4.39 | 0.13 | −0.13 |
| Br33 | 4.64 | −2.50 −3.90 0.23 | 0.11 | 0.13 |
| Br47 | 4.79 | −3.83 2.86 0.29 | 0.32 | 0.04 |

These pairs are much closer than any of their kind in the perfect crystal: Br–Br at 2.39 Å, Br–Br at 2.93 Å and Br–Br at 2.95 Å.

VASP's levels round the last filled one were these, in eV.

```
 spin component 1
 k-point     1 :       0.2300    0.2700    0.3330
  band No.  band energies     occupation
    196      -0.3080      1.00000
    197      -0.2674      1.00000
    198      -0.2159      1.00000
    199      -0.1530      1.00000
    200      -0.0431      1.00000
    201       0.0998      1.00000
    202       1.9577      0.00000
    203       2.0045      0.00000
    204       2.0187      0.00000
    205       2.0253      0.00000
    206       2.0283      0.00000
    207       2.0413      0.00000
 spin component 2
 k-point     1 :       0.2300    0.2700    0.3330
  band No.  band energies     occupation
    197      -0.2878      1.00000
    198      -0.2730      1.00000
    199      -0.2098      1.00000
    200      -0.1459      1.00000
    201      -0.0367      1.00000
    202       0.5831      1.00000
    203       1.9020      0.00000
    204       1.9472      0.00000
    205       1.9663      0.00000
    206       1.9739      0.00000
    207       1.9871      0.00000
    208       2.0094      0.00000
```

The mean potential at the atoms differs from the perfect cell's so that −0.165 eV is added to each, and the perfect cell's highest filled level, −0.340 eV, is taken away. The shares are from VASP's projections on the atoms.

| Spin | Band | Level (eV) | Filling | Atoms spanned | Largest shares |
|---|---|---|---|---|---|
| up | 200 | 0.13 | 1.00 | 5.2 | Br23 41%, Br24 12%, Fe13 5% |
| up | 201 | 0.27 | 1.00 | 9 | Br61 21%, Br48 18%, Br23 12% |
| up | 202 | 2.13 | 0.00 | 4 | Fe16 36%, Fe18 27%, Fe14 21% |
| down | 201 | 0.14 | 1.00 | 5.9 | Br23 36%, Br24 14%, Br52 8% |
| down | 202 | 0.76 | 1.00 | 1.4 | Fe13 83%, Br23 10% |
| down | 203 | 2.08 | 0.00 | 2.2 | Fe17 65%, Fe15 20%, Br60 3% |

But the nominal charges don't describe this state. The highest filled orbital is led by Fe13, where an electron's potential energy has changed by +2.2 eV, so that ion has been reduced.

E_defect − E_perfect = −809.7165 − (−798.0098) = −11.707 eV.

With the second sampling of k the same atoms gave this.

```
   1 F= -.80970582E+03 E0= -.80970582E+03  d E =-.400994E-30  mag=    -1.0000
```

There the difference is −809.7058 − (−798.0107) = −11.695 eV. The error bar is √(0.012² + 0.001²), which is rounded to 0.01 eV.

Against the pure elements, with E_F = 0, E_f = −11.707 − (−13.062) = 1.36 ± 0.01 eV. It becomes 1.36 − (0.01) = 1.34 eV when Br-rich and 1.36 − (−0.27) = 1.63 eV when Br-poor.

##### Its transition levels

Its lowest states cross where E_F = (1.36 − (0.55))/1 = 0.81 eV, from +1 to 0. This leaves out charge −1, for which no run reached a usable energy, and which could add a level or replace one.

### Self-trapping

A carrier can trap itself in the perfect crystal, if the ions' relaxation pays for its confinement. To test that, it's added to the perfect supercell and started on one ion of the kind that makes up its band's edge, which needn't be the best site.

#### An added hole

VASP printed this energy after each step of the relaxation, in eV, and then these last iterations.

```
   1 F= -.79652720E+03 E0= -.79652583E+03  d E =-.272374E-02  mag=    -0.9149
   1 F= -.79749270E+03 E0= -.79748880E+03  d E =-.797493E+03  mag=    -0.9912
   2 F= -.79759886E+03 E0= -.79759347E+03  d E =-.797599E+03  mag=    -0.9711
   3 F= -.79763879E+03 E0= -.79763328E+03  d E =-.797639E+03  mag=    -0.9950
   4 F= -.79765061E+03 E0= -.79764518E+03  d E =-.797651E+03  mag=    -0.9952
   5 F= -.79765743E+03 E0= -.79765208E+03  d E =-.797657E+03  mag=    -0.9857
   6 F= -.79765730E+03 E0= -.79765212E+03  d E =-.797657E+03  mag=    -0.9737
   7 F= -.79766181E+03 E0= -.79765661E+03  d E =-.797662E+03  mag=    -1.0144
   8 F= -.79759492E+03 E0= -.79758952E+03  d E =-.797595E+03  mag=    -0.9974
   9 F= -.79766329E+03 E0= -.79765803E+03  d E =-.797663E+03  mag=    -1.0003
  10 F= -.79766439E+03 E0= -.79765913E+03  d E =-.797664E+03  mag=    -0.9968
  11 F= -.79766096E+03 E0= -.79765573E+03  d E =-.797661E+03  mag=    -1.0021
  12 F= -.79766328E+03 E0= -.79765800E+03  d E =-.797663E+03  mag=    -0.9985
  13 F= -.79762296E+03 E0= -.79761747E+03  d E =-.797623E+03  mag=    -1.0020
  14 F= -.79766452E+03 E0= -.79765920E+03  d E =-.797665E+03  mag=    -0.9992
   1 F= -.79766480E+03 E0= -.79765946E+03  d E =-.106798E-01  mag=    -0.9994

       N       E                     dE             d eps       ncg     rms          rms(c)
...
DAV:   3    -0.797675283115E+03    0.33804E-01   -0.83434E-02   872   0.592E-01    0.994E-01
DAV:   4    -0.797669006842E+03    0.62763E-02   -0.30332E-02   904   0.367E-01    0.734E-01
DAV:   5    -0.797664110327E+03    0.48965E-02   -0.31535E-02   880   0.331E-01    0.329E-01
DAV:   6    -0.797664947611E+03   -0.83728E-03   -0.66073E-03   952   0.212E-01    0.317E-01
DAV:   7    -0.797664865474E+03    0.82137E-04   -0.17926E-03   876   0.860E-02    0.200E-01
DAV:   8    -0.797664799722E+03    0.65752E-04   -0.61021E-04   768   0.739E-02
   1 F= -.79766480E+03 E0= -.79765946E+03  d E =-.106798E-01  mag=    -0.9994

  free  energy   TOTEN  =      -797.6647997221 eV
  energy  without entropy=     -797.6541199706  energy(sigma->0) =     -797.65945985
```

It started from the perfect crystal's positions, with the bonds round one or two ions bent to hold the extra charge, slightly shaken. In 16 steps F fell by 1.14 eV, E0 ended at −797.6595 eV, and the largest force ended at 0.025 eV/Å. The cell's moment is −1.00 μB, against 0.00 without the defect. The relaxation and the second sampling of k took 32 min of wall time on 16 CPU cores.

Its atoms are Li 1 to 12, Fe 13 to 18, Br 19 to 60 and Sn 61 to 63. None ended more than 0.05 Å from its place in the perfect crystal.

VASP's levels round the last filled one were these, in eV.

```
 spin component 1
 k-point     1 :       0.2300    0.2700    0.3330
  band No.  band energies     occupation
    192      -0.5497      1.00000
    193      -0.5325      1.00000
    194      -0.4684      1.00000
    195      -0.4571      1.00000
    196      -0.4378      1.00000
    197      -0.3734      0.63189
    198      -0.3639      0.36842
    199       1.7962      0.00000
    200       1.8493      0.00000
    201       1.8506      0.00000
    202       1.8521      0.00000
    203       1.8656      0.00000
 spin component 2
 k-point     1 :       0.2300    0.2700    0.3330
  band No.  band energies     occupation
    193      -0.5596      1.00000
    194      -0.5113      1.00000
    195      -0.4943      1.00000
    196      -0.4680      1.00000
    197      -0.4208      0.99989
    198      -0.4188      0.99980
    199       1.7613      0.00000
    200       1.8132      0.00000
    201       1.8145      0.00000
    202       1.8216      0.00000
    203       1.8333      0.00000
    204       1.8350      0.00000
```

The mean potential at the atoms differs from the perfect cell's so that +0.023 eV is added to each, and the perfect cell's highest filled level, −0.340 eV, is taken away. The shares are from VASP's projections on the atoms.

| Spin | Band | Level (eV) | Filling | Atoms spanned | Largest shares |
|---|---|---|---|---|---|
| up | 197 | −0.01 | 0.63 | 23.5 | Br20 7%, Br34 7%, Br48 6% |
| up | 198 | 0.00 | 0.37 | 23.5 | Br38 9%, Br24 9%, Br52 8% |
| down | 198 | −0.06 | 1.00 | 21.7 | Br50 13%, Br23 9%, Br22 5% |
| down | 199 | 2.12 | 0.00 | 4.1 | Fe13 29%, Fe17 28%, Fe15 28% |

The orbital that holds the hole, or part of it, spans 23.5 atoms and lies near the valence band's edge, so the hole has gone to the band. It didn't trap itself from this one start, though another start might find a trapped state.

#### An added electron

VASP printed this energy after each step of the relaxation, in eV, and then these last iterations.

```
   1 F= -.79648079E+03 E0= -.79648079E+03  d E =-.567595E-13  mag=    -1.0029
   1 F= -.79656167E+03 E0= -.79656167E+03  d E =-.796562E+03  mag=    -1.0000
   2 F= -.79659851E+03 E0= -.79659851E+03  d E =-.796599E+03  mag=    -1.0000
   3 F= -.79662406E+03 E0= -.79662406E+03  d E =-.796624E+03  mag=    -1.0000
   4 F= -.79663310E+03 E0= -.79663310E+03  d E =-.796633E+03  mag=    -1.0000
   5 F= -.79663472E+03 E0= -.79663472E+03  d E =-.796635E+03  mag=    -1.0000
   6 F= -.79661667E+03 E0= -.79661667E+03  d E =-.796617E+03  mag=    -1.0000
   7 F= -.79663503E+03 E0= -.79663503E+03  d E =-.796635E+03  mag=    -1.0000
   8 F= -.79663801E+03 E0= -.79663801E+03  d E =-.796638E+03  mag=    -1.0000
   9 F= -.79663976E+03 E0= -.79663976E+03  d E =-.796640E+03  mag=    -1.0000
   1 F= -.79664091E+03 E0= -.79664091E+03  d E =-.110052E-30  mag=    -1.0000

       N       E                     dE             d eps       ncg     rms          rms(c)
...
DAV:   4    -0.796641257931E+03    0.25534E-01   -0.12175E-01   868   0.653E-01    0.487E-01
DAV:   5    -0.796641754923E+03   -0.49699E-03   -0.30199E-02  1136   0.375E-01    0.446E-01
DAV:   6    -0.796641608929E+03    0.14599E-03   -0.12779E-03  1008   0.103E-01    0.306E-01
DAV:   7    -0.796641145701E+03    0.46323E-03   -0.73484E-04   740   0.978E-02    0.125E-01
DAV:   8    -0.796640910603E+03    0.23510E-03   -0.14819E-03   916   0.924E-02    0.630E-02
DAV:   9    -0.796640911323E+03   -0.72036E-06   -0.28402E-04   532   0.460E-02
   1 F= -.79664091E+03 E0= -.79664091E+03  d E =-.110052E-30  mag=    -1.0000

  free  energy   TOTEN  =      -796.6409113230 eV
  energy  without entropy=     -796.6409113230  energy(sigma->0) =     -796.64091132
```

It started from the perfect crystal's positions, with the bonds round one or two ions bent to hold the extra charge, slightly shaken. In 11 steps F fell by 0.16 eV, E0 ended at −796.6409 eV, and the largest force ended at 0.049 eV/Å. The cell's moment is −1.00 μB, against 0.00 without the defect. The relaxation and the second sampling of k took 27 min of wall time on 16 CPU cores.

Its atoms are Li 1 to 12, Fe 13 to 18, Br 19 to 60 and Sn 61 to 63. These are the relaxed atoms nearest to the carrier, which is placed at the centre of the change in the moments, and any others that moved far, with the moments that VASP found in their spheres.

| Atom | From the carrier (Å) | Offset x, y, z (Å) | Moved (Å) | Moment (μB) |
|---|---|---|---|---|
| Fe13 | 0.06 | −0.02 0.01 0.05 | 0.11 | 3.65 |
| Br23 | 2.37 | −0.17 1.20 −2.04 | 0.15 | 0.04 |
| Br48 | 2.39 | 0.99 −2.18 0.02 | 0.13 | 0.04 |
| Br32 | 2.53 | 1.02 1.42 1.83 | 0.08 | 0.03 |
| Br47 | 2.54 | −2.40 −0.23 0.80 | 0.05 | 0.03 |
| Li1 | 4.12 | 0.84 0.09 −4.04 | 0.11 | 0.00 |
| Li10 | 4.32 | 3.17 −2.71 1.12 | 0.11 | 0.00 |
| Li6 | 4.35 | −3.33 −2.55 1.15 | 0.19 | 0.00 |
| Br24 | 4.36 | 3.15 2.83 −1.07 | 0.04 | −0.18 |
| Br22 | 4.37 | 3.20 −0.59 −2.91 | 0.01 | −0.18 |
| Br19 | 4.40 | 4.32 −0.25 0.78 | 0.02 | 0.13 |
| Br49 | 4.43 | −0.16 −2.41 −3.71 | 0.03 | −0.13 |
| Li2 | 4.44 | 2.05 3.74 1.23 | 0.19 | 0.00 |
| Li4 | 4.44 | 3.14 0.64 3.08 | 0.16 | 0.00 |

VASP's levels round the last filled one were these, in eV.

```
 spin component 1
 k-point     1 :       0.2300    0.2700    0.3330
  band No.  band energies     occupation
    193      -0.3395      1.00000
    194      -0.2045      1.00000
    195      -0.0119      1.00000
    196       0.0597      1.00000
    197       0.1177      1.00000
    198       0.1506      1.00000
    199       1.7655      0.00000
    200       1.8110      0.00000
    201       1.8266      0.00000
    202       1.8360      0.00000
    203       1.8447      0.00000
    204       1.8578      0.00000
 spin component 2
 k-point     1 :       0.2300    0.2700    0.3330
  band No.  band energies     occupation
    194      -0.3815      1.00000
    195      -0.3147      1.00000
    196      -0.2897      1.00000
    197      -0.1427      1.00000
    198      -0.0662      1.00000
    199       1.2464      1.00000
    200       1.8342      0.00000
    201       1.8648      0.00000
    202       1.8825      0.00000
    203       1.8903      0.00000
    204       1.9006      0.00000
    205       1.9165      0.00000
```

The mean potential at the atoms differs from the perfect cell's so that −0.061 eV is added to each, and the perfect cell's highest filled level, −0.340 eV, is taken away. The shares are from VASP's projections on the atoms.

| Spin | Band | Level (eV) | Filling | Atoms spanned | Largest shares |
|---|---|---|---|---|---|
| up | 195 | 0.27 | 1.00 | 7.1 | Fe13 24%, Br23 17%, Br32 16% |
| up | 196 | 0.34 | 1.00 | 6.3 | Br48 26%, Br23 19%, Fe13 18% |
| up | 197 | 0.40 | 1.00 | 5 | Br23 38%, Fe13 17%, Br47 10% |
| up | 198 | 0.43 | 1.00 | 3.8 | Br48 47%, Fe13 15%, Br23 13% |
| up | 199 | 2.05 | 0.00 | 3.6 | Fe14 37%, Fe16 34%, Fe18 14% |
| down | 197 | 0.14 | 1.00 | 4.2 | Br48 46%, Br23 12%, Br47 9% |
| down | 198 | 0.21 | 1.00 | 3.3 | Br23 53%, Br24 8%, Br48 6% |
| down | 199 | 1.53 | 1.00 | 1.4 | Fe13 84%, Br48 4%, Br32 4% |
| down | 200 | 2.11 | 0.00 | 2.9 | Fe15 48%, Fe17 34%, Br46 3% |

VASP's potentials at the atoms were these, in eV.

```
       1 -30.4320       2 -30.5619       3 -30.6216       4 -30.4483       5 -30.7238
       6 -30.4737       7 -30.6371       8 -30.6196       9 -30.7244      10 -30.4229
      11 -30.6188      12 -30.3789      13 -52.9972      14 -56.0115      15 -55.9657
      16 -56.0121      17 -55.9636      18 -55.9605      19 -69.0131      20 -68.9225
      21 -69.0476      22 -68.9080      23 -67.9773      24 -68.8874      25 -69.1598
      26 -69.1490      27 -69.1038      28 -69.1179      29 -69.1644      30 -69.0789
      31 -69.1136      32 -68.2575      33 -69.0288      34 -68.9151      35 -69.1044
      36 -68.9814      37 -68.9014      38 -68.9158      39 -69.1992      40 -69.1279
      41 -69.1098      42 -69.1708      43 -69.1904      44 -69.1391      45 -69.1467
      46 -69.0529      47 -68.1927      48 -67.9539      49 -69.0623      50 -68.9411
      51 -68.8722      52 -68.8257      53 -69.1409      54 -69.1003      55 -69.1725
      56 -69.1048      57 -69.1371      58 -69.1036      59 -69.1305      60 -68.9968
      61-112.4043      62-112.4093      63-112.4612
```

The point-charge model gives +0.240 eV for the images. Beyond 5.11 Å the 39 far atoms' potentials differ from the model's by −0.013 V, with a scatter of 0.023 V. So E_corr = 0.240 − (−1)(−0.013) = +0.228 eV.

E_defect − E_perfect = −796.6409 − (−798.0098) = 1.369 eV.

With the second sampling of k the same atoms gave this.

```
   1 F= -.79663718E+03 E0= -.79663718E+03  d E =-.423431E-13  mag=    -1.0005
```

There the difference is −796.6372 − (−798.0107) = 1.374 eV. The error bar is √(0.005² + 0.023² + 0.002²), which is rounded to 0.03 eV.

Against a free electron at the band's edge its energy is 1.369 + 0.228 + (−1)(1.825) = −0.23 ± 0.03 eV. A negative value means that it traps itself.

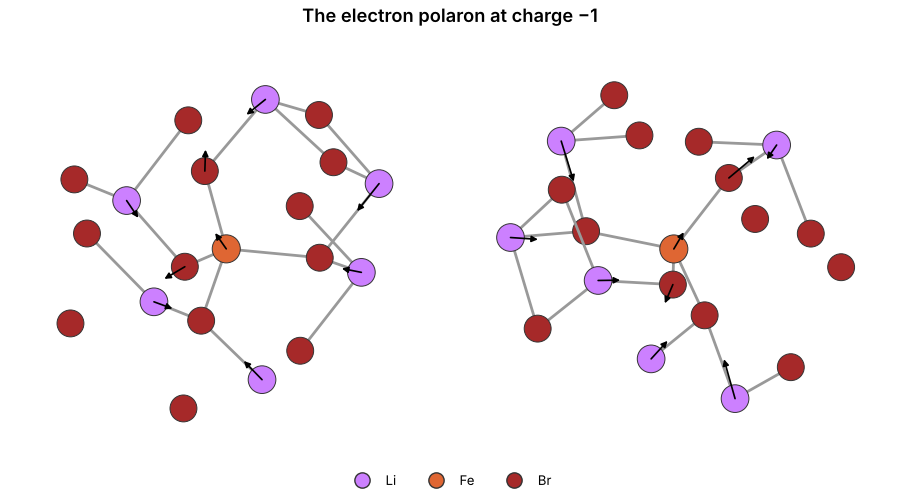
The relaxed atoms within 4.6 Å of the electron polaron at charge −1, in two views. An arrow starts at an atom's new place and shows the move that brought it there, 6 times enlarged, where that is over 0.1 Å.

### All the formation energies

| Defect | Charge | Br-rich (eV) | Br-poor (eV) | Error bar (eV) |
|---|---|---|---|---|
| Li vacancy | +1 | 1.17 | 1.45 | 0.08 |
| Li vacancy | 0 | 0.97 | 1.26 | 0.02 |
| Li vacancy | −1 | 1.17 | 1.45 | 0.05 |
| Li interstitial | +1 | −0.29 | −0.57 | 0.05 |
| Li interstitial | 0 | 0.84 | 0.55 | 0.01 |
| Li-on-Fe antisite | +1 | 1.96 | 2.53 | 0.10 |
| Li-on-Fe antisite | 0 | 1.91 | 2.48 | 0.02 |
| Li-on-Fe antisite | −2 | 3.94 | 4.50 | 0.08 |
| Li-on-Sn antisite | 0 | 2.56 | 3.41 | 0.02 |
| Li-on-Sn antisite | −1 | 3.32 | 4.17 | 0.06 |
| Li-on-Sn antisite | −2 | 4.50 | 5.35 | 0.12 |
| Li-on-Sn antisite | −3 | 6.30 | 7.15 | 0.19 |
| Fe vacancy | −1 | 3.23 | 4.08 | 0.05 |
| Fe vacancy | −2 | 4.79 | 5.64 | 0.10 |
| Fe vacancy | −3 | 7.51 | 8.37 | 0.21 |
| Fe interstitial | +2 | 0.47 | −0.39 | 0.11 |
| Fe interstitial | +1 | 0.74 | −0.11 | 0.06 |
| Fe interstitial | 0 | 1.86 | 1.01 | 0.01 |
| Fe interstitial | −1 | 3.40 | 2.55 | 0.13 |
| Fe-on-Li antisite | +2 | 0.14 | −0.42 | 0.17 |
| Fe-on-Li antisite | +1 | −0.03 | −0.60 | 0.05 |
| Fe-on-Li antisite | 0 | 1.23 | 0.66 | 0.08 |
| Fe-on-Li antisite | −1 | 2.98 | 2.41 | 0.10 |
| Fe-on-Sn antisite | 0 | 0.90 | 1.18 | 0.01 |
| Fe-on-Sn antisite | −1 | 1.20 | 1.48 | 0.03 |
| Sn vacancy | −2 | 5.35 | 6.48 | 0.13 |
| Sn vacancy | −3 | 7.54 | 8.68 | 0.30 |
| Sn vacancy | −4 | 10.06 | 11.20 | 0.35 |
| Sn interstitial | +4 | 3.51 | 2.37 | 0.73 |
| Sn interstitial | +3 | 2.51 | 1.37 | 0.39 |
| Sn interstitial | +2 | 1.89 | 0.76 | 0.19 |
| Sn-on-Li antisite | +3 | 1.42 | 0.56 | 0.39 |
| Sn-on-Li antisite | +2 | 1.15 | 0.30 | 0.18 |
| Sn-on-Li antisite | +1 | 1.25 | 0.39 | 0.05 |
| Sn-on-Fe antisite | +1 | −0.09 | −0.38 | 0.03 |
| Sn-on-Fe antisite | 0 | 1.36 | 1.08 | 0.03 |
| Sn-on-Fe antisite | −1 | 3.17 | 2.89 | 0.12 |
| Br vacancy | +1 | 0.13 | −0.15 | 0.16 |
| Br vacancy | 0 | 1.32 | 1.04 | 0.01 |
| Br vacancy | −1 | 3.13 | 2.84 | 0.08 |
| Br interstitial | +1 | 0.54 | 0.82 | 0.08 |
| Br interstitial | 0 | 1.34 | 1.63 | 0.01 |

These are for a Fermi level at the valence band's top, and each grows by its charge times the Fermi level.

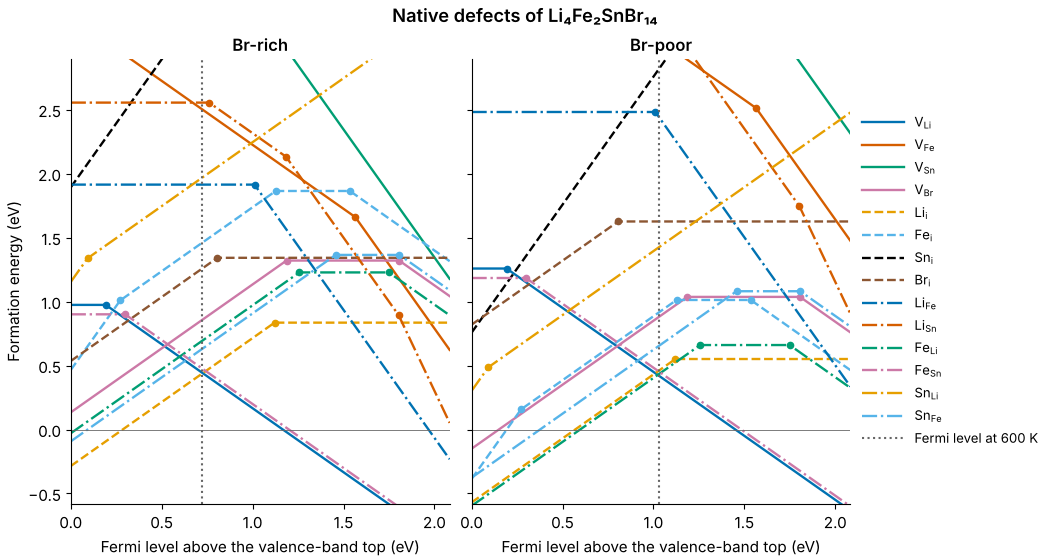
Each defect's formation energy against the Fermi level, in the lowest of the charge states that gave an energy, under Br-rich and Br-poor conditions. A line's slope is the charge, and a dot is a transition level. Vacancies (V) are solid, interstitials (i) dashed and antisites dash-dotted. The dotted line is the Fermi level at which the undoped crystal is neutral at 600 K. Lines above 2.9 eV or below −0.6 eV are cut off.

| Defect | Transition levels (eV above the valence band's top) |
|---|---|
| Li vacancy | (0/−1) at 0.19 ± 0.05 (doubtful: partly filled orbitals at 0) |
| Li interstitial | (+1/0) at 1.12 ± 0.05 (no energy for charge −1) |
| Li-on-Fe antisite | (0/−2) at 1.01 ± 0.04 (no energy for charge −1) |
| Li-on-Sn antisite | (0/−1) at 0.76 ± 0.06; (−1/−2) at 1.18 ± 0.13; (−2/−3) at 1.80 ± 0.22 |
| Fe vacancy | (−1/−2) at 1.56 ± 0.11 (no energy for charge 0) |
| Fe interstitial | (+2/+1) at 0.27 ± 0.13; (+1/0) at 1.13 ± 0.06; (0/−1) at 1.53 ± 0.13 (at 0 an electron is on a host Fe 4.4 Å away) (at −1 an electron is on a host Fe 4.4 Å away) |
| Fe-on-Li antisite | (+1/0) at 1.26 ± 0.09; (0/−1) at 1.75 ± 0.12 (at 0 an electron is on a host Fe 4.6 Å away) (at −1 an electron is on a host Fe 4.4 Å away) |
| Fe-on-Sn antisite | (0/−1) at 0.30 ± 0.03 (doubtful: partly filled orbitals at 0) |
| Sn vacancy | −2 throughout, of the charges tried (no energy for charge −1) |
| Sn interstitial | +2 throughout, of the charges tried |
| Sn-on-Li antisite | (+2/+1) at 0.09 ± 0.18 (no energy for charge 0) |
| Sn-on-Fe antisite | (+1/0) at 1.46 ± 0.04; (0/−1) at 1.81 ± 0.12 (at 0 the electron is on a host Fe 6.6 Å away) (at −1 an electron is on a host Fe 4.7 Å away) |
| Br vacancy | (+1/0) at 1.19 ± 0.16; (0/−1) at 1.81 ± 0.08 (at 0 the electron is on a host Fe 4.0 Å away) (at −1 an electron is on a host Fe 4.4 Å away) |
| Br interstitial | (+1/0) at 0.81 ± 0.08 (at 0 an electron is on a host Fe 4.1 Å away) (no energy for charge −1) |

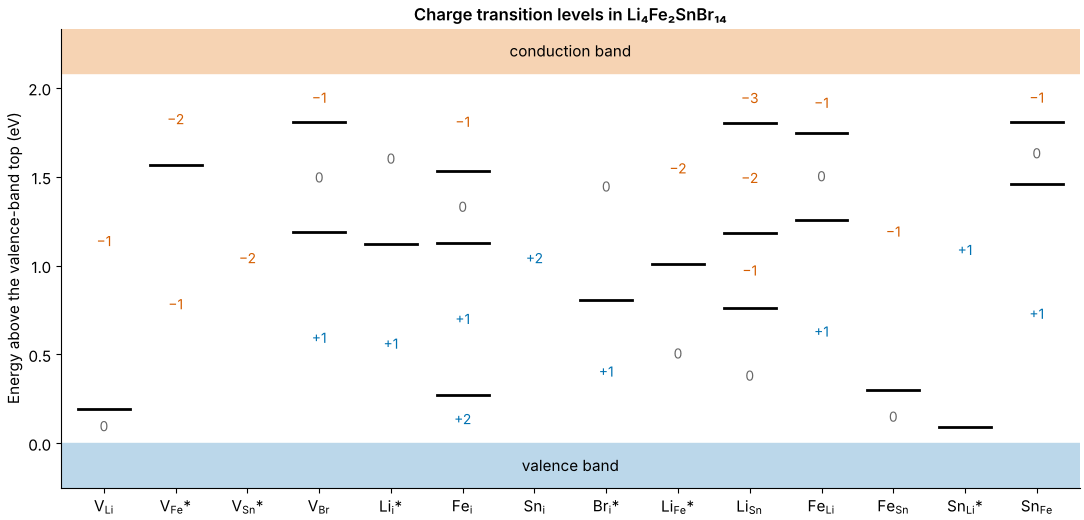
Each defect's transition levels in the gap, as black bars, with the charge that it takes for a Fermi level between them. Only some charges were tried, so a level can be missing, most of all for a dear defect. A defect without a bar keeps one of those charges across the gap, and a range too narrow for a label has none. A star marks one for which some charge gave no energy, so that its levels may be incomplete or misplaced.

### Disorder that keeps the composition

A set of defects that changes neither the composition nor the charge has an energy that depends on no chemical potential or band edge. Its members are far apart, and take the cheapest of their calculated charges that cancel, one for each kind. Where a charge gave no energy, that can force unlikely ones, and the sum is only an upper bound. In its error bar their changes with k add with their signs.

| Set | Defects | Their E_f against the pure elements (eV) | Sum (eV) | For each defect (eV) |
|---|---|---|---|---|
| Li Frenkel pair | Li vacancy at −1, Li interstitial at +1 | (4.64) + (−3.75) | 0.88 ± 0.07 | 0.44 |
| Fe–Sn exchange | Fe-on-Sn antisite at −1, Sn-on-Fe antisite at +1 | (1.74) + (−0.64) | 1.11 ± 0.04 | 0.55 |
| Br Frenkel pair | Br vacancy at 0, Br interstitial at 0 | (1.31) + (1.36) | 2.66 ± 0.02 | 1.33 |
| Schottky set | 14 × Br vacancy at +1, 2 × Fe vacancy at −3, 4 × Li vacancy at −1, Sn vacancy at −4 | 14 × (0.12) + 2 × (10.89) + 4 × (4.64) + (13.97), with 21 atoms returned to the crystal at −1.160 each | 31.63 ± 2.34 | 1.51 |
| Li–Fe exchange | Li-on-Fe antisite at 0, Fe-on-Li antisite at 0 | (1.82) + (1.33) | 3.14 ± 0.10 | 1.57 |
| Fe Frenkel pair | Fe vacancy at −1, Fe interstitial at +1 | (6.60) + (−2.63) | 3.96 ± 0.09 | 1.98 |
| Li–Sn exchange | Li-on-Sn antisite at −1, Sn-on-Li antisite at +1 | (3.76) + (0.80) | 4.56 ± 0.07 | 2.28 |
| Sn Frenkel pair | Sn vacancy at −2, Sn interstitial at +2 | (9.26) + (−2.02) | 7.24 ± 0.23 | 3.62 |

### A larger supercell

The error bars leave out the supercell's size, so the leading defects were relaxed again in 105 atoms, a cell with edges of 13.97, 15.83 and 15.90 Å. Only the directions in which it grew are tested. Each started from the smaller cell's displacements, with the k-point (0.230, −0.230, 0.250).

The perfect supercell's runs took 2 min of wall time on 60 CPU cores. VASP's last iterations for it, and its energy in eV, were these.

```
       N       E                     dE             d eps       ncg     rms          rms(c)
...
DAV:  14    -0.133000947238E+04    0.73527E-01   -0.10301E+00  2205   0.443E+00    0.168E+00
DAV:  15    -0.133000195880E+04    0.75136E-02   -0.14827E-01  2100   0.132E+00    0.518E-01
DAV:  16    -0.133000831327E+04   -0.63545E-02   -0.16503E-02  1830   0.475E-01    0.721E-01
DAV:  17    -0.133000645751E+04    0.18558E-02   -0.80085E-03  2055   0.403E-01    0.152E-01
DAV:  18    -0.133000667774E+04   -0.22022E-03   -0.19207E-03  1665   0.114E-01    0.128E-01
DAV:  19    -0.133000686725E+04   -0.18951E-03   -0.31395E-04   780   0.523E-02
   1 F= -.13300069E+04 E0= -.13300069E+04  d E =-.468723E-23  mag=    -0.0000

  free  energy   TOTEN  =     -1330.00686725 eV
  energy  without entropy=    -1330.00686725  energy(sigma->0) =    -1330.00686725
```

It printed this electrostatic potential at each atom, as an electron's energy in eV. Its atoms are Li 1 to 20, Fe 21 to 30, Br 31 to 100 and Sn 101 to 105.

```
       1 -30.6246       2 -30.6246       3 -30.5241       4 -30.5240       5 -30.6246
       6 -30.6245       7 -30.5240       8 -30.5240       9 -30.6245      10 -30.6246
      11 -30.5239      12 -30.5240      13 -30.6244      14 -30.6246      15 -30.5240
      16 -30.5241      17 -30.6245      18 -30.6246      19 -30.5240      20 -30.5240
      21 -55.9472      22 -55.9465      23 -55.9468      24 -55.9464      25 -55.9467
      26 -55.9468      27 -55.9472      28 -55.9469      29 -55.9465      30 -55.9470
      31 -68.9952      32 -68.8684      33 -68.9953      34 -68.8685      35 -68.8280
      36 -68.8279      37 -69.0812      38 -69.0607      39 -69.0607      40 -69.0803
      41 -69.0804      42 -69.0207      43 -69.0812      44 -69.0207      45 -68.9951
      46 -68.8684      47 -68.9952      48 -68.8687      49 -68.8282      50 -68.8280
      51 -69.0812      52 -69.0606      53 -69.0607      54 -69.0804      55 -69.0804
      56 -69.0207      57 -69.0812      58 -69.0207      59 -68.9951      60 -68.8684
      61 -68.9949      62 -68.8685      63 -68.8277      64 -68.8281      65 -69.0812
      66 -69.0607      67 -69.0607      68 -69.0804      69 -69.0804      70 -69.0208
      71 -69.0812      72 -69.0207      73 -68.9952      74 -68.8687      75 -68.9951
      76 -68.8684      77 -68.8278      78 -68.8281      79 -69.0812      80 -69.0608
      81 -69.0607      82 -69.0804      83 -69.0804      84 -69.0208      85 -69.0812
      86 -69.0208      87 -68.9950      88 -68.8683      89 -68.9951      90 -68.8680
      91 -68.8280      92 -68.8281      93 -69.0811      94 -69.0606      95 -69.0607
      96 -69.0804      97 -69.0803      98 -69.0204      99 -69.0812     100 -69.0205
     101-112.3464     102-112.3465     103-112.3464     104-112.3464     105-112.3464
```

#### The Li vacancy at −1

VASP's energies, step by step, were these.

```
   1 F= -.13234812E+04 E0= -.13234812E+04  d E =-.960564E-31  mag=     0.0000
   1 F= -.13235116E+04 E0= -.13235116E+04  d E =-.132351E+04  mag=    -0.0000
   2 F= -.13235170E+04 E0= -.13235170E+04  d E =-.132352E+04  mag=    -0.0000
   3 F= -.13235208E+04 E0= -.13235208E+04  d E =-.132352E+04  mag=    -0.0000
   4 F= -.13234870E+04 E0= -.13234870E+04  d E =-.132349E+04  mag=     0.0000
   5 F= -.13235201E+04 E0= -.13235201E+04  d E =-.132352E+04  mag=     0.0000
   6 F= -.13235235E+04 E0= -.13235235E+04  d E =-.132352E+04  mag=    -0.0000
   7 F= -.13235120E+04 E0= -.13235120E+04  d E =-.132351E+04  mag=     0.0000
   8 F= -.13235253E+04 E0= -.13235253E+04  d E =-.132353E+04  mag=    -0.0000
   9 F= -.13235262E+04 E0= -.13235262E+04  d E =-.132353E+04  mag=    -0.0000
  10 F= -.13235256E+04 E0= -.13235256E+04  d E =-.132353E+04  mag=    -0.0000
  11 F= -.13235262E+04 E0= -.13235262E+04  d E =-.132353E+04  mag=    -0.0000
  12 F= -.13235213E+04 E0= -.13235213E+04  d E =-.132352E+04  mag=    -0.0000
   1 F= -.13235263E+04 E0= -.13235263E+04  d E =-.238883E-28  mag=    -0.0000

  free  energy   TOTEN  =     -1323.52632780 eV
  energy  without entropy=    -1323.52632780  energy(sigma->0) =    -1323.52632780
```

Its potentials at the atoms were these. Its atoms are Li 1 to 19, Fe 20 to 29, Br 30 to 99 and Sn 100 to 104.

```
       1 -30.7108       2 -30.7107       3 -30.6120       4 -30.6219       5 -30.6860
       6 -30.6817       7 -30.4541       8 -30.6430       9 -30.7332      10 -30.4899
      11 -30.6025      12 -30.6837      13 -30.6426      14 -30.6187      15 -30.5603
      16 -30.7078      17 -30.6615      18 -30.6148      19 -30.5712      20 -55.7735
      21 -56.0406      22 -56.0306      23 -55.7847      24 -56.0386      25 -55.8719
      26 -56.0362      27 -55.8400      28 -56.0232      29 -56.0208      30 -69.0852
      31 -68.9637      32 -69.0052      33 -68.9629      34 -68.9342      35 -68.7857
      36 -69.1608      37 -69.1668      38 -69.1604      39 -69.1549      40 -69.1518
      41 -69.1193      42 -69.1645      43 -68.9977      44 -69.0814      45 -68.9722
      46 -68.7240      47 -68.9769      48 -68.9093      49 -68.7818      50 -69.1881
      51 -69.1584      52 -69.1106      53 -69.1872      54 -68.7605      55 -68.9432
      56 -68.9905      57 -69.1040      58 -68.9616      59 -68.9708      60 -69.0513
      61 -68.6025      62 -68.5358      63 -68.9208      64 -69.1810      65 -69.1403
      66 -68.9875      67 -69.1673      68 -69.1423      69 -68.8083      70 -69.1559
      71 -69.1226      72 -69.0904      73 -68.9506      74 -69.0978      75 -68.8606
      76 -68.9237      77 -68.9369      78 -69.1332      79 -68.9789      80 -69.1430
      81 -69.1578      82 -69.1868      83 -69.0066      84 -69.1902      85 -69.1086
      86 -69.0871      87 -68.7705      88 -68.9824      89 -68.7894      90 -68.9305
      91 -68.7725      92 -68.7614      93 -69.1241      94 -69.1674      95 -68.9968
      96 -69.1837      97 -69.1013      98 -69.1869      99 -69.0977     100-112.4509
     101-112.4204     102-112.2138     103-112.4289     104-112.4625
```

The difference from the perfect cell is −1323.5263 − (−1330.0069) = 6.481 eV, and E_corr = 0.206 − (−1)(0.020) = +0.226 eV. So the formation energy changes by (6.707) − (6.697) = +0.01 eV. The relaxation took 15 min of wall time on 60 CPU cores.

#### The Li interstitial at +1

VASP's energies, step by step, were these.

```
   1 F= -.13359912E+04 E0= -.13359912E+04  d E =-.337419E-22  mag=    -0.0000
   1 F= -.13360312E+04 E0= -.13360312E+04  d E =-.133603E+04  mag=     0.0000
   2 F= -.13360400E+04 E0= -.13360400E+04  d E =-.133604E+04  mag=     0.0000
   3 F= -.13360422E+04 E0= -.13360422E+04  d E =-.133604E+04  mag=    -0.0000
   4 F= -.13360433E+04 E0= -.13360433E+04  d E =-.133604E+04  mag=    -0.0000
   5 F= -.13360423E+04 E0= -.13360423E+04  d E =-.133604E+04  mag=    -0.0000
   6 F= -.13360478E+04 E0= -.13360478E+04  d E =-.133605E+04  mag=    -0.0000
   7 F= -.13360463E+04 E0= -.13360463E+04  d E =-.133605E+04  mag=     0.0000
   8 F= -.13360462E+04 E0= -.13360462E+04  d E =-.133605E+04  mag=     0.0000
   9 F= -.13360451E+04 E0= -.13360451E+04  d E =-.133605E+04  mag=     0.0000
  10 F= -.13360505E+04 E0= -.13360505E+04  d E =-.133605E+04  mag=     0.0000
  11 F= -.13360474E+04 E0= -.13360474E+04  d E =-.133605E+04  mag=     0.0000
  12 F= -.13360526E+04 E0= -.13360526E+04  d E =-.133605E+04  mag=     0.0000
  13 F= -.13360525E+04 E0= -.13360525E+04  d E =-.133605E+04  mag=     0.0000
   1 F= -.13360528E+04 E0= -.13360528E+04  d E =-.102704E-21  mag=     0.0000

  free  energy   TOTEN  =     -1336.05282009 eV
  energy  without entropy=    -1336.05282009  energy(sigma->0) =    -1336.05282009
```

Its potentials at the atoms were these. Its atoms are Li 1 to 21, Fe 22 to 31, Br 32 to 101 and Sn 102 to 106.

```
       1 -30.5444       2 -30.5109       3 -30.4314       4 -30.4189       5 -30.5154
       6 -30.6829       7 -30.4267       8 -30.4248       9 -30.5713      10 -30.6087
      11 -30.4185      12 -30.5176      13 -30.5411      14 -30.5385      15 -30.4323
      16 -30.4392      17 -30.6708      18 -30.5293      19 -30.4360      20 -30.4255
      21 -30.7763      22 -56.0257      23 -55.8944      24 -55.9120      25 -55.8738
      26 -56.1680      27 -55.8613      28 -55.8904      29 -56.0916      30 -55.8554
      31 -56.0827      32 -68.9077      33 -68.8102      34 -68.8845      35 -68.9405
      36 -68.7445      37 -68.7213      38 -68.9808      39 -68.9657      40 -69.0108
      41 -68.9748      42 -68.9839      43 -68.9354      44 -69.0355      45 -69.0198
      46 -68.8977      47 -69.1929      48 -69.0305      49 -68.7970      50 -68.7280
      51 -68.9527      52 -69.0219      53 -68.9881      54 -68.9802      55 -69.0035
      56 -68.9934      57 -68.9170      58 -69.0104      59 -68.9921      60 -69.3151
      61 -68.8050      62 -69.0458      63 -68.7765      64 -68.9018      65 -69.1583
      66 -69.0099      67 -68.9971      68 -68.9818      69 -69.0527      70 -68.9872
      71 -68.9238      72 -68.9972      73 -69.2551      74 -68.9551      75 -68.7610
      76 -68.9510      77 -68.7751      78 -68.7779      79 -68.7574      80 -68.9824
      81 -68.9666      82 -68.9663      83 -69.0223      84 -69.0090      85 -69.0541
      86 -68.9916      87 -68.9484      88 -69.2060      89 -68.9038      90 -68.9058
      91 -69.2392      92 -69.1808      93 -68.7414      94 -68.9848      95 -68.9774
      96 -68.9758      97 -68.9780      98 -68.9992      99 -69.0913     100 -69.0403
     101 -68.9121     102-112.2773     103-112.2630     104-112.2434     105-112.2419
     106-112.2482
```

The difference from the perfect cell is −1336.0528 − (−1330.0069) = −6.046 eV, and E_corr = 0.206 − (+1)(−0.022) = +0.228 eV. So the formation energy changes by (−5.818) − (−5.816) = 0.00 eV. The relaxation took 16 min of wall time on 60 CPU cores.

#### The Fe-on-Li antisite at +1

VASP's energies, step by step, were these.

```
   1 F= -.13400963E+04 E0= -.13400963E+04  d E =-.166240E-14  mag=     4.0003
   1 F= -.13401312E+04 E0= -.13401312E+04  d E =-.134013E+04  mag=     4.0000
   2 F= -.13401385E+04 E0= -.13401385E+04  d E =-.134014E+04  mag=     4.0000
   3 F= -.13401409E+04 E0= -.13401409E+04  d E =-.134014E+04  mag=     4.0000
   4 F= -.13401408E+04 E0= -.13401408E+04  d E =-.134014E+04  mag=     4.0000
   5 F= -.13401426E+04 E0= -.13401426E+04  d E =-.134014E+04  mag=     4.0000
   6 F= -.13400854E+04 E0= -.13400854E+04  d E =-.134009E+04  mag=     4.0000
   7 F= -.13401439E+04 E0= -.13401439E+04  d E =-.134014E+04  mag=     4.0000
   8 F= -.13401464E+04 E0= -.13401464E+04  d E =-.134015E+04  mag=     4.0000
   9 F= -.13401388E+04 E0= -.13401388E+04  d E =-.134014E+04  mag=     4.0000
  10 F= -.13401469E+04 E0= -.13401469E+04  d E =-.134015E+04  mag=     4.0000
  11 F= -.13401474E+04 E0= -.13401474E+04  d E =-.134015E+04  mag=     4.0000
  12 F= -.13401479E+04 E0= -.13401479E+04  d E =-.134015E+04  mag=     4.0000
   1 F= -.13401484E+04 E0= -.13401484E+04  d E =-.767862E-17  mag=     4.0000

  free  energy   TOTEN  =     -1340.14840292 eV
  energy  without entropy=    -1340.14840292  energy(sigma->0) =    -1340.14840292
```

Its potentials at the atoms were these. Its atoms are Li 1 to 19, Fe 20 to 30, Br 31 to 100 and Sn 101 to 105.

```
       1 -30.5397       2 -30.5690       3 -30.4249       4 -30.5313       5 -30.5548
       6 -30.5143       7 -30.4924       8 -30.4104       9 -30.6306      10 -30.5494
      11 -30.4065      12 -30.6564      13 -30.5898      14 -30.4885      15 -30.5132
      16 -30.5165      17 -30.6132      18 -30.4110      19 -30.6113      20 -55.9031
      21 -55.8670      22 -55.8834      23 -55.9011      24 -54.2741      25 -55.8771
      26 -56.0282      27 -55.8849      28 -55.9086      29 -55.8988      30 -55.9660
      31 -68.9203      32 -68.7938      33 -69.0065      34 -68.8533      35 -68.7418
      36 -68.8631      37 -69.2073      38 -68.9784      39 -68.9646      40 -69.1912
      41 -68.9911      42 -68.9262      43 -68.9828      44 -68.9488      45 -68.9124
      46 -68.7780      47 -68.9625      48 -68.7710      49 -68.7468      50 -68.7609
      51 -68.9867      52 -68.9612      53 -68.9818      54 -68.9840      55 -69.1662
      56 -68.9412      57 -69.1714      58 -68.9256      59 -68.9139      60 -68.7841
      61 -69.3352      62 -68.8271      63 -68.7921      64 -68.8278      65 -68.9868
      66 -68.9743      67 -69.4617      68 -68.9776      69 -69.4624      70 -69.4678
      71 -69.2142      72 -68.9333      73 -68.9158      74 -68.8066      75 -68.9134
      76 -68.9342      77 -68.7730      78 -68.7341      79 -69.0045      80 -69.1559
      81 -69.1881      82 -69.0016      83 -69.0001      84 -68.9993      85 -68.9960
      86 -68.9446      87 -68.9449      88 -68.8045      89 -68.9152      90 -68.8148
      91 -68.7436      92 -68.7522      93 -69.4950      94 -69.5214      95 -68.9692
      96 -69.1722      97 -68.9795      98 -69.0243      99 -68.9786     100 -68.9831
     101-112.2399     102-112.2490     103-112.4585     104-112.5081     105-112.2476
```

The difference from the perfect cell is −1340.1484 − (−1330.0069) = −10.142 eV, and E_corr = 0.206 − (+1)(−0.008) = +0.214 eV. So the formation energy changes by (−9.928) − (−9.932) = 0.00 eV. The relaxation took 19 min of wall time on 60 CPU cores.

The tables and diagrams keep the smaller cell's energies, so that all the defects are treated alike.

### Equilibrium

A charge state's concentration is its sites per cm³ times exp(−E_f/kT), held below the number of sites, which a defect's charges share, and the Fermi level is where all charges cancel. Different defects don't compete for a site. Only the chosen site and its equivalents are counted. The entropy of vibrations and of spins is left out, as are clusters of defects. Free carriers follow Boltzmann's statistics in one parabolic valley, whose mass comes from the curvatures along x, y and z at the band's very edge. Those are taken from the calculation that relaxed the crystal with no Hubbard term and parallel spins. In a band this undercounts the states, and so the carriers, if there are several valleys, other bands near the edge, or a heavy direction between the axes. For holes the inverse masses along x, y and z are 1.480, 0.504 and 0.063, so the mass is (1² × 0.68 × 1.98 × 15.87)^(1/3) = 2.77, where the first factor is the edge's degeneracy. For electrons the inverse masses along x, y and z are 0.357, 0.063 and 0.073, so the mass is (1² × 2.80 × 15.87 × 13.70)^(1/3) = 8.48, where the first factor is the edge's degeneracy. A band then offers 2(2πmkT/h²)^(3/2) states, which at 600 K is 3.3×10²⁰ cm⁻³ for holes and 1.8×10²¹ cm⁻³ for electrons. Self-trapped carriers count towards the neutrality too, with one site on each ion of the kind that holds them. The temperatures are chosen to show the trend, and aren't a recipe for growth. In molecular dynamics with a machine-learned potential this polymorph melts at or below 680 K, and it may decompose sooner, so any figure for that temperature or above is for a crystal that wouldn't exist.

#### Br-rich

|  | 450 K | 600 K | 750 K | 900 K | E_f at 600 K (eV) |
|---|---|---|---|---|---|
| Fermi level (eV) | 0.72 | 0.72 | 0.72 | 0.72 |  |
| Li interstitial at +1 (cm⁻³) | 4.5×10¹⁶ | 7.8×10¹⁷ | 4.3×10¹⁸ | 1.3×10¹⁹ | 0.44 |
| Li vacancy at −1 (cm⁻³) | 3.8×10¹⁶ | 6.4×10¹⁷ | 3.5×10¹⁸ | 1.1×10¹⁹ | 0.45 |
| Fe-on-Sn antisite at −1 (cm⁻³) | 8.0×10¹⁵ | 1.7×10¹⁷ | 1.1×10¹⁸ | 3.6×10¹⁸ | 0.48 |
| Sn-on-Fe antisite at +1 (cm⁻³) | 3.1×10¹⁴ | 1.9×10¹⁶ | 2.2×10¹⁷ | 1.1×10¹⁸ | 0.63 |
| Fe-on-Li antisite at +1 (cm⁻³) | 6.1×10¹³ | 5.5×10¹⁵ | 8.1×10¹⁶ | 4.8×10¹⁷ | 0.69 |
| Li interstitial at 0 (cm⁻³) | 1.6×10¹² | 3.4×10¹⁴ | 8.6×10¹⁵ | 7.4×10¹⁶ | 0.84 |
| Br vacancy at +1 (cm⁻³) | 9.0×10¹¹ | 2.3×10¹⁴ | 6.5×10¹⁵ | 5.8×10¹⁶ | 0.85 |
| Fe-on-Sn antisite at 0 (cm⁻³) | 1.5×10¹¹ | 4.8×10¹³ | 1.6×10¹⁵ | 1.6×10¹⁶ | 0.90 |
| Li vacancy at 0 (cm⁻³) | 4.3×10¹⁰ | 2.3×10¹³ | 1.0×10¹⁵ | 1.2×10¹⁶ | 0.97 |
| Fe-on-Li antisite at 0 (cm⁻³) | 6.2×10⁷ | 1.7×10¹¹ | 2.0×10¹³ | 4.7×10¹⁴ | 1.23 |
| Br interstitial at +1 (cm⁻³) | 2.9×10⁷ | 9.9×10¹⁰ | 1.3×10¹³ | 3.3×10¹⁴ | 1.26 |
| Br vacancy at 0 (cm⁻³) | 5.7×10⁶ | 2.8×10¹⁰ | 4.7×10¹² | 1.4×10¹⁴ | 1.32 |
| Br interstitial at 0 (cm⁻³) | 3.3×10⁶ | 1.9×10¹⁰ | 3.4×10¹² | 1.1×10¹⁴ | 1.34 |
| Sn-on-Fe antisite at 0 (cm⁻³) | 1.8×10⁶ | 1.2×10¹⁰ | 2.4×10¹² | 8.0×10¹³ | 1.36 |
| Free holes (cm⁻³) | 1.7×10¹² | 2.9×10¹⁴ | 6.7×10¹⁵ | 5.6×10¹⁶ |  |
| Free electrons (cm⁻³) | 6.4×10⁵ | 6.2×10⁹ | 1.7×10¹² | 7.4×10¹³ |  |
| Fermi level after cooling to 300 K (eV) | 0.56 | 0.53 | 0.50 | 0.46 |  |
| Free holes after cooling (cm⁻³) | 4.1×10¹⁰ | 1.3×10¹¹ | 5.4×10¹¹ | 2.4×10¹² |  |
| Free electrons after cooling (cm⁻³) | under 1 | under 1 | under 1 | under 1 |  |
| Self-trapped electrons (cm⁻³) | 7.2×10⁸ | 1.0×10¹² | 8.2×10¹³ | 1.5×10¹⁵ |  |
| Self-trapped electrons after cooling (cm⁻³) | under 1 | under 1 | under 1 | under 1 |  |

For example, the Li interstitial at +1 has 3.5×10²¹ sites per cm³, and at 600 K it costs 0.435 eV, where kT is 0.0517 eV. That gives 7.8×10¹⁷ cm⁻³.

The neutrality was solved again 300 times, with each formation and trapping energy drawn independently from its error bar. The middle 68% of those put the Fermi level at 600 K at 0.69 to 0.75 eV and the Li interstitial at +1 at 4.1×10¹⁷ to 1.5×10¹⁸ cm⁻³, and after cooling gave 4.9×10⁴ to 3.6×10¹² free holes and under 1 to 1.5×10¹ free electrons per cm³, with under 1 to 4.9×10⁵ self-trapped electrons.

#### Br-poor

|  | 450 K | 600 K | 750 K | 900 K | E_f at 600 K (eV) |
|---|---|---|---|---|---|
| Fermi level (eV) | 1.03 | 1.03 | 1.03 | 1.03 |  |
| Li vacancy at −1 (cm⁻³) | 6.5×10¹⁶ | 1.0×10¹⁸ | 5.4×10¹⁸ | 1.6×10¹⁹ | 0.42 |
| Fe-on-Li antisite at +1 (cm⁻³) | 5.3×10¹⁶ | 8.1×10¹⁷ | 4.2×10¹⁸ | 1.2×10¹⁹ | 0.43 |
| Li interstitial at +1 (cm⁻³) | 2.6×10¹⁶ | 4.8×10¹⁷ | 2.7×10¹⁸ | 8.7×10¹⁸ | 0.46 |
| Fe-on-Sn antisite at −1 (cm⁻³) | 1.4×10¹⁶ | 2.7×10¹⁷ | 1.6×10¹⁸ | 5.4×10¹⁸ | 0.45 |
| Li interstitial at 0 (cm⁻³) | 2.4×10¹⁵ | 8.3×10¹⁶ | 7.0×10¹⁷ | 2.9×10¹⁸ | 0.55 |
| Sn-on-Fe antisite at +1 (cm⁻³) | 1.8×10¹⁴ | 1.1×10¹⁶ | 1.4×10¹⁷ | 7.2×10¹⁷ | 0.65 |
| Fe-on-Li antisite at 0 (cm⁻³) | 1.4×10¹⁴ | 1.0×10¹⁶ | 1.3×10¹⁷ | 7.0×10¹⁷ | 0.66 |
| Br vacancy at +1 (cm⁻³) | 5.2×10¹¹ | 1.4×10¹⁴ | 4.2×10¹⁵ | 3.9×10¹⁶ | 0.88 |
| Fe interstitial at +1 (cm⁻³) | 2.1×10¹¹ | 7.3×10¹³ | 2.4×10¹⁵ | 2.5×10¹⁶ | 0.92 |
| Fe interstitial at 0 (cm⁻³) | 1.6×10¹⁰ | 1.1×10¹³ | 5.5×10¹⁴ | 7.5×10¹⁵ | 1.01 |
| Br vacancy at 0 (cm⁻³) | 8.7×10⁹ | 6.9×10¹² | 3.8×10¹⁴ | 5.5×10¹⁵ | 1.04 |
| Sn-on-Fe antisite at 0 (cm⁻³) | 2.8×10⁹ | 2.9×10¹² | 1.9×10¹⁴ | 3.1×10¹⁵ | 1.08 |
| Fe-on-Sn antisite at 0 (cm⁻³) | 9.6×10⁷ | 2.0×10¹¹ | 1.9×10¹³ | 4.1×10¹⁴ | 1.18 |
| Li vacancy at 0 (cm⁻³) | 2.9×10⁷ | 9.5×10¹⁰ | 1.2×10¹³ | 3.2×10¹⁴ | 1.26 |
| Free holes (cm⁻³) | 6.6×10⁸ | 7.3×10¹¹ | 5.3×10¹³ | 9.7×10¹⁴ |  |
| Free electrons (cm⁻³) | 1.7×10⁹ | 2.5×10¹² | 2.1×10¹⁴ | 4.3×10¹⁵ |  |
| Fermi level after cooling to 300 K (eV) | 1.06 | 1.08 | 1.09 | 1.10 |  |
| Free holes after cooling (cm⁻³) | 1.8×10² | 8.8×10¹ | 5.4×10¹ | 3.8×10¹ |  |
| Free electrons after cooling (cm⁻³) | 4.0×10³ | 8.1×10³ | 1.3×10⁴ | 1.9×10⁴ |  |
| Self-trapped electrons (cm⁻³) | 1.9×10¹² | 4.1×10¹⁴ | 1.0×10¹⁶ | 8.9×10¹⁶ |  |
| Self-trapped electrons after cooling (cm⁻³) | 1.5×10⁸ | 3.1×10⁸ | 5.1×10⁸ | 7.3×10⁸ |  |

For example, the Li vacancy at −1 has 3.5×10²¹ sites per cm³, and at 600 K it costs 0.421 eV, where kT is 0.0517 eV. That gives 1.0×10¹⁸ cm⁻³.

The neutrality was solved again 300 times, with each formation and trapping energy drawn independently from its error bar. The middle 68% of those put the Fermi level at 600 K at 1.01 to 1.06 eV and the Li vacancy at −1 at 5.3×10¹⁷ to 2.2×10¹⁸ cm⁻³, and after cooling gave 2.5×10¹ to 3.2×10² free holes and 2.2×10³ to 2.8×10⁴ free electrons per cm³, with 5.7×10⁷ to 1.2×10⁹ self-trapped electrons.

In cooling, each kind of defect keeps the number that it had when hot, and only its charge changes.

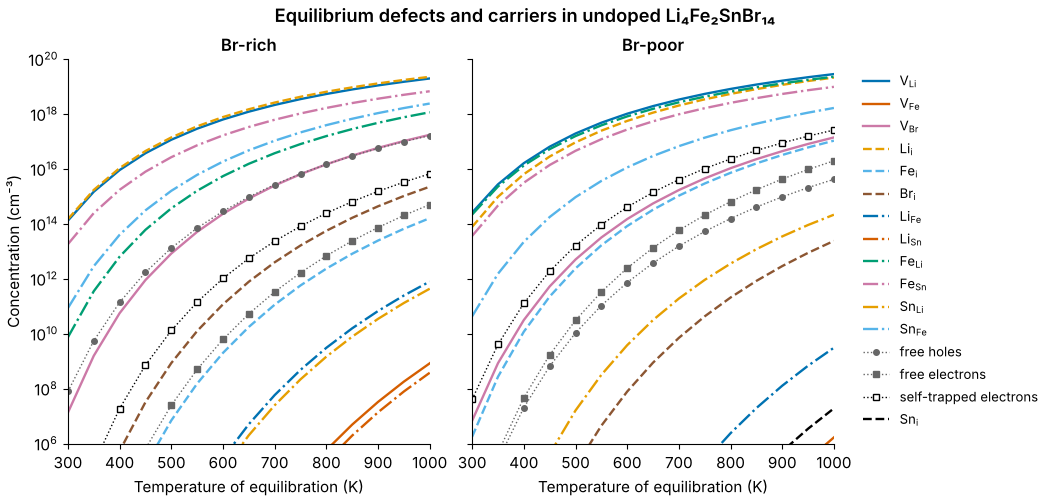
The concentrations of defects, summed over their charge states, and of carriers, if the crystal reaches equilibrium at each temperature. The formation energies and chemical potentials are those at 0 K. Two defects that compensate each other have nearly the same curve, so one can hide the other. What stays below the axis is left out.

#### With the masses of the whole bands

The calculation of the carriers' transport fitted the whole of its own r²SCAN+U bands, and gave density-of-states masses at 300 K of 5.10 for holes and 11.55 for electrons. Such masses change with the temperature, but held at those values they make 2(2πmkT/h²)^(3/2) at 600 K 8.2×10²⁰ and 2.8×10²¹ cm⁻³. Solving the neutrality again with them shows how much the masses matter.

| Condition | Fermi level at 600 K (eV) | Free holes (cm⁻³) | Free electrons (cm⁻³) | Holes after cooling (cm⁻³) | Electrons after cooling (cm⁻³) |
|---|---|---|---|---|---|
| Br-rich | 0.72 | 7.2×10¹⁴ | 9.9×10⁹ | 6.9×10¹² | under 1 |
| Br-poor | 1.03 | 1.8×10¹² | 3.9×10¹² | 2.2×10² | 1.3×10⁴ |

Everything else here keeps the masses at the edges.

### Limits on doping

Doping moves the Fermi level towards a band, which makes the defects of opposite sign cheaper, and it stops where one of them costs nothing. Each limit is taken at the point of the chemical potentials' region that favours it most, which a linear programme finds, and which can lie between corners. For p-type doping that is Δμ = −3.47 eV for Li, −3.37 eV for Fe, −3.91 eV for Sn and 0.01 eV for Br. For n-type doping that is Δμ = −3.18 eV for Li, −2.52 eV for Fe, −2.78 eV for Sn and −0.27 eV for Br. Even under the best conditions for p-type doping, the Li interstitial at +1 costs nothing once the Fermi level falls to 0.29 eV, which is 0.29 eV short of the valence band. Even under the best conditions for n-type doping, the Li vacancy at −1 costs nothing once the Fermi level rises to 1.45 eV, which is 0.63 eV short of the conduction band. This says nothing of whether a suitable dopant exists.

### Limits

The supercell has 63 atoms. In 105 atoms the energy changed by +0.01 eV for the Li vacancy at −1, 0.00 eV for the Li interstitial at +1 and 0.00 eV for the Fe-on-Li antisite at +1. Each kind was calculated on one site, from one start for each charge, except for the few that were started again, where the lowest corrected formation energy counts. Clusters and impurities are left out, so the commonest defect is only that among defects of single atoms. The diagrams, the sets and the equilibrium lack the Li interstitial at −1, Li-on-Fe antisite at −1, Fe vacancy at 0, Sn vacancy at −1, Sn-on-Li antisite at 0 and Br interstitial at −1, for which no run reached a usable energy. In 3 of the states that count the energy had nearly stopped falling, but a force of over 0.1 eV/Å was left. The error bars cover the k-points, the charge correction and the unfinished relaxation, and leave out the cell's size, the functional and any lower minimum that no start found. The gap of 2.08 eV is that of r²SCAN+rVV10+U, against 2.93 eV in HSE06, and the free carriers and doping limits depend on it. Charges beyond those listed weren't tried. Semilocal DFT tends to bind holes on anions too weakly. The filling of the shells with U wasn't controlled, so part of an energy's change with k may be a change of filling. Spin–orbit coupling is left out. The balance between an ion's charges, and so the levels and chemical potentials, depends on U. The ions' moments start with 1 Fe up and 1 Fe down in the cell of 21 atoms, an order taken from the study of its magnetism. A Hubbard term is added, with U − J = 2.2 eV on the d shell of Fe (fitted so that the shell has HSE06's moment), in the crystal and in every phase that holds that element.

## Bound pairs of defects in polymorph S90 of Li₄Fe₂SnBr₁₄

Defects of opposite charge attract, and two antisites that undo each other can sit side by side. So the cheapest neutral exchanges or pairs of vacancies were put in one cell and relaxed, the first on its chosen site and the second on the nearest site of its kind. A vacancy near its own interstitial wasn't tried. Such a pair may heal, but where it doesn't it can be much cheaper than the two apart. Such a cell is neutral, but its dipole still meets its images. That is taken away as for two point charges, of the size that the two have when apart, in the static permittivity, and half of it joins the error bar, taken at their nominal charges if those are larger.

The supercell of 63 atoms, the settings of VASP's r²SCAN+rVV10+U, the formation energy and the crystal's chemical potentials are those of the native point defects. There the perfect cell's energy was −798.0098 eV, and the band edges gave E_v = −0.259 eV and a gap of 2.08 eV.

### The Fe-on-Sn antisite with the Sn-on-Fe antisite

The two sites are 5.94 Å apart in the perfect crystal. VASP printed this energy after each step of the relaxation, in eV, and then these last iterations.

```
   1 F= -.79644044E+03 E0= -.79644044E+03  d E =-.152482E-25  mag=    -0.0000
   1 F= -.79695771E+03 E0= -.79695771E+03  d E =-.796958E+03  mag=    -0.0006
   2 F= -.79716585E+03 E0= -.79716585E+03  d E =-.797166E+03  mag=     0.0013
   3 F= -.79724041E+03 E0= -.79724041E+03  d E =-.797240E+03  mag=     0.0010
   4 F= -.79728408E+03 E0= -.79728408E+03  d E =-.797284E+03  mag=     0.0015
   5 F= -.79730683E+03 E0= -.79730683E+03  d E =-.797307E+03  mag=    -0.0002
   6 F= -.79731403E+03 E0= -.79731403E+03  d E =-.797314E+03  mag=    -0.0001
   7 F= -.79731579E+03 E0= -.79731579E+03  d E =-.797316E+03  mag=     0.0002
   8 F= -.79729713E+03 E0= -.79729713E+03  d E =-.797297E+03  mag=     0.0013
   9 F= -.79731580E+03 E0= -.79731580E+03  d E =-.797316E+03  mag=    -0.0005
  10 F= -.79731633E+03 E0= -.79731633E+03  d E =-.797316E+03  mag=    -0.0010
  11 F= -.79731734E+03 E0= -.79731734E+03  d E =-.797317E+03  mag=     0.0004
  12 F= -.79731566E+03 E0= -.79731566E+03  d E =-.797316E+03  mag=    -0.0008
  13 F= -.79731812E+03 E0= -.79731812E+03  d E =-.797318E+03  mag=     0.0002
   1 F= -.79731744E+03 E0= -.79731744E+03  d E =-.203998E-11  mag=    -0.0000

       N       E                     dE             d eps       ncg     rms          rms(c)
...
DAV:   4    -0.797312242123E+03    0.72259E-01   -0.41311E-01   870   0.120E+00    0.770E-01
DAV:   5    -0.797319795089E+03   -0.75530E-02   -0.92254E-02  1050   0.650E-01    0.890E-01
DAV:   6    -0.797319799368E+03   -0.42789E-05   -0.47883E-03   990   0.189E-01    0.500E-01
DAV:   7    -0.797317343029E+03    0.24563E-02   -0.66005E-03   900   0.215E-01    0.210E-01
DAV:   8    -0.797317515872E+03   -0.17284E-03   -0.40179E-03   885   0.130E-01    0.134E-01
DAV:   9    -0.797317440920E+03    0.74953E-04   -0.22011E-04   510   0.508E-02
   1 F= -.79731744E+03 E0= -.79731744E+03  d E =-.203998E-11  mag=    -0.0000

  free  energy   TOTEN  =      -797.31744092 eV
  energy  without entropy=     -797.31744092  energy(sigma->0) =     -797.31744092
```

With the other k-point the same atoms gave this.

```
   1 F= -.79731857E+03 E0= -.79731857E+03  d E =-.457770E-22  mag=    -0.0000
```

Among the native defects, the two relaxed states gave these values.

| State | E_defect − E_perfect (eV) | Far atoms' constant (V) | E_corr (eV) | E_f against the pure elements, at E_F = 0 (eV) |
|---|---|---|---|---|
| Fe-on-Sn antisite at −1 | 12.894 | 0.105 | 0.345 | 1.74 |
| Sn-on-Fe antisite at +1 | −12.479 | −0.106 | 0.347 | −0.64 |

The pair's cell lies −797.3174 − (−798.0098) = 0.692 eV from the perfect one, and its largest force ended at 0.039 eV/Å. The relaxation and the second sampling of k took 18 min of wall time on 60 CPU cores. Far apart the two are cheapest at charges −1 and +1, where they cost (12.894) + (0.345) + (−12.479) + (0.347) = 1.107 eV, counting each one's difference and its correction. Two such point charges attract by 0.424 eV among their images and by 0.348 eV alone, so +0.076 eV is added to the pair's cell. Their binding energy is 1.107 − (0.768) = 0.34 ± 0.06 eV, where a positive value means that they attract. The error bar covers the k-points, the corrections and the three relaxations, and leaves out strain between images and the functional. An exchange adds and removes nothing, so the pair costs 0.77 eV under any conditions.

### The Br vacancy with the Li vacancy

The two sites are 2.70 Å apart in the perfect crystal. VASP printed this energy after each step of the relaxation, in eV, and then these last iterations.

```
   1 F= -.77705929E+03 E0= -.77705929E+03  d E =-.116546E-16  mag=    -0.0000
   1 F= -.77741474E+03 E0= -.77741474E+03  d E =-.777415E+03  mag=     0.0003
   2 F= -.77753650E+03 E0= -.77753650E+03  d E =-.777537E+03  mag=     0.0000
   3 F= -.77765103E+03 E0= -.77765103E+03  d E =-.777651E+03  mag=    -0.0002
   4 F= -.77775995E+03 E0= -.77775995E+03  d E =-.777760E+03  mag=    -0.0007
   5 F= -.77786096E+03 E0= -.77786096E+03  d E =-.777861E+03  mag=    -0.0006
   6 F= -.77797126E+03 E0= -.77797126E+03  d E =-.777971E+03  mag=     0.0002
   7 F= -.77801852E+03 E0= -.77801852E+03  d E =-.778019E+03  mag=     0.0000
   8 F= -.77809422E+03 E0= -.77809422E+03  d E =-.778094E+03  mag=    -0.0001
   9 F= -.77819183E+03 E0= -.77819183E+03  d E =-.778192E+03  mag=    -0.0004
  10 F= -.77823225E+03 E0= -.77823225E+03  d E =-.778232E+03  mag=    -0.0002
  11 F= -.77826137E+03 E0= -.77826137E+03  d E =-.778261E+03  mag=    -0.0005
  12 F= -.77827182E+03 E0= -.77827182E+03  d E =-.778272E+03  mag=    -0.0001
  13 F= -.77828715E+03 E0= -.77828715E+03  d E =-.778287E+03  mag=    -0.0008
  14 F= -.77828676E+03 E0= -.77828676E+03  d E =-.778287E+03  mag=    -0.0005
  15 F= -.77829536E+03 E0= -.77829536E+03  d E =-.778295E+03  mag=    -0.0005
  16 F= -.77829361E+03 E0= -.77829361E+03  d E =-.778294E+03  mag=     0.0004
  17 F= -.77829797E+03 E0= -.77829797E+03  d E =-.778298E+03  mag=     0.0002
  18 F= -.77829797E+03 E0= -.77829797E+03  d E =-.778298E+03  mag=     0.0006
   1 F= -.77829865E+03 E0= -.77829865E+03  d E =-.148702E-14  mag=     0.0000

       N       E                     dE             d eps       ncg     rms          rms(c)
...
DAV:   3    -0.778312551572E+03    0.66734E-01   -0.99740E-02   870   0.665E-01    0.115E+00
DAV:   4    -0.778297214718E+03    0.15337E-01   -0.11334E-01   840   0.612E-01    0.374E-01
DAV:   5    -0.778299090523E+03   -0.18758E-02   -0.17341E-02  1050   0.301E-01    0.492E-01
DAV:   6    -0.778299268202E+03   -0.17768E-03   -0.14754E-03   870   0.924E-02    0.235E-01
DAV:   7    -0.778298613304E+03    0.65490E-03   -0.18953E-03   840   0.109E-01    0.114E-01
DAV:   8    -0.778298653125E+03   -0.39821E-04   -0.88431E-04   870   0.663E-02
   1 F= -.77829865E+03 E0= -.77829865E+03  d E =-.148702E-14  mag=     0.0000

  free  energy   TOTEN  =      -778.29865312 eV
  energy  without entropy=     -778.29865312  energy(sigma->0) =     -778.29865312
```

With the other k-point the same atoms gave this.

```
   1 F= -.77829998E+03 E0= -.77829998E+03  d E =-.318813E-13  mag=    -0.0001
```

Among the native defects, the two relaxed states gave these values.

| State | E_defect − E_perfect (eV) | Far atoms' constant (V) | E_corr (eV) | E_f against the pure elements, at E_F = 0 (eV) |
|---|---|---|---|---|
| Br vacancy at +1 | 13.416 | 0.215 | 0.026 | 0.12 |
| Li vacancy at −1 | 6.429 | 0.028 | 0.268 | 4.64 |

The pair's cell lies −778.2986 − (−798.0098) = 19.711 eV from the perfect one, and its largest force ended at 0.049 eV/Å. The relaxation and the second sampling of k took 16 min of wall time on 60 CPU cores. Far apart the two are cheapest at charges +1 and −1, where they cost (13.416) + (0.026) + (6.429) + (0.268) = 20.139 eV, counting each one's difference and its correction. Two such point charges attract by 0.776 eV among their images and by 0.762 eV alone, so +0.014 eV is added to the pair's cell. Their binding energy is 20.139 − (19.725) = 0.41 ± 0.17 eV, where a positive value means that they attract. The error bar covers the k-points, the corrections and the three relaxations, and leaves out strain between images and the functional. With the removed atoms returned to their reservoirs, the pair costs 0.89 eV when Br-rich and 0.89 eV when Br-poor.

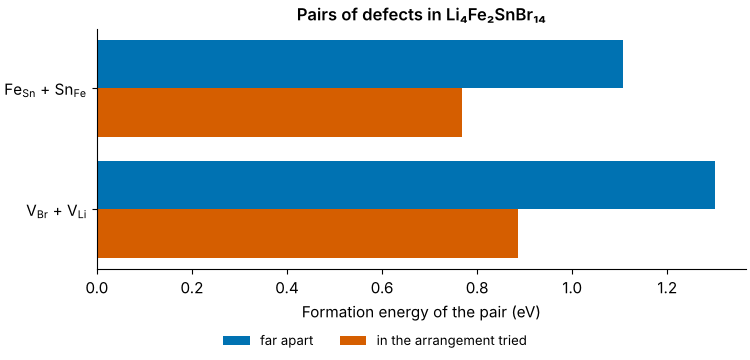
Each neutral pair's formation energy with its two defects far apart, and with the second on the nearest site of its kind to the first one's chosen site, which needn't be the closest pair in the crystal. The difference is their binding energy. A subscript is the site.

One arrangement of each pair was tried: the first defect on its chosen site, and the second on the nearest to that, which needn't be its own best. Another may bind more strongly.
